# Simulated properties of Ho2Re3H18, polymorph S1

The nominal charges in Ho2Re3H18 are Ho +3, Re +4 and H -1. A structure search gave the polymorphs and their orderings their names. “The learned potential” is the interatomic potential of that search. PET-MAD and PET-OMat are open learned potentials, and are named wherever they're used. Our DFT code, like VASP, is a plane-wave DFT code. These logs supplement a report on the compound, whose other calculations supply the inputs that aren't derived here.

S1, an ordered state, as relaxed in r²SCAN+rVV10 with no U, in fractional coordinates:
C2/c; a 10.302, b 7.412, c 9.580, α 90.0, β 100.5, γ 90.0
Ho 8f 0.335 0.742 0.321
Re 4e 0.500 0.106 0.250
Re 8f 0.087 0.978 0.384
H 8f 0.920 0.042 0.939
H 8f 0.552 0.300 0.866
H 8f 0.189 0.036 0.766
H 8f 0.209 0.121 0.443
H 8f 0.368 0.012 0.670
H 8f 0.563 0.233 0.409
H 8f 0.367 0.182 0.313
H 8f 0.474 0.986 0.391
H 8f 0.222 0.880 0.482
Ho has 12 H at 2.22–2.64 Å; Re has 7 or 8 H at 1.66–1.90 Å; Re–Re contacts of 2.86 Å.
By those neighbours, the Ho polyhedra share corners and edges with one another and form a three-dimensional network; the Re polyhedra share corners and edges with one another and form chains. All the bonds between cations and anions together form a three-dimensional network.

A calculation below may use another cell or other axes, or relax the structure again.

## Magnetism of Ho2Re3H18, polymorph S1

The report has this polymorph's magnetic study, which fixed its Hubbard U as follows.

Our DFT code, linear response in r²SCAN+U, polymorph S1, in a first state, with U in = Ho 4.0 eV, Re 4.0 eV, cell repeated 2×1×1
Crystal: 92 atoms, lattice volume = 719.092 Å³
Ho (atom 36 and its equivalents): n₀ = 10.0010, χ₀ = -0.0187 eV⁻¹, χ = -0.0185 eV⁻¹, U = 0.509 eV
Ho (atom 37 and its equivalents): n₀ = 10.0012, χ₀ = -0.0189 eV⁻¹, χ = -0.0187 eV⁻¹, U = 0.484 eV
Ho (atom 38 and its equivalents): n₀ = 10.0012, χ₀ = -0.0189 eV⁻¹, χ = -0.0187 eV⁻¹, U = 0.484 eV
Ho (atom 39 and its equivalents): n₀ = 10.0010, χ₀ = -0.0187 eV⁻¹, χ = -0.0185 eV⁻¹, U = 0.509 eV
Re (atom 40 and its equivalents): n₀ = 6.1502, χ₀ = -0.4949 eV⁻¹, χ = -0.1920 eV⁻¹, U = 3.185 eV
Re (atom 41 and its equivalents): n₀ = 6.1489, χ₀ = -0.4992 eV⁻¹, χ = -0.1911 eV⁻¹, U = 3.224 eV
Re (atom 42 and its equivalents): n₀ = 6.1489, χ₀ = -0.4992 eV⁻¹, χ = -0.1911 eV⁻¹, U = 3.224 eV
Re (atom 43 and its equivalents): n₀ = 6.1494, χ₀ = -0.4989 eV⁻¹, χ = -0.1912 eV⁻¹, U = 3.219 eV
(the other sites' lines are left out, though they count in each element's mean)

Our DFT code, linear response in r²SCAN+U, polymorph S1, in the lowest state of that study, with U in = Ho 3.46 eV, Re 3.21 eV, cell repeated 2×1×1
Crystal: 92 atoms, lattice volume = 719.092 Å³
Ho (atom 36 and its equivalents): n₀ = 10.0110, χ₀ = -0.0296 eV⁻¹, χ = -0.0286 eV⁻¹, U = 1.130 eV
Ho (atom 37 and its equivalents): n₀ = 10.0050, χ₀ = -0.0226 eV⁻¹, χ = -0.0222 eV⁻¹, U = 0.703 eV
Re (atom 40 and its equivalents): n₀ = 6.1388, χ₀ = -0.5043 eV⁻¹, χ = -0.1932 eV⁻¹, U = 3.191 eV
Re (atom 41 and its equivalents): n₀ = 6.1547, χ₀ = -0.5200 eV⁻¹, χ = -0.1934 eV⁻¹, U = 3.234 eV
Re (atom 43 and its equivalents): n₀ = 6.1573, χ₀ = -0.5193 eV⁻¹, χ = -0.1935 eV⁻¹, U = 3.232 eV

U by element, polymorph S1. The U used comes from the state before the last search, as the mean over that element's sites, and the last column is how far it moves when recalculated in that search's lowest state
element  U used (eV)  from              change (eV)
Ho       3.46         matched to HSE06  0.08
Re       3.21         linear response   0.01

## Elastic constants of Ho2Re3H18, polymorph S1

The elastic tensor says how hard the crystal is to deform in each way, and so whether it is mechanically stable, how stiff a polycrystal or a film of it would be, and how fast sound travels in it. It is found here by straining the cell a little, relaxing the atoms and reading the stress.

### The set-up

The calculations are in VASP, with the projector augmented-wave method, plane waves up to 600 eV and r²SCAN+rVV10. The cell has 46 atoms, and its k-mesh is 7×7×5, centred on Γ. Since it is treated as a metal, as this cell has no gap at rest in this functional without spin polarisation, the levels are filled by linear tetrahedra, without Blöchl's correction and ignoring SIGMA, and the strains are twice the usual ones. Both lessen the swing of the shear constants with the mesh. There is no spin polarisation or spin–orbit coupling. The 4f electrons of Ho are frozen in the core, as in the trivalent ion, so any moment of theirs, its coupling to strain and any change of valence are left out. Every distorted cell keeps that mesh and the same Fourier grids, of which the finer is 96×96×144, so that the errors of the grids cancel between cells. VASP calculates one fixed geometry at a time, which is called a point, and a quasi-Newton optimiser outside it moves the atoms between points, with a first guess at the curvatures that it corrects as it goes. The first point of a run starts from rough orbitals in PBE.

These settings move the minimum a little, so the cell was relaxed again, from where an earlier relaxation had ended, and then the atoms alone. The points' volumes were 359.61, 352.67, 359.63, 359.63, 359.63, 359.63 and 359.63 Å³. The second is a deliberate change, which tests the stress against the energy. A soft crystal's stress depends strongly on where its atoms sit, so the limit on forces is 3 meV/Å, or 6 after eight points. VASP's input for the last of these points was:

```
ENCUT = 600
PREC = Normal
LASPH = True
GGA_COMPAT = False
LMAXMIX = 6
LREAL = False
ISIF = 2
ALGO = Normal
EDIFF = 2.3e-06
NELM = 100
NELMIN = 5
NBANDS = 123
ISMEAR = -4
SIGMA = 0.03
NGXF = 96
NGYF = 96
NGZF = 144
NGX = 40
NGY = 40
NGZ = 60
AMIX = 0.4
AMIX_MAG = 0.6
BMIX_MAG = 0.3
AMIN = 0.1
METAGGA = R2SCAN
LUSE_VDW = True
IVDW_NL = 2
BPARAM = 11.95
CPARAM = 0.0093
```

At the first point the electrons settled in these cycles, whose columns are the step, the energy in eV, its change, the change of the band energy, the number of evaluations, and the residuals of the orbitals and of the density:

```
DAV:   1    -0.586659747191E+03   -0.58666E+03   -0.58933E+00 25668   0.127E+01    0.340E+01
DAV:   2    -0.586614134167E+03    0.45613E-01   -0.27259E-01 28701   0.238E+00    0.333E+01
DAV:   3    -0.586601216638E+03    0.12918E-01   -0.37956E-02 29601   0.859E-01    0.272E+01
DAV:   4    -0.586605351323E+03   -0.41347E-02   -0.22975E-02 28368   0.728E-01    0.163E+00
DAV:   5    -0.586601170635E+03    0.41807E-02   -0.62743E-03 30960   0.364E-01    0.460E-01
DAV:   6    -0.586601175088E+03   -0.44536E-05   -0.16484E-03 29439   0.137E-01    0.359E-01
DAV:   7    -0.586601164841E+03    0.10247E-04   -0.16853E-04 29691   0.538E-02    0.139E-01
DAV:   8    -0.586601157926E+03    0.69150E-05   -0.15371E-05 25371   0.181E-02    0.216E-02
DAV:   9    -0.586601157591E+03    0.33493E-06   -0.17707E-06 13662   0.893E-03
```

For each point the next listing has VASP's last cycle, its energy in eV and its stress, and then the largest force. The stress is in kbar, in the order xx, yy, zz, xy, yz, zx, and is positive in compression. Below, stresses are multiplied by −0.1, to be in GPa and positive in tension, and are put in the order xx, yy, zz, yz, xz, xy.

```
point 1
DAV:   9    -0.586601157591E+03    0.33493E-06   -0.17707E-06 13662   0.893E-03
   1 F= -.58660116E+03 E0= -.58660116E+03  d E =0.000000E+00
  in kB      -5.63295    -5.72876    -5.37069     0.00000     0.00000     0.05961
  largest force 10.5 meV/Å
point 2
DAV:  10    -0.586566891555E+03   -0.23670E-06   -0.44198E-06 17352   0.147E-02
   1 F= -.58656689E+03 E0= -.58656689E+03  d E =0.000000E+00
  in kB       8.24782     7.78656     8.34920     0.00000    -0.00000     0.88405
  largest force 42.7 meV/Å
point 3
DAV:  11    -0.586601214725E+03   -0.82595E-06   -0.71064E-07 12789   0.675E-03
   1 F= -.58660121E+03 E0= -.58660121E+03  d E =0.000000E+00
  in kB      -5.46370    -5.48909    -5.49936     0.00000     0.00000    -0.00122
  largest force 6.7 meV/Å
point 4
DAV:   5    -0.586601215740E+03   -0.88403E-08   -0.11257E-07 10368   0.273E-03
   1 F= -.58660122E+03 E0= -.58660122E+03  d E =0.000000E+00
  in kB      -5.45503    -5.49152    -5.52719    -0.00000     0.00000    -0.01613
  largest force 6.2 meV/Å
point 5
DAV:   5    -0.586601223589E+03   -0.60529E-06   -0.22582E-06 12195   0.106E-02
   1 F= -.58660122E+03 E0= -.58660122E+03  d E =0.000000E+00
  in kB      -5.51380    -5.51547    -5.54667    -0.00000     0.00000    -0.11415
  largest force 3.5 meV/Å
point 6
DAV:   5    -0.586601230514E+03   -0.25218E-07   -0.13610E-06 11286   0.917E-03
   1 F= -.58660123E+03 E0= -.58660123E+03  d E =0.000000E+00
  in kB      -5.52842    -5.52544    -5.58854    -0.00000     0.00000    -0.14433
  largest force 2.4 meV/Å
point 7
DAV:   5    -0.586601230627E+03   -0.16724E-07   -0.13310E-07 10116   0.281E-03
   1 F= -.58660123E+03 E0= -.58660123E+03  d E =0.000000E+00
  in kB      -5.52167    -5.52516    -5.59737    -0.00000     0.00000    -0.14115
  largest force 2.5 meV/Å
```

The last point's cell, and its atoms' positions in Å and forces in eV/Å, follow. The atoms are in the order 36 H, 4 Ho and 6 Re.

```
  volume of cell :      359.63
      direct lattice vectors                 reciprocal lattice vectors
     5.150922154 -3.705614228  0.001090231     0.097066177 -0.134930397  0.018051102
     5.150922154  3.705614228  0.001090231     0.097066177  0.134930397  0.018051102
    -1.751856389 -0.000000000  9.420256058    -0.000022467  0.000000000  0.106150049

 POSITION                                       TOTAL-FORCE (eV/Angst)
 -----------------------------------------------------------------------------------
      7.82920      0.31180      8.84883         0.000060     -0.000000     -0.000172
      4.17251      2.22020      8.16224        -0.000115     -0.000067     -0.000102
      0.60424      0.26751      7.21256        -0.000291      0.000386     -0.000083
      1.37599      0.89780      4.17501         0.000049      0.000104     -0.000119
      8.70512     -0.31180      4.13870         0.000060      0.000000     -0.000172
      2.61411      0.08761      6.30802        -0.000021     -0.000055      0.000132
      5.08702      1.72791      3.85825        -0.000434      0.000048     -0.000031
      3.22936      1.34640      2.95302         0.000004      0.000019      0.000076
      7.94575     -0.26751      2.20987         0.000291     -0.000386      0.000083
     -0.15514      0.31180      5.28373        -0.000060     -0.000000      0.000172
      4.19985     -0.09972      3.68297         0.000354     -0.000165     -0.000166
      1.44631     -0.88764      4.53758        -0.000158     -0.000114      0.000015
      5.93588     -0.08761      3.11442         0.000021      0.000055     -0.000132
      1.48017     -0.26751      2.50244        -0.000291     -0.000386     -0.000083
      3.50155      2.22020      5.97032         0.000115     -0.000067      0.000102
      4.37748     -2.22020      1.26019         0.000115      0.000067      0.000102
      5.04844     -2.22020      3.45211        -0.000115      0.000067     -0.000102
      7.17399     -0.89780      5.24743        -0.000049     -0.000104      0.000119
      7.97960     -0.88764      0.17473         0.000158     -0.000114     -0.000015
      5.22607     -0.09972      1.02934        -0.000354     -0.000165      0.000166
      3.32392      0.09972      8.39309         0.000354      0.000165     -0.000166
      7.10368      0.88764      4.88485         0.000158      0.000114     -0.000015
      6.19655      1.34640      1.75929        -0.000004      0.000019     -0.000076
      0.57038      0.88764      9.24771        -0.000158      0.000114      0.000015
      7.06982      0.26751      6.92000         0.000291      0.000386      0.000083
      4.35014      0.09972      5.73947        -0.000354      0.000165      0.000166
      5.32062     -1.34640      6.46942        -0.000004     -0.000019     -0.000076
      8.04992      0.89780      0.53730        -0.000049      0.000104      0.000119
      3.49004     -0.08761      1.59789        -0.000021      0.000055      0.000132
      0.72079     -0.31180      0.57361        -0.000060      0.000000      0.000172
      3.46297     -1.72791      5.56419         0.000434     -0.000048      0.000031
      5.05995      0.08761      7.82455         0.000021     -0.000055     -0.000132
      4.33890      1.72791      0.85406         0.000434      0.000048      0.000031
      2.35344     -1.34640      7.66315         0.000004     -0.000019      0.000076
      0.50007     -0.89780      8.88514         0.000049     -0.000104     -0.000119
      4.21109     -1.72791      8.56838        -0.000434     -0.000048     -0.000031
      2.89287     -1.91214      3.02204         0.000344      0.000024      0.000053
      6.53305     -1.91214      1.69027        -0.000344      0.000024     -0.000053
      2.01694      1.91214      7.73216         0.000344     -0.000024      0.000053
      5.65712      1.91214      6.40040        -0.000344     -0.000024     -0.000053
      4.71296      0.78774      2.35615        -0.000000     -0.000087      0.000000
      0.22304     -0.16012      3.62217        -0.001454     -0.000537     -0.002004
      8.32695      0.16012      5.80027         0.001454      0.000537      0.002004
     -0.65289      0.16012      8.33229        -0.001454      0.000537     -0.002004
      9.20288     -0.16012      1.09014         0.001454     -0.000537      0.002004
      3.83703     -0.78774      7.06628        -0.000000      0.000087     -0.000000
 -----------------------------------------------------------------------------------
    total drift:                                0.000000      0.000000      0.000000
```

It was the unstrained cell's band structure, calculated earlier, that had no gap. This mesh misses the places where the bands meet, since its highest filled and lowest empty levels, in eV, are:

```
k = -0.4286 -0.4286 0.4000  highest filled 4.0392  lowest empty 4.4223
k = -0.1429 -0.1429 0.4000  highest filled 4.0138  lowest empty 4.3465
```

This is the unstrained structure of polymorph S1. Reduced by its symmetry, with the conventional cell in Å and degrees and one atom of each site, it is:

```
C2/c; a 10.302, b 7.411, c 9.582, α 90.0, β 100.5, γ 90.0
Ho 8f 0.335 0.742 0.321
Re 4e 0.500 0.106 0.250
Re 8f 0.087 0.978 0.384
H 8f 0.920 0.042 0.939
H 8f 0.552 0.300 0.866
H 8f 0.189 0.036 0.766
H 8f 0.209 0.121 0.443
H 8f 0.368 0.012 0.670
H 8f 0.563 0.233 0.409
H 8f 0.367 0.182 0.313
H 8f 0.474 0.987 0.391
H 8f 0.222 0.880 0.482
Ho has 12 H at 2.22–2.64 Å; Re has 7 or 8 H at 1.66–1.90 Å; Re–Re contacts of 2.86 Å.
```

Tensors and directions refer to the frame that has x along a and y along b. In it the conventional cell's vectors, in Å, are:

```
a = 10.3018 0.0000 0.0022
b = 0.0000 7.4112 0.0000
c = -1.7519 0.0000 9.4203
```

### The strained cells

Hooke's law in Voigt's notation is σ = C ε, where the indices 1 to 6 stand for xx, yy, zz, yz, xz and xy, and a shear is the engineering strain, twice the tensor's entry. The symmetry of this cell leaves 13 independent constants. Each strain gives six stresses, and 4 strains fix them all. Each is taken with both signs, and half the difference of the two stresses is used, which cancels the stress at rest and the term of second order. In each run the first point has the atoms carried along by the strain, and the later ones relax them at a fixed cell. The last geometry is calculated again, from its own orbitals, since the stress settles later than the energy. The forces' change between such repeats is their noise, and can take them a little over the limit.

Strain 1 is ε₁ = 2%.

```
point 1
DAV:   9    -0.586477783456E+03    0.91514E-06   -0.11311E-06 13770   0.807E-03
   1 F= -.58647778E+03 E0= -.58647778E+03  d E =0.000000E+00
  in kB     -59.65543   -18.70116   -25.00315    -0.00000    -0.00000     2.67063
  largest force 318.3 meV/Å
point 2
DAV:   8    -0.586536925510E+03    0.21276E-05   -0.77005E-06 19980   0.148E-02
   1 F= -.58653693E+03 E0= -.58653693E+03  d E =0.000000E+00
  in kB     -33.12064   -15.44587   -15.41669    -0.00000    -0.00000     3.98654
  largest force 80.2 meV/Å
point 3
DAV:   6    -0.586538584803E+03    0.69991E-07   -0.22655E-06 14121   0.135E-02
   1 F= -.58653858E+03 E0= -.58653858E+03  d E =0.000000E+00
  in kB     -32.89521   -15.20077   -16.11287    -0.00000    -0.00000     3.82584
  largest force 22.3 meV/Å
point 4
DAV:   7    -0.586538872220E+03    0.83317E-06   -0.22420E-06 12501   0.115E-02
   1 F= -.58653887E+03 E0= -.58653887E+03  d E =0.000000E+00
  in kB     -33.08780   -15.45904   -15.94111    -0.00000    -0.00000     3.84236
  largest force 12.8 meV/Å
point 5
DAV:   7    -0.586538903959E+03   -0.10695E-06   -0.12985E-06 12096   0.852E-03
   1 F= -.58653890E+03 E0= -.58653890E+03  d E =0.000000E+00
  in kB     -33.05261   -15.50594   -16.07357    -0.00000    -0.00000     3.88129
  largest force 15.1 meV/Å
point 6
DAV:   6    -0.586538952335E+03    0.24818E-07   -0.86468E-06 17181   0.120E-02
   1 F= -.58653895E+03 E0= -.58653895E+03  d E =0.000000E+00
  in kB     -32.92990   -15.43714   -15.99390    -0.00000    -0.00000     3.86441
  largest force 4.2 meV/Å
point 7
DAV:   5    -0.586538955138E+03   -0.81305E-07   -0.98869E-07 10665   0.748E-03
   1 F= -.58653896E+03 E0= -.58653896E+03  d E =0.000000E+00
  in kB     -32.93227   -15.44260   -15.98707    -0.00000    -0.00000     3.88541
  largest force 4.8 meV/Å
point 8
DAV:   5    -0.586538950148E+03   -0.34643E-06   -0.15879E-06 10362   0.841E-03
   1 F= -.58653895E+03 E0= -.58653895E+03  d E =0.000000E+00
  in kB     -32.91178   -15.46959   -15.96305    -0.00000    -0.00000     3.91095
  largest force 1.1 meV/Å
point 9
DAV:   5    -0.586538950165E+03    0.15862E-08   -0.11951E-07 10008   0.330E-03
   1 F= -.58653895E+03 E0= -.58653895E+03  d E =0.000000E+00
  in kB     -32.91935   -15.47256   -15.96668    -0.00000    -0.00000     3.90904
  largest force 5.6 meV/Å
```

The last point's cell, positions and forces are:

```
  volume of cell :      366.82
      direct lattice vectors                 reciprocal lattice vectors
     5.253940600 -3.705614200  0.001090200     0.095162918 -0.134930398  0.018051102
     5.253940600  3.705614200  0.001090200     0.095162918  0.134930398  0.018051102
    -1.786893500  0.000000000  9.420256100    -0.000022026 -0.000000000  0.106150048

 POSITION                                       TOTAL-FORCE (eV/Angst)
 -----------------------------------------------------------------------------------
      8.00318      0.30665      8.84950         0.000366      0.000233     -0.000097
      4.24050      2.23168      8.15780        -0.000202     -0.000049     -0.000135
      0.59877      0.28190      7.22174         0.000051     -0.000089      0.000243
      1.37059      0.89697      4.17325        -0.000117      0.000025      0.000052
      8.89662     -0.30665      4.13937         0.000366     -0.000233     -0.000097
      2.69989      0.10393      6.29040         0.000234      0.000120      0.000321
      5.16454      1.72133      3.85880        -0.000576      0.000123     -0.000097
      3.30466      1.32668      2.92295         0.000738     -0.000299      0.000113
      8.12222     -0.28190      2.20070        -0.000051      0.000089     -0.000243
     -0.17564      0.30665      5.28307        -0.000366      0.000233      0.000097
      4.27618     -0.11317      3.67779         0.000081      0.000065     -0.000112
      1.44289     -0.90612      4.53501         0.000204     -0.000270     -0.000373
      6.02110     -0.10393      3.13204        -0.000234     -0.000120     -0.000321
      1.49221     -0.28190      2.51161         0.000051      0.000089      0.000243
      3.58704      2.23168      5.97476         0.000202     -0.000049      0.000135
      4.48049     -2.23168      1.26464         0.000202      0.000049      0.000135
      5.13395     -2.23168      3.44767        -0.000202      0.000049     -0.000135
      7.35040     -0.89697      5.24919         0.000117     -0.000025     -0.000052
      8.17154     -0.90612      0.17730        -0.000204     -0.000270      0.000373
      5.33825     -0.11317      1.03452        -0.000081      0.000065      0.000112
      3.38274      0.11317      8.38792         0.000081     -0.000065     -0.000112
      7.27809      0.90612      4.88743        -0.000204      0.000270      0.000373
      6.30977      1.32668      1.78936        -0.000738     -0.000299     -0.000113
      0.54945      0.90612      9.24513         0.000204      0.000270     -0.000373
      7.22877      0.28190      6.91083        -0.000051     -0.000089     -0.000243
      4.44481      0.11317      5.74465        -0.000081     -0.000065      0.000112
      5.41632     -1.32668      6.49949        -0.000738      0.000299     -0.000113
      8.24384      0.89697      0.53906         0.000117      0.000025     -0.000052
      3.59334     -0.10393      1.58027         0.000234     -0.000120      0.000321
      0.71781     -0.30665      0.57294        -0.000366     -0.000233      0.000097
      3.55645     -1.72133      5.56363         0.000576     -0.000123      0.000097
      5.12765      0.10393      7.84217        -0.000234      0.000120     -0.000321
      4.44990      1.72133      0.85350         0.000576      0.000123      0.000097
      2.41122     -1.32668      7.63307         0.000738      0.000299      0.000113
      0.47714     -0.89697      8.88338        -0.000117     -0.000025      0.000052
      4.27109     -1.72133      8.56893        -0.000576     -0.000123     -0.000097
      2.96554     -1.91200      3.01368         0.000156     -0.000078     -0.000124
      6.64890     -1.91200      1.69862        -0.000156     -0.000078      0.000124
      2.07209      1.91200      7.72381         0.000156      0.000078     -0.000124
      5.75545      1.91200      6.40875        -0.000156      0.000078      0.000124
      4.80722      0.77115      2.35615        -0.000000      0.005596     -0.000000
      0.21887     -0.16751      3.62203         0.003057     -0.002849      0.000975
      8.50212      0.16751      5.80041        -0.003057      0.002849     -0.000975
     -0.67458      0.16751      8.33215         0.003057      0.002849      0.000975
      9.39556     -0.16751      1.09028        -0.003057     -0.002849     -0.000975
      3.91377     -0.77115      7.06628        -0.000000     -0.005596     -0.000000
 -----------------------------------------------------------------------------------
    total drift:                                0.000000      0.000000     -0.000000
```

Strain 1 reversed is ε₁ = −2%.

```
point 1
DAV:  19    -0.586465973458E+03   -0.24429E-07   -0.13145E-06 11772   0.891E-03
   1 F= -.58646597E+03 E0= -.58646597E+03  d E =0.000000E+00
  in kB      55.32038     9.32671    16.27424     0.00000     0.00000    -3.61215
  largest force 336.3 meV/Å
point 2
DAV:   8    -0.586528269726E+03    0.62923E-06   -0.23141E-06 13860   0.105E-02
   1 F= -.58652827E+03 E0= -.58652827E+03  d E =0.000000E+00
  in kB      26.89333     6.14350     5.63237     0.00000     0.00000    -5.62129
  largest force 69.1 meV/Å
point 3
DAV:   6    -0.586529997412E+03   -0.24738E-08   -0.19351E-06 14679   0.124E-02
   1 F= -.58653000E+03 E0= -.58653000E+03  d E =0.000000E+00
  in kB      25.93276     5.15304     5.87911     0.00000     0.00000    -4.56847
  largest force 20.5 meV/Å
point 4
DAV:   6    -0.586530405336E+03   -0.33620E-06   -0.10525E-06 13635   0.942E-03
   1 F= -.58653041E+03 E0= -.58653041E+03  d E =0.000000E+00
  in kB      26.09097     5.59702     6.38270     0.00000     0.00000    -4.81541
  largest force 12.9 meV/Å
point 5
DAV:   6    -0.586530469784E+03   -0.76522E-06   -0.68057E-06 17019   0.134E-02
   1 F= -.58653047E+03 E0= -.58653047E+03  d E =0.000000E+00
  in kB      26.20618     5.80101     6.25237     0.00000     0.00000    -4.93061
  largest force 8.8 meV/Å
point 6
DAV:   6    -0.586530558827E+03   -0.89447E-06   -0.22638E-06 12681   0.897E-03
   1 F= -.58653056E+03 E0= -.58653056E+03  d E =0.000000E+00
  in kB      26.09955     5.65557     6.34114     0.00000     0.00000    -4.84453
  largest force 10.7 meV/Å
point 7
DAV:   6    -0.586530562417E+03   -0.40462E-06   -0.51440E-06 14319   0.939E-03
   1 F= -.58653056E+03 E0= -.58653056E+03  d E =0.000000E+00
  in kB      26.03027     5.62844     6.26729     0.00000     0.00000    -4.90304
  largest force 4.3 meV/Å
point 8
DAV:   5    -0.586530570534E+03   -0.12955E-05   -0.22414E-06 11097   0.103E-02
   1 F= -.58653057E+03 E0= -.58653057E+03  d E =0.000000E+00
  in kB      26.06248     5.67135     6.30480     0.00000     0.00000    -4.87944
  largest force 9.9 meV/Å
point 9
DAV:   7    -0.586528533071E+03    0.18771E-05   -0.15001E-05 25632   0.214E-02
   1 F= -.58652853E+03 E0= -.58652853E+03  d E =0.000000E+00
  in kB      26.73137     6.33250     7.03484     0.00000     0.00000    -4.48086
  largest force 73.8 meV/Å
point 10
DAV:   7    -0.586530566087E+03   -0.16012E-05   -0.17498E-05 25074   0.235E-02
   1 F= -.58653057E+03 E0= -.58653057E+03  d E =0.000000E+00
  in kB      26.15374     5.74783     6.38048     0.00000     0.00000    -4.84138
  largest force 1.9 meV/Å
point 11
DAV:   7    -0.586528905539E+03    0.14414E-05   -0.17258E-05 25614   0.225E-02
   1 F= -.58652891E+03 E0= -.58652891E+03  d E =0.000000E+00
  in kB      26.70711     6.18792     7.18562     0.00000     0.00000    -4.41772
  largest force 38.1 meV/Å
point 12
DAV:   7    -0.586530541638E+03   -0.17506E-05   -0.18943E-05 25290   0.250E-02
   1 F= -.58653054E+03 E0= -.58653054E+03  d E =0.000000E+00
  in kB      26.18802     5.76838     6.44955     0.00000     0.00000    -4.80996
  largest force 1.5 meV/Å
point 13
DAV:   5    -0.586530542922E+03   -0.24538E-07   -0.23934E-07 10233   0.366E-03
   1 F= -.58653054E+03 E0= -.58653054E+03  d E =0.000000E+00
  in kB      26.16608     5.74480     6.43873     0.00000     0.00000    -4.81039
  largest force 6.6 meV/Å
```

The last point's cell, positions and forces are:

```
  volume of cell :      352.44
      direct lattice vectors                 reciprocal lattice vectors
     5.047903800 -3.705614200  0.001090200     0.099047117 -0.134930398  0.018051102
     5.047903800  3.705614200  0.001090200     0.099047117  0.134930398  0.018051102
    -1.716819300  0.000000000  9.420256100    -0.000022925 -0.000000000  0.106150048

 POSITION                                       TOTAL-FORCE (eV/Angst)
 -----------------------------------------------------------------------------------
      7.65442      0.31803      8.84888        -0.000054      0.000070     -0.000003
      4.10571      2.20931      8.16740        -0.000187     -0.000412      0.000176
      0.60873      0.25626      7.20358        -0.000531     -0.000114     -0.000180
      1.38055      0.89773      4.17584         0.000075      0.000707     -0.000185
      8.51283     -0.31803      4.13875        -0.000054     -0.000070     -0.000003
      2.53135      0.07741      6.32619        -0.000971     -0.000950      0.000000
      5.01241      1.73314      3.85606        -0.000482      0.000468     -0.000037
      3.15413      1.36274      2.98191         0.000066      0.001336      0.000399
      7.77026     -0.25626      2.21886         0.000531      0.000114      0.000180
     -0.13384      0.31803      5.28369         0.000054      0.000070      0.000003
      4.12408     -0.08607      3.68991         0.000147     -0.000348     -0.000248
      1.44911     -0.86682      4.54155         0.000093      0.000564      0.000437
      5.84764     -0.07741      3.09624         0.000971      0.000950     -0.000000
      1.46714     -0.25626      2.49345        -0.000531      0.000114     -0.000180
      3.41487      2.20931      5.96517         0.000187     -0.000412     -0.000176
      4.27328     -2.20931      1.25504         0.000187      0.000412     -0.000176
      4.96412     -2.20931      3.45727        -0.000187      0.000412      0.000176
      6.99844     -0.89773      5.24659        -0.000075     -0.000707      0.000185
      7.78828     -0.86682      0.17076        -0.000093      0.000564     -0.000437
      5.11332     -0.08607      1.02240        -0.000147     -0.000348      0.000248
      3.26567      0.08607      8.40004         0.000147      0.000348     -0.000248
      6.92987      0.86682      4.88088        -0.000093     -0.000564     -0.000437
      6.08327      1.36274      1.73040        -0.000066      0.001336     -0.000399
      0.59070      0.86682      9.25168         0.000093     -0.000564      0.000437
      6.91185      0.25626      6.92899         0.000531     -0.000114      0.000180
      4.25491      0.08607      5.73253        -0.000147      0.000348      0.000248
      5.22486     -1.36274      6.44053        -0.000066     -0.001336     -0.000399
      7.85685      0.89773      0.53647        -0.000075      0.000707      0.000185
      3.38976     -0.07741      1.61607        -0.000971      0.000950      0.000000
      0.72457     -0.31803      0.57356         0.000054     -0.000070      0.000003
      3.36658     -1.73314      5.56638         0.000482     -0.000468      0.000037
      4.98923      0.07741      7.80637         0.000971     -0.000950     -0.000000
      4.22499      1.73314      0.85625         0.000482      0.000468      0.000037
      2.29572     -1.36274      7.69204         0.000066     -0.001336      0.000399
      0.52214     -0.89773      8.88597         0.000075     -0.000707     -0.000185
      4.15400     -1.73314      8.56619        -0.000482     -0.000468     -0.000037
      2.82325     -1.91446      3.03097         0.000169      0.000953      0.000625
      6.41415     -1.91446      1.68134        -0.000169      0.000953     -0.000625
      1.96484      1.91446      7.74110         0.000169     -0.000953      0.000625
      5.55574      1.91446      6.39147        -0.000169     -0.000953     -0.000625
      4.61870      0.80139      2.35615         0.000000      0.006620      0.000000
      0.22630     -0.15343      3.62206         0.001563      0.002494     -0.000148
      8.15269      0.15343      5.80038        -0.001563     -0.002494      0.000148
     -0.63211      0.15343      8.33218         0.001563     -0.002494     -0.000148
      9.01110     -0.15343      1.09025        -0.001563      0.002494      0.000148
      3.76029     -0.80139      7.06628        -0.000000     -0.006620     -0.000000
 -----------------------------------------------------------------------------------
    total drift:                               -0.000000     -0.000000      0.000000
```

Strain 2 is ε₂ = 2%.

```
point 1
DAV:   9    -0.586479853257E+03   -0.32703E-06   -0.19554E-06 13797   0.880E-03
   1 F= -.58647985E+03 E0= -.58647985E+03  d E =0.000000E+00
  in kB     -18.70822   -58.70383   -20.59866     0.00000     0.00000    -2.23232
  largest force 385.6 meV/Å
point 2
DAV:   8    -0.586528014218E+03    0.92913E-06   -0.27170E-06 14004   0.123E-02
   1 F= -.58652801E+03 E0= -.58652801E+03  d E =0.000000E+00
  in kB     -15.26380   -35.88609   -13.48664     0.00000     0.00000     0.54601
  largest force 35.1 meV/Å
point 3
DAV:   6    -0.586527859266E+03    0.35963E-06   -0.66066E-06 19899   0.179E-02
   1 F= -.58652786E+03 E0= -.58652786E+03  d E =0.000000E+00
  in kB     -15.02529   -36.62899   -13.71287    -0.00000     0.00000     1.01637
  largest force 30.2 meV/Å
point 4
DAV:   6    -0.586529421303E+03   -0.33348E-06   -0.38379E-06 16182   0.175E-02
   1 F= -.58652942E+03 E0= -.58652942E+03  d E =0.000000E+00
  in kB     -15.43269   -37.50080   -13.44486     0.00000     0.00000     0.60144
  largest force 18.8 meV/Å
point 5
DAV:   7    -0.586529364526E+03   -0.30716E-06   -0.12235E-06 12069   0.862E-03
   1 F= -.58652936E+03 E0= -.58652936E+03  d E =0.000000E+00
  in kB     -15.62153   -37.35407   -13.83229     0.00000     0.00000     0.59825
  largest force 15.9 meV/Å
point 6
DAV:   7    -0.586529481718E+03    0.19637E-06   -0.71416E-07 11448   0.637E-03
   1 F= -.58652948E+03 E0= -.58652948E+03  d E =0.000000E+00
  in kB     -15.53967   -37.17030   -13.63484    -0.00000     0.00000     0.64243
  largest force 5.6 meV/Å
point 7
DAV:   6    -0.586529467560E+03   -0.67175E-07   -0.30626E-06 12303   0.828E-03
   1 F= -.58652947E+03 E0= -.58652947E+03  d E =0.000000E+00
  in kB     -15.56001   -37.18200   -13.68325     0.00000     0.00000     0.58297
  largest force 4.5 meV/Å
point 8
DAV:   5    -0.586529480608E+03   -0.12469E-05   -0.68506E-06 17442   0.142E-02
   1 F= -.58652948E+03 E0= -.58652948E+03  d E =0.000000E+00
  in kB     -15.55755   -37.19476   -13.65618    -0.00000     0.00000     0.61530
  largest force 7.6 meV/Å
point 9
DAV:   5    -0.586529483252E+03   -0.96474E-06   -0.96482E-07 10113   0.672E-03
   1 F= -.58652948E+03 E0= -.58652948E+03  d E =0.000000E+00
  in kB     -15.55789   -37.20178   -13.63325    -0.00000     0.00000     0.61863
  largest force 2.3 meV/Å
point 10
DAV:   5    -0.586529483496E+03   -0.41400E-08   -0.99808E-08  9972   0.261E-03
   1 F= -.58652948E+03 E0= -.58652948E+03  d E =0.000000E+00
  in kB     -15.55519   -37.19661   -13.63182    -0.00000     0.00000     0.61877
  largest force 2.1 meV/Å
```

The last point's cell, positions and forces are:

```
  volume of cell :      366.82
      direct lattice vectors                 reciprocal lattice vectors
     5.150922200 -3.779726500  0.001090200     0.097066176 -0.132284704  0.018051102
     5.150922200  3.779726500  0.001090200     0.097066176  0.132284704  0.018051102
    -1.751856400 -0.000000000  9.420256100    -0.000022467  0.000000000  0.106150048

 POSITION                                       TOTAL-FORCE (eV/Angst)
 -----------------------------------------------------------------------------------
      7.82653      0.30592      8.85156        -0.000011      0.000014      0.000103
      4.17757      2.29990      8.16102         0.000118      0.000434     -0.000006
      0.61417      0.27645      7.21555        -0.000096      0.000246     -0.000088
      1.38006      0.87845      4.18072         0.000019     -0.000107     -0.000081
      8.70246     -0.30592      4.14144        -0.000011     -0.000014      0.000103
      2.62127      0.08044      6.30823        -0.000002      0.000142     -0.000018
      5.08377      1.77791      3.84436        -0.000010     -0.000078     -0.000002
      3.22555      1.36613      2.94778         0.000056     -0.000055      0.000089
      7.93582     -0.27645      2.20688         0.000096     -0.000246      0.000088
     -0.15247      0.30592      5.28100         0.000011      0.000014     -0.000103
      4.19186     -0.09519      3.67270        -0.000006     -0.000243     -0.000084
      1.44334     -0.91260      4.53474        -0.000054      0.000005     -0.000032
      5.92871     -0.08044      3.11421         0.000002     -0.000142      0.000018
      1.49010     -0.27645      2.50543        -0.000096     -0.000246     -0.000088
      3.49649      2.29990      5.97155        -0.000118      0.000434      0.000006
      4.37242     -2.29990      1.26142        -0.000118     -0.000434      0.000006
      5.05350     -2.29990      3.45089         0.000118     -0.000434     -0.000006
      7.16992     -0.87845      5.24172        -0.000019      0.000107      0.000081
      7.98257     -0.91260      0.17757         0.000054      0.000005      0.000032
      5.23405     -0.09519      1.03961         0.000006     -0.000243      0.000084
      3.31593      0.09519      8.38282        -0.000006      0.000243     -0.000084
      7.10664      0.91260      4.88770         0.000054     -0.000005      0.000032
      6.20036      1.36613      1.76453        -0.000056     -0.000055     -0.000089
      0.56742      0.91260      9.24487        -0.000054     -0.000005     -0.000032
      7.05989      0.27645      6.91701         0.000096      0.000246      0.000088
      4.35813      0.09519      5.74974         0.000006      0.000243      0.000084
      5.32444     -1.36613      6.47465        -0.000056      0.000055     -0.000089
      8.04585      0.87845      0.53159        -0.000019     -0.000107      0.000081
      3.49720     -0.08044      1.59810        -0.000002     -0.000142     -0.000018
      0.72345     -0.30592      0.57087         0.000011     -0.000014     -0.000103
      3.46621     -1.77791      5.57808         0.000010      0.000078      0.000002
      5.05279      0.08044      7.82433         0.000002      0.000142      0.000018
      4.34214      1.77791      0.86795         0.000010     -0.000078      0.000002
      2.34962     -1.36613      7.65791         0.000056      0.000055      0.000089
      0.50414     -0.87845      8.89085         0.000019      0.000107     -0.000081
      4.20785     -1.77791      8.55449        -0.000010      0.000078     -0.000002
      2.89194     -1.96217      3.01733        -0.000030     -0.000051     -0.000047
      6.53398     -1.96217      1.69498         0.000030     -0.000051      0.000047
      2.01601      1.96217      7.72746        -0.000030      0.000051     -0.000047
      5.65805      1.96217      6.40511         0.000030      0.000051      0.000047
      4.71296      0.80682      2.35615         0.000000      0.000842     -0.000000
      0.22457     -0.17168      3.61941        -0.000315     -0.000187      0.002032
      8.32542      0.17168      5.80303         0.000315      0.000187     -0.002032
     -0.65136      0.17168      8.32954        -0.000315      0.000187      0.002032
      9.20134     -0.17168      1.09290         0.000315     -0.000187     -0.002032
      3.83703     -0.80682      7.06628         0.000000     -0.000842      0.000000
 -----------------------------------------------------------------------------------
    total drift:                                0.000000     -0.000000     -0.000000
```

Strain 2 reversed is ε₂ = −2%.

```
point 1
DAV:  20    -0.586466593108E+03   -0.91644E-06   -0.18293E-05 24147   0.190E-02
   1 F= -.58646659E+03 E0= -.58646659E+03  d E =0.000000E+00
  in kB       9.07320    54.83302    10.81848    -0.00000     0.00000     2.24789
  largest force 455.8 meV/Å
point 2
DAV:   7    -0.586518531590E+03   -0.30455E-06   -0.15223E-05 26028   0.185E-02
   1 F= -.58651853E+03 E0= -.58651853E+03  d E =0.000000E+00
  in kB       6.36661    29.79669     4.24650    -0.00000     0.00000    -0.24781
  largest force 42.1 meV/Å
point 3
DAV:   8    -0.586516659182E+03    0.12682E-05   -0.63854E-06 19422   0.120E-02
   1 F= -.58651666E+03 E0= -.58651666E+03  d E =0.000000E+00
  in kB       4.29012    28.56371     2.22931    -0.00000     0.00000    -1.93676
  largest force 58.3 meV/Å
point 4
DAV:   8    -0.586521554013E+03    0.84003E-06   -0.24018E-06 12546   0.116E-02
   1 F= -.58652155E+03 E0= -.58652155E+03  d E =0.000000E+00
  in kB       5.64464    29.95799     3.73873    -0.00000     0.00000    -1.06266
  largest force 5.1 meV/Å
point 5
DAV:   5    -0.586521571833E+03   -0.55565E-06   -0.36954E-06 13428   0.105E-02
   1 F= -.58652157E+03 E0= -.58652157E+03  d E =0.000000E+00
  in kB       5.59511    29.93238     3.69744    -0.00000     0.00000    -0.95020
  largest force 3.3 meV/Å
point 6
DAV:   5    -0.586521577363E+03   -0.12656E-06   -0.95721E-07 11340   0.923E-03
   1 F= -.58652158E+03 E0= -.58652158E+03  d E =0.000000E+00
  in kB       5.59856    29.93479     3.66766    -0.00000     0.00000    -0.93537
  largest force 2.3 meV/Å
point 7
DAV:   5    -0.586521577438E+03   -0.60743E-07   -0.10821E-07 10134   0.200E-03
   1 F= -.58652158E+03 E0= -.58652158E+03  d E =0.000000E+00
  in kB       5.59079    29.93107     3.67099    -0.00000     0.00000    -0.94398
  largest force 1.5 meV/Å
```

The last point's cell, positions and forces are:

```
  volume of cell :      352.44
      direct lattice vectors                 reciprocal lattice vectors
     5.150922200 -3.631501900  0.001090200     0.097066176 -0.137684081  0.018051102
     5.150922200  3.631501900  0.001090200     0.097066176  0.137684081  0.018051102
    -1.751856400  0.000000000  9.420256100    -0.000022467 -0.000000000  0.106150048

 POSITION                                       TOTAL-FORCE (eV/Angst)
 -----------------------------------------------------------------------------------
      7.83163      0.31818      8.84637        -0.000058      0.000023      0.000279
      4.16633      2.14103      8.16166         0.000341      0.000019      0.000227
      0.59283      0.26169      7.20886        -0.000574     -0.000082      0.000218
      1.37191      0.91859      4.16582        -0.000178     -0.000193      0.000007
      8.70756     -0.31818      4.13624        -0.000058     -0.000023      0.000279
      2.60600      0.09155      6.30779         0.000187      0.000536      0.000019
      5.08981      1.67898      3.87309         0.000446     -0.000176      0.000170
      3.23282      1.32532      2.96055         0.000166     -0.000103     -0.000119
      7.95716     -0.26169      2.21358         0.000574      0.000082     -0.000218
     -0.15757      0.31818      5.28619         0.000058      0.000023     -0.000279
      4.21076     -0.10440      3.69294        -0.000228      0.000315      0.000084
      1.45023     -0.86060      4.54043        -0.000093      0.000305      0.000225
      5.94399     -0.09155      3.11465        -0.000187     -0.000536     -0.000019
      1.46876     -0.26169      2.49873        -0.000574      0.000082      0.000218
      3.50773      2.14103      5.97090        -0.000341      0.000019     -0.000227
      4.38365     -2.14103      1.26078        -0.000341     -0.000019     -0.000227
      5.04226     -2.14103      3.45153         0.000341     -0.000019      0.000227
      7.17808     -0.91859      5.25662         0.000178      0.000193     -0.000007
      7.97569     -0.86060      0.17188         0.000093      0.000305     -0.000225
      5.21516     -0.10440      1.01937         0.000228      0.000315     -0.000084
      3.33483      0.10440      8.40307        -0.000228     -0.000315      0.000084
      7.09976      0.86060      4.88201         0.000093     -0.000305     -0.000225
      6.19309      1.32532      1.75176        -0.000166     -0.000103      0.000119
      0.57430      0.86060      9.25056        -0.000093     -0.000305      0.000225
      7.08123      0.26169      6.92370         0.000574     -0.000082     -0.000218
      4.33923      0.10440      5.72950         0.000228     -0.000315     -0.000084
      5.31716     -1.32532      6.46188        -0.000166      0.000103      0.000119
      8.05401      0.91859      0.54649         0.000178     -0.000193     -0.000007
      3.48193     -0.09155      1.59766         0.000187     -0.000536      0.000019
      0.71836     -0.31818      0.57607         0.000058     -0.000023     -0.000279
      3.46018     -1.67898      5.54934        -0.000446      0.000176     -0.000170
      5.06806      0.09155      7.82478        -0.000187      0.000536     -0.000019
      4.33611      1.67898      0.83922        -0.000446     -0.000176     -0.000170
      2.35690     -1.32532      7.67068         0.000166      0.000103     -0.000119
      0.49598     -0.91859      8.87595        -0.000178      0.000193      0.000007
      4.21388     -1.67898      8.58322         0.000446      0.000176      0.000170
      2.89198     -1.86436      3.02882         0.000203     -0.000648     -0.000871
      6.53394     -1.86436      1.68348        -0.000203     -0.000648      0.000871
      2.01605      1.86436      7.73895         0.000203      0.000648     -0.000871
      5.65801      1.86436      6.39361        -0.000203      0.000648      0.000871
      4.71296      0.76985      2.35615        -0.000000     -0.001473     -0.000000
      0.22129     -0.14853      3.62489         0.000391      0.000704      0.000229
      8.32870      0.14853      5.79755        -0.000391     -0.000704     -0.000229
     -0.65464      0.14853      8.33502         0.000391     -0.000704      0.000229
      9.20463     -0.14853      1.08742        -0.000391      0.000704     -0.000229
      3.83703     -0.76985      7.06628         0.000000      0.001473      0.000000
 -----------------------------------------------------------------------------------
    total drift:                               -0.000000     -0.000000     -0.000000
```

Strain 3 is ε₃ = 2%, ε₄ = 3%.

```
point 1
DAV:  34    -0.586427583896E+03   -0.13387E-05   -0.13708E-06 22140   0.435E-03
   1 F= -.58642758E+03 E0= -.58642758E+03  d E =0.000000E+00
  in kB     -24.64911   -19.33017   -46.58473    -3.71712   -23.34918     4.31691
  largest force 550.8 meV/Å
point 2
DAV:  10    -0.586523407368E+03    0.45497E-06   -0.11029E-05 40530   0.146E-02
   1 F= -.58652341E+03 E0= -.58652341E+03  d E =0.000000E+00
  in kB     -15.72714   -12.92602   -24.31321    -0.81485    -6.47719     2.98974
  largest force 108.0 meV/Å
point 3
DAV:  10    -0.586525243608E+03   -0.73612E-06   -0.17007E-06 22155   0.561E-03
   1 F= -.58652524E+03 E0= -.58652524E+03  d E =0.000000E+00
  in kB     -15.18055   -12.97161   -24.74641    -1.62612    -7.86124     3.45267
  largest force 66.8 meV/Å
point 4
DAV:   9    -0.586528714689E+03    0.42381E-06   -0.15682E-05 30525   0.102E-02
   1 F= -.58652871E+03 E0= -.58652871E+03  d E =0.000000E+00
  in kB     -15.77336   -13.13718   -25.80250    -1.64438    -8.56291     3.29194
  largest force 26.5 meV/Å
point 5
DAV:   7    -0.586528910823E+03   -0.12584E-05   -0.49684E-06 30450   0.772E-03
   1 F= -.58652891E+03 E0= -.58652891E+03  d E =0.000000E+00
  in kB     -15.95895   -13.28794   -25.72966    -1.63373    -8.01790     3.35007
  largest force 17.9 meV/Å
point 6
DAV:   7    -0.586528971389E+03   -0.32119E-06   -0.76905E-07 22065   0.519E-03
   1 F= -.58652897E+03 E0= -.58652897E+03  d E =0.000000E+00
  in kB     -15.83920   -13.24425   -25.62218    -1.65666    -8.06757     3.33738
  largest force 3.9 meV/Å
point 7
DAV:   5    -0.586528974343E+03    0.12667E-05   -0.14287E-05 22410   0.110E-02
   1 F= -.58652897E+03 E0= -.58652897E+03  d E =0.000000E+00
  in kB     -15.82380   -13.21602   -25.63285    -1.66197    -8.09275     3.33453
  largest force 3.6 meV/Å
point 8
DAV:   6    -0.586528969467E+03    0.34256E-06   -0.74183E-06 22140   0.997E-03
   1 F= -.58652897E+03 E0= -.58652897E+03  d E =0.000000E+00
  in kB     -15.84159   -13.22601   -25.67452    -1.67006    -8.13429     3.33962
  largest force 4.5 meV/Å
point 9
DAV:   5    -0.586528974018E+03    0.18512E-06   -0.53811E-06 21975   0.647E-03
   1 F= -.58652897E+03 E0= -.58652897E+03  d E =0.000000E+00
  in kB     -15.84258   -13.24019   -25.65881    -1.65655    -8.15408     3.33992
  largest force 4.8 meV/Å
point 10
DAV:   5    -0.586528973841E+03   -0.25539E-08   -0.76826E-08 18465   0.205E-03
   1 F= -.58652897E+03 E0= -.58652897E+03  d E =0.000000E+00
  in kB     -15.83830   -13.23633   -25.65494    -1.68116    -8.13899     3.34001
  largest force 4.4 meV/Å
```

The last point's cell, positions and forces are:

```
  volume of cell :      366.74
      direct lattice vectors                 reciprocal lattice vectors
     5.150922200 -3.705597800 -0.054472200     0.097066177 -0.135225685  0.019685771
     5.150922200  3.705630600  0.056696200     0.097066175  0.134694653  0.015716355
    -1.751856400  0.141303800  9.608661200    -0.000022467 -0.001561374  0.104091637

 POSITION                                       TOTAL-FORCE (eV/Angst)
 -----------------------------------------------------------------------------------
      7.83144      0.44967      9.04377        -0.000031     -0.000032     -0.000021
      4.19189      2.34489      8.38245         0.000050     -0.000021     -0.000062
      0.61680      0.39216      7.39137        -0.000164     -0.000063     -0.000024
      1.37028      0.92302      4.20357         0.000188      0.000106     -0.000031
      8.69174     -0.24364      4.26058         0.000025     -0.000048      0.000176
      2.61318      0.20984      6.44220         0.000009     -0.000032      0.000023
      5.06585      1.74700      3.93125         0.000163     -0.000115     -0.000157
      3.22067      1.36085      3.01040        -0.000100     -0.000177      0.000132
      7.93319     -0.25082      2.21951         0.000164      0.000063      0.000024
     -0.14175      0.38497      5.35031        -0.000025      0.000048     -0.000176
      4.18746     -0.09434      3.73493         0.000193      0.000118     -0.000167
      1.42404     -0.86458      4.58315         0.000100     -0.000083      0.000083
      5.93681     -0.06850      3.16868        -0.000009      0.000032     -0.000023
      1.44601     -0.25569      2.54296        -0.000033     -0.000045      0.000070
      3.51949      2.33482      6.18159        -0.000052      0.000043     -0.000124
      4.35810     -2.20356      1.22844        -0.000050      0.000021      0.000062
      5.03050     -2.19348      3.42930         0.000052     -0.000043      0.000124
      7.17971     -0.78168      5.40731        -0.000188     -0.000106      0.000031
      7.99529     -0.88769      0.16485         0.000132     -0.000097      0.000194
      5.22137     -0.06999      1.07663         0.000163      0.000048     -0.000067
      3.32862      0.21133      8.53425        -0.000163     -0.000048      0.000067
      7.12595      1.00592      5.02774        -0.000100      0.000083     -0.000083
      6.18454      1.38184      1.82316         0.000095     -0.000075     -0.000013
      0.55470      1.02903      9.44604        -0.000132      0.000097     -0.000194
      7.10397      0.39703      7.06793         0.000033      0.000045     -0.000070
      4.36253      0.23567      5.87596        -0.000193     -0.000118      0.000167
      5.32932     -1.21951      6.60049         0.000100      0.000177     -0.000132
      8.04187      0.89714      0.53797        -0.000082      0.000104     -0.000231
      3.47961     -0.06613      1.65375         0.000193     -0.000209     -0.000055
      0.71855     -0.30833      0.56711         0.000031      0.000032      0.000021
      3.48413     -1.60566      5.67964        -0.000163      0.000115      0.000157
      5.07038      0.20746      7.95714        -0.000193      0.000209      0.000055
      4.33060      1.74190      0.91711         0.000229      0.000193     -0.000058
      2.36545     -1.24050      7.78772        -0.000095      0.000075      0.000013
      0.50812     -0.75580      9.07292         0.000082     -0.000104      0.000231
      4.21939     -1.60056      8.69378        -0.000229     -0.000193      0.000058
      2.87020     -1.91133      3.03170         0.000563     -0.000344     -0.000203
      6.51803     -1.90145      1.66827         0.000128     -0.000025      0.000211
      2.03196      2.04278      7.94261        -0.000128      0.000025     -0.000211
      5.67979      2.05267      6.57919        -0.000563      0.000344      0.000203
      4.70490      0.80638      2.41507        -0.004008      0.000731      0.001620
      0.20292     -0.13024      3.67335        -0.002886      0.001547     -0.002236
      8.34706      0.27157      5.93753         0.002886     -0.001547      0.002236
     -0.64714      0.28862      8.50617         0.002258      0.000279      0.002074
      9.19713     -0.14728      1.10472        -0.002258     -0.000279     -0.002074
      3.84508     -0.66504      7.19582         0.004008     -0.000731     -0.001620
 -----------------------------------------------------------------------------------
    total drift:                               -0.000000     -0.000000      0.000000
```

Strain 3 reversed is ε₃ = −2%, ε₄ = −3%.

```
point 1
DAV:  14    -0.586404734735E+03   -0.15418E-05   -0.15074E-05 34365   0.101E-02
   1 F= -.58640473E+03 E0= -.58640473E+03  d E =0.000000E+00
  in kB      16.61169    12.38861    42.88283     3.62404    26.84637    -5.51546
  largest force 666.2 meV/Å
point 2
DAV:  12    -0.586509622193E+03    0.94104E-07   -0.18645E-06 31320   0.695E-03
   1 F= -.58650962E+03 E0= -.58650962E+03  d E =0.000000E+00
  in kB       5.65763     4.63045    17.81944     1.37396     7.24367    -4.43455
  largest force 98.0 meV/Å
point 3
DAV:   9    -0.586488802091E+03    0.15603E-05   -0.18672E-05 46635   0.164E-02
   1 F= -.58648880E+03 E0= -.58648880E+03  d E =0.000000E+00
  in kB       5.35248     2.52915    13.50966     1.33377     7.17670    -2.27158
  largest force 190.5 meV/Å
point 4
DAV:   9    -0.586518405952E+03   -0.11567E-05   -0.57516E-06 23895   0.781E-03
   1 F= -.58651841E+03 E0= -.58651841E+03  d E =0.000000E+00
  in kB       6.96438     3.96072    17.44004     1.94923     8.87413    -3.82199
  largest force 30.6 meV/Å
point 5
DAV:   9    -0.586518231740E+03   -0.89185E-06   -0.32936E-06 22455   0.743E-03
   1 F= -.58651823E+03 E0= -.58651823E+03  d E =0.000000E+00
  in kB       6.57368     4.30384    17.53196     2.12223     8.76889    -3.78151
  largest force 35.5 meV/Å
point 6
DAV:   8    -0.586520092810E+03   -0.52604E-06   -0.28172E-06 22140   0.742E-03
   1 F= -.58652009E+03 E0= -.58652009E+03  d E =0.000000E+00
  in kB       6.42735     4.05612    17.27607     1.98683     8.50447    -3.76502
  largest force 19.5 meV/Å
point 7
DAV:   8    -0.586519942355E+03   -0.41749E-06   -0.21663E-06 22110   0.701E-03
   1 F= -.58651994E+03 E0= -.58651994E+03  d E =0.000000E+00
  in kB       6.58896     4.18613    17.42016     1.91234     8.42978    -3.70167
  largest force 22.6 meV/Å
point 8
DAV:   7    -0.586520234714E+03    0.46471E-06   -0.55188E-06 22140   0.917E-03
   1 F= -.58652023E+03 E0= -.58652023E+03  d E =0.000000E+00
  in kB       6.52372     4.06594    17.27539     2.00078     8.55524    -3.76352
  largest force 10.8 meV/Å
point 9
DAV:   7    -0.586520165619E+03   -0.13918E-05   -0.45374E-06 30510   0.716E-03
   1 F= -.58652017E+03 E0= -.58652017E+03  d E =0.000000E+00
  in kB       6.60342     4.10139    17.45214     1.94749     8.48408    -3.70844
  largest force 8.2 meV/Å
point 10
DAV:   6    -0.586520228462E+03    0.13735E-05   -0.21004E-05 31125   0.109E-02
   1 F= -.58652023E+03 E0= -.58652023E+03  d E =0.000000E+00
  in kB       6.56857     4.10593    17.38290     1.96818     8.50948    -3.71347
  largest force 8.0 meV/Å
point 11
DAV:   6    -0.586520231212E+03    0.12992E-05   -0.96292E-06 22110   0.954E-03
   1 F= -.58652023E+03 E0= -.58652023E+03  d E =0.000000E+00
  in kB       6.55050     4.09787    17.34130     1.97582     8.51788    -3.74727
  largest force 5.3 meV/Å
point 12
DAV:   5    -0.586520231519E+03    0.13097E-07   -0.14092E-07 19665   0.235E-03
   1 F= -.58652023E+03 E0= -.58652023E+03  d E =0.000000E+00
  in kB       6.55435     4.10289    17.34334     1.96967     8.52046    -3.74745
  largest force 4.9 meV/Å
```

The last point's cell, positions and forces are:

```
  volume of cell :      352.36
      direct lattice vectors                 reciprocal lattice vectors
     5.150922200 -3.705630600  0.056652600     0.097066175 -0.134685029  0.016357986
     5.150922200  3.705597800 -0.054515800     0.097066177  0.135237740  0.020489457
    -1.751856400 -0.141303800  9.231851000    -0.000022467  0.001625118  0.108341250

 POSITION                                       TOTAL-FORCE (eV/Angst)
 -----------------------------------------------------------------------------------
      7.82691      0.17514      8.65316         0.000118     -0.000051      0.000184
      4.15186      2.09636      7.94234         0.000065     -0.000102      0.000221
      0.59551      0.13705      7.04026        -0.001432      0.000674     -0.000610
      1.38200      0.86681      4.14869         0.000126     -0.000159      0.000336
      8.72255     -0.38131      4.01934        -0.000091     -0.000355     -0.000030
      2.61687     -0.03598      6.17137         0.000098      0.000275      0.000037
      5.10645      1.70969      3.78009         0.001012     -0.000112     -0.000074
      3.23767      1.33117      2.89607        -0.000150      0.000083     -0.000325
      7.95448     -0.27838      2.19373         0.001432     -0.000674      0.000610
     -0.17256      0.23997      5.21465         0.000091      0.000355      0.000030
      4.21085     -0.10556      3.63108        -0.000190      0.000229      0.000427
      1.45854     -0.91895      4.49496         0.000063     -0.000260      0.000078
      5.93312     -0.10536      3.06262        -0.000098     -0.000275     -0.000037
      1.51390     -0.28296      2.46134         0.000556      0.000332      0.000060
      3.48406      2.10530      5.76032        -0.000101      0.000233      0.000010
      4.39812     -2.23770      1.29164        -0.000065      0.000102     -0.000221
      5.06593     -2.24664      3.47367         0.000101     -0.000233     -0.000010
      7.16799     -1.00815      5.08530        -0.000126      0.000159     -0.000336
      7.96527     -0.89020      0.18534         0.000441      0.001575     -0.000533
      5.23051     -0.13658      0.98770         0.000349      0.001130     -0.000567
      3.31948     -0.00476      8.24629        -0.000349     -0.001130      0.000567
      7.09145      0.77761      4.73903        -0.000063      0.000260     -0.000078
      6.20826      1.30801      1.69559        -0.000031      0.000122     -0.000132
      0.58472      0.74886      9.04865        -0.000441     -0.001575      0.000533
      7.03609      0.14162      6.77265        -0.000556     -0.000332     -0.000060
      4.33913     -0.03577      5.60291         0.000190     -0.000229     -0.000427
      5.31232     -1.47251      6.33792         0.000150     -0.000083      0.000325
      8.05975      0.89707      0.53215        -0.000136      0.000186      0.000309
      3.49895     -0.10827      1.54167        -0.000021     -0.001037     -0.000129
      0.72308     -0.31647      0.58083        -0.000118      0.000051     -0.000184
      3.44354     -1.85103      5.45390        -0.001012      0.000112      0.000074
      5.05103     -0.03307      7.69232         0.000021      0.001037      0.000129
      4.34803      1.71258      0.79094        -0.000252     -0.000579      0.000216
      2.34172     -1.44935      7.53840         0.000031     -0.000122      0.000132
      0.49024     -1.03840      8.70183         0.000136     -0.000186     -0.000309
      4.20196     -1.85392      8.44305         0.000252      0.000579     -0.000216
      2.91632     -1.91171      3.01475        -0.000250      0.000131      0.000055
      6.55088     -1.92430      1.71786         0.000104      0.000460      0.000529
      1.99911      1.78296      7.51613        -0.000104     -0.000460     -0.000529
      5.63367      1.77037      6.21924         0.000250     -0.000131     -0.000055
      4.72013      0.76848      2.29784        -0.004719      0.000494     -0.001094
      0.24141     -0.19053      3.56908        -0.003307     -0.000595      0.000234
      8.30857      0.04920      5.66490         0.003307      0.000595     -0.000234
     -0.65934      0.03211      8.16005        -0.002423     -0.001962      0.001860
      9.20933     -0.17345      1.07394         0.002423      0.001962     -0.001860
      3.82986     -0.90982      6.93615         0.004719     -0.000494      0.001094
 -----------------------------------------------------------------------------------
    total drift:                               -0.000000      0.000000      0.000000
```

Strain 4 is ε₅ = 3%, ε₆ = 3%.

```
point 1
DAV:  18    -0.586392086506E+03   -0.37837E-06   -0.73588E-07 22140   0.452E-03
   1 F= -.58639209E+03 E0= -.58639209E+03  d E =0.000000E+00
  in kB       1.86852    -7.50110     3.43877   -27.59558    -3.00463   -33.98249
  largest force 477.7 meV/Å
point 2
DAV:   9    -0.586510100735E+03   -0.42376E-06   -0.19808E-05 38700   0.131E-02
   1 F= -.58651010E+03 E0= -.58651010E+03  d E =0.000000E+00
  in kB       4.01614    -4.20951     1.25998   -10.72619    -0.83435    -9.51998
  largest force 120.4 meV/Å
point 3
DAV:  10    -0.586506691466E+03    0.21862E-06   -0.24007E-06 22140   0.663E-03
   1 F= -.58650669E+03 E0= -.58650669E+03  d E =0.000000E+00
  in kB       2.22387    -2.35830     0.68867   -10.57112    -1.92576    -9.98501
  largest force 148.8 meV/Å
point 4
DAV:   8    -0.586518779379E+03   -0.22420E-05   -0.10180E-05 39885   0.155E-02
   1 F= -.58651878E+03 E0= -.58651878E+03  d E =0.000000E+00
  in kB       2.41492    -3.69264     0.92083   -12.39051    -1.80305   -12.27691
  largest force 73.9 meV/Å
point 5
DAV:   7    -0.586519852663E+03   -0.90877E-06   -0.63729E-06 33210   0.963E-03
   1 F= -.58651985E+03 E0= -.58651985E+03  d E =0.000000E+00
  in kB       2.31971    -3.86613     0.44764   -12.13970    -2.08641   -11.75918
  largest force 27.6 meV/Å
point 6
DAV:   7    -0.586520375291E+03   -0.30836E-06   -0.83750E-07 22140   0.417E-03
   1 F= -.58652038E+03 E0= -.58652038E+03  d E =0.000000E+00
  in kB       2.56151    -3.78459     0.59027   -11.87482    -1.82806   -11.45854
  largest force 8.0 meV/Å
point 7
DAV:   6    -0.586520384199E+03   -0.15534E-05   -0.22722E-05 37275   0.122E-02
   1 F= -.58652038E+03 E0= -.58652038E+03  d E =0.000000E+00
  in kB       2.51229    -3.82484     0.73378   -12.00235    -1.84656   -11.46809
  largest force 7.9 meV/Å
point 8
DAV:   6    -0.586520417825E+03    0.28004E-06   -0.15250E-05 28185   0.131E-02
   1 F= -.58652042E+03 E0= -.58652042E+03  d E =0.000000E+00
  in kB       2.49246    -3.80196     0.61229   -11.95609    -1.87299   -11.53890
  largest force 6.0 meV/Å
point 9
DAV:   5    -0.586520417000E+03    0.14371E-05   -0.14934E-05 22290   0.944E-03
   1 F= -.58652042E+03 E0= -.58652042E+03  d E =0.000000E+00
  in kB       2.51128    -3.82296     0.59049   -11.93214    -1.87293   -11.51618
  largest force 3.5 meV/Å
point 10
DAV:   5    -0.586520417181E+03   -0.17786E-07   -0.20003E-07 18855   0.252E-03
   1 F= -.58652042E+03 E0= -.58652042E+03  d E =0.000000E+00
  in kB       2.51280    -3.81888     0.59391   -11.94279    -1.87147   -11.51719
  largest force 5.9 meV/Å
```

The last point's cell, positions and forces are:

```
  volume of cell :      359.47
      direct lattice vectors                 reciprocal lattice vectors
     5.095354300 -3.628350400  0.078354000     0.098863853 -0.136413357  0.016568145
     5.206522800  3.782878000  0.078354000     0.094814121  0.133508186  0.016628890
    -1.610552600 -0.026277800  9.393978300    -0.001615444  0.000024232  0.106174280

 POSITION                                       TOTAL-FORCE (eV/Angst)
 -----------------------------------------------------------------------------------
      7.95544      0.45696      8.98366        -0.000070     -0.000027      0.000200
      4.29870      2.30017      8.22114         0.000141      0.000105      0.000007
      0.72628      0.28650      7.19807         0.000207     -0.000085      0.000083
      1.42508      0.88624      4.16666        -0.000099     -0.000153      0.000021
      8.77502     -0.17504      4.28428         0.000007      0.000118      0.000169
      2.74090      0.15958      6.32805         0.000401      0.000447     -0.000247
      5.15182      1.79596      3.92714         0.000169     -0.000368     -0.000239
      3.27055      1.42797      3.04325        -0.000227      0.000164     -0.000082
      7.96504     -0.15825      2.35262        -0.000207      0.000085     -0.000083
     -0.08369      0.30329      5.26641        -0.000007     -0.000118     -0.000169
      4.20939     -0.03351      3.75937        -0.000515      0.000529      0.000627
      1.47450     -0.89939      4.54479        -0.000010      0.000194     -0.000309
      5.95042     -0.03133      3.22263        -0.000401     -0.000447      0.000247
      1.51646     -0.27858      2.46378        -0.000195     -0.000211     -0.000138
      3.63191      2.27904      6.03020        -0.000282     -0.000118      0.000015
      4.39262     -2.17192      1.32954        -0.000141     -0.000105     -0.000007
      5.05942     -2.15079      3.52048         0.000282      0.000118     -0.000015
      7.26625     -0.75799      5.38403         0.000099      0.000153     -0.000021
      7.98379     -0.74610      0.32674        -0.000060     -0.000057      0.000068
      5.27490     -0.02703      1.11436         0.000221      0.000278     -0.000294
      3.41643      0.15528      8.43632        -0.000221     -0.000278      0.000294
      7.21683      1.02764      5.00589         0.000010     -0.000194      0.000309
      6.24323      1.39890      1.88136        -0.000452     -0.000293      0.000094
      0.70753      0.87435      9.22395         0.000060      0.000057     -0.000068
      7.17486      0.40683      7.08691         0.000195      0.000211      0.000138
      4.48193      0.16176      5.79131         0.000515     -0.000529     -0.000627
      5.42078     -1.29972      6.50743         0.000227     -0.000164      0.000082
      8.07167      1.05334      0.72618        -0.000139     -0.000030     -0.000031
      3.51539     -0.00664      1.66738         0.000000      0.000024     -0.000021
      0.73589     -0.32871      0.56702         0.000070      0.000027     -0.000200
      3.53950     -1.66771      5.62355        -0.000169      0.000368      0.000239
      5.17594      0.13489      7.88330        -0.000000     -0.000024      0.000021
      4.39978      1.78519      0.92858        -0.000837     -0.000215      0.000183
      2.44810     -1.27065      7.66933         0.000452      0.000293     -0.000094
      0.61966     -0.92509      8.82451         0.000139      0.000030      0.000031
      4.29155     -1.65694      8.62210         0.000837      0.000215     -0.000183
      2.92307     -1.86311      3.07057        -0.001116     -0.000763     -0.000234
      6.55231     -1.82655      1.80063         0.000055     -0.000168      0.000524
      2.13902      1.95480      7.75006        -0.000055      0.000168     -0.000524
      5.76825      1.99136      6.48012         0.001116      0.000763      0.000234
      4.74826      0.85110      2.44251         0.005754     -0.000495     -0.001197
      0.27271     -0.16966      3.60096         0.000092     -0.000388      0.002068
      8.41861      0.29791      5.94973        -0.000092      0.000388     -0.002068
     -0.53410      0.15301      8.31107        -0.001924      0.000900      0.001457
      9.22543     -0.02476      1.23961         0.001924     -0.000900     -0.001457
      3.94307     -0.72285      7.10818        -0.005754      0.000495      0.001197
 -----------------------------------------------------------------------------------
    total drift:                               -0.000000     -0.000000     -0.000000
```

Strain 4 reversed is ε₅ = −3%, ε₆ = −3%.

```
point 1
DAV:  27    -0.586391360237E+03    0.74178E-08   -0.19769E-06 22110   0.748E-03
   1 F= -.58639136E+03 E0= -.58639136E+03  d E =0.000000E+00
  in kB      -7.32637    -0.58667   -11.03103    28.93077     4.42047    33.76444
  largest force 538.0 meV/Å
point 2
DAV:  10    -0.586471269170E+03   -0.11976E-05   -0.13589E-05 44790   0.140E-02
   1 F= -.58647127E+03 E0= -.58647127E+03  d E =0.000000E+00
  in kB     -10.96019    -8.61833    -9.96928    10.09548     1.24059     9.25956
  largest force 305.6 meV/Å
point 3
DAV:  11    -0.586496686890E+03   -0.68474E-07   -0.55281E-07 22140   0.565E-03
   1 F= -.58649669E+03 E0= -.58649669E+03  d E =0.000000E+00
  in kB      -8.58148    -6.00429    -9.10930     7.69618     1.06168     4.30138
  largest force 175.7 meV/Å
point 4
DAV:  10    -0.586499431578E+03   -0.21300E-05   -0.93937E-06 42780   0.101E-02
   1 F= -.58649943E+03 E0= -.58649943E+03  d E =0.000000E+00
  in kB     -13.11767    -6.27491    -8.75188    13.17050     1.56787    11.54329
  largest force 160.5 meV/Å
point 5
DAV:  10    -0.586515596992E+03   -0.62466E-06   -0.25993E-06 23160   0.857E-03
   1 F= -.58651560E+03 E0= -.58651560E+03  d E =0.000000E+00
  in kB     -10.27237    -5.37679   -10.73848    14.16857     2.24346    15.07831
  largest force 105.1 meV/Å
point 6
DAV:   7    -0.586519487058E+03   -0.13109E-05   -0.22686E-05 51870   0.176E-02
   1 F= -.58651949E+03 E0= -.58651949E+03  d E =0.000000E+00
  in kB     -10.65782    -6.11391    -9.63836    11.96895     1.70306    10.68367
  largest force 34.3 meV/Å
point 7
DAV:   8    -0.586520089721E+03    0.19884E-06   -0.23055E-06 22545   0.839E-03
   1 F= -.58652009E+03 E0= -.58652009E+03  d E =0.000000E+00
  in kB     -10.49828    -5.88300    -9.73540    12.26670     1.94079    11.21644
  largest force 17.4 meV/Å
point 8
DAV:   7    -0.586520396937E+03   -0.18744E-05   -0.47209E-06 32295   0.714E-03
   1 F= -.58652040E+03 E0= -.58652040E+03  d E =0.000000E+00
  in kB     -10.72299    -5.98089    -9.96224    12.68366     1.84212    12.00777
  largest force 8.6 meV/Å
point 9
DAV:   6    -0.586520442572E+03   -0.17277E-06   -0.11766E-05 24150   0.113E-02
   1 F= -.58652044E+03 E0= -.58652044E+03  d E =0.000000E+00
  in kB     -10.67666    -5.99627    -9.89894    12.46729     1.87939    11.63984
  largest force 5.5 meV/Å
point 10
DAV:   5    -0.586520443044E+03   -0.58444E-07   -0.21714E-07 20145   0.351E-03
   1 F= -.58652044E+03 E0= -.58652044E+03  d E =0.000000E+00
  in kB     -10.68003    -5.99864    -9.89893    12.47596     1.87789    11.63846
  largest force 3.5 meV/Å
```

The last point's cell, positions and forces are:

```
  volume of cell :      359.47
      direct lattice vectors                 reciprocal lattice vectors
     5.206490100 -3.782878000 -0.076173600     0.095355897 -0.133500059  0.019481439
     5.095321600  3.628350400 -0.076173600     0.099405630  0.136421484  0.019542186
    -1.893160200  0.026277800  9.446533900     0.001570490  0.000023557  0.106173606

 POSITION                                       TOTAL-FORCE (eV/Angst)
 -----------------------------------------------------------------------------------
      7.70163      0.17339      8.71744         0.000158     -0.000134     -0.000135
      4.04031      2.14017      8.09953        -0.000424     -0.000128     -0.000014
      0.48204      0.23606      7.23132         0.000204      0.000336      0.000126
      1.33298      0.90183      4.18331        -0.000237      0.000395     -0.000100
      8.63474     -0.44407      3.99208         0.000255     -0.000086     -0.000227
      2.48365      0.01123      6.29273         0.000509      0.000141      0.000619
      5.01808      1.66246      3.78991        -0.000045      0.000342      0.000433
      3.18714      1.26462      2.86355         0.000607     -0.000745     -0.000039
      7.92662     -0.36431      2.06287        -0.000204     -0.000336     -0.000126
     -0.22609      0.31582      5.30211        -0.000255      0.000086      0.000227
      4.19803     -0.16393      3.60864        -0.000432      0.001349     -0.000159
      1.41300     -0.87867      4.53213        -0.000366     -0.000240     -0.000184
      5.92500     -0.13948      3.00146        -0.000509     -0.000141     -0.000619
      1.44107     -0.26016      2.53525         0.000044     -0.000280     -0.000293
      3.36263      2.15946      5.90766         0.000498     -0.000607     -0.000252
      4.36834     -2.26842      1.19465         0.000424      0.000128      0.000014
      5.04602     -2.28771      3.38652        -0.000498      0.000607      0.000252
      7.07567     -1.03007      5.11088         0.000237     -0.000395      0.000100
      7.97970     -1.02540      0.02009         0.000629     -0.000530     -0.000098
      5.18234     -0.16705      0.94395        -0.000271      0.000310     -0.000671
      3.22631      0.03880      8.35024         0.000271     -0.000310      0.000671
      6.99565      0.75042      4.76206         0.000366      0.000240      0.000184
      6.14757      1.29866      1.63861         0.000255     -0.000684      0.000368
      0.42896      0.89715      9.27410        -0.000629      0.000530      0.000098
      6.96758      0.13191      6.75894        -0.000044      0.000280      0.000293
      4.21062      0.03568      5.68554         0.000432     -0.001349      0.000159
      5.22151     -1.39287      6.43063        -0.000607      0.000745      0.000039
      8.03551      0.74633      0.34797         0.000064      0.000059      0.000213
      3.46990     -0.17116      1.52789        -0.000051      0.001236     -0.000261
      0.70702     -0.30164      0.57675        -0.000158      0.000134      0.000135
      3.39058     -1.79071      5.50427         0.000045     -0.000342     -0.000433
      4.93875      0.04291      7.76630         0.000051     -0.001236      0.000261
      4.27751      1.67184      0.78104         0.001275      0.000080      0.000380
      2.26108     -1.42691      7.65558        -0.000255      0.000684     -0.000368
      0.37314     -0.87458      8.94622        -0.000064     -0.000059     -0.000213
      4.13114     -1.80009      8.51315        -0.001275     -0.000080     -0.000380
      2.87567     -1.95420      2.98241         0.000372     -0.000220      0.000027
      6.52218     -1.99609      1.58325         0.000358     -0.001148     -0.001715
      1.88648      1.86784      7.71093        -0.000358      0.001148      0.001715
      5.53298      1.82595      6.31177        -0.000372      0.000220     -0.000027
      4.67824      0.72669      2.26965         0.000699      0.001834      0.002268
      0.17445     -0.15093      3.64201         0.001038     -0.001438      0.000567
      8.23420      0.02269      5.65218        -0.001038      0.001438     -0.000567
     -0.77515      0.16475      8.35350         0.001537     -0.003080     -0.000836
      9.18380     -0.29300      0.94068        -0.001537      0.003080      0.000836
      3.73041     -0.85494      7.02454        -0.000699     -0.001834     -0.002268
 -----------------------------------------------------------------------------------
    total drift:                                0.000000      0.000000     -0.000000
```

### From the stresses to their changes

With a finite basis, VASP's normal stresses carry an offset, which its energies don't, and which falls as one over the volume. It can be read from any strain that changes the volume, provided that both its cells settled and stayed in the same state. Between the two signs, Simpson's rule gives the work per volume as (σ₊ + 4σ₀ + σ₋)·ε/3, and the excess of that over the rise in energy per volume, divided by the change in relative volume, is the offset.

| strain | work (MPa) | rise in energy (MPa) | change in relative volume | offset (GPa) |
| --- | --- | --- | --- | --- |
| 1 | 19.23 | -3.75 | 0.040 | 0.574 |
| 2 | 19.58 | -3.52 | 0.040 | 0.577 |
| 3 | 20.09 | -3.89 | 0.040 | 0.600 |

Their median, 0.577 GPa, times the unstrained volume over the cell's own, is taken off every normal stress from here on. The values span 0.025 GPa. That leaves the unstrained cell with a stress of -0.025 -0.025 -0.018 0.000 0.014 0.000 GPa.

Strain 1. Less the offset, the relaxed stress is 2.726 0.981 1.030 0.000 -0.391 0.000 GPa, and the opposite strain's -3.206 -1.164 -1.233 0.000 0.481 0.000. Half their difference is 2.966 1.072 1.132 0.000 -0.436 0.000 GPa. From the first points, with the atoms clamped, it is 5.760 1.413 2.075 0.000 -0.314 0.000 GPa. The atoms relaxed away from where the strain put them. Taking half the difference between the two signs, the root mean square and the largest shift of each element are, in mÅ: H 29.0 and 39.0; Ho 15.9 and 15.9; Re 12.4 and 15.1.

Strain 2. Less the offset, the relaxed stress is 0.989 3.153 0.797 0.000 -0.062 0.000 GPa, and the opposite strain's -1.148 -3.582 -0.956 0.000 0.094 0.000. Half their difference is 1.069 3.368 0.877 0.000 -0.078 0.000 GPa. From the first points, with the atoms clamped, it is 1.401 5.688 1.582 0.000 0.224 0.000 GPa. The atoms relaxed away from where the strain put them. Taking half the difference between the two signs, the root mean square and the largest shift of each element are, in mÅ: H 21.2 and 39.0; Ho 12.1 and 12.1; Re 7.5 and 9.0.

Strain 3. Less the offset, the relaxed stress is 1.018 0.757 1.999 0.814 -0.334 0.168 GPa, and the opposite strain's -1.245 -1.000 -2.324 -0.852 0.375 -0.197. Half their difference is 1.131 0.879 2.161 0.833 -0.354 0.183 GPa. From the first points, with the atoms clamped, it is 2.075 1.597 4.485 2.510 -0.492 0.367 GPa. The atoms relaxed away from where the strain put them. Taking half the difference between the two signs, the root mean square and the largest shift of each element are, in mÅ: H 41.5 and 77.8; Ho 47.3 and 55.8; Re 23.6 and 35.7.

Strain 4. Less the offset, the relaxed stress is -0.829 -0.196 -0.637 0.187 1.152 1.194 GPa, and the opposite strain's 0.490 0.022 0.412 -0.188 -1.164 -1.248. Half their difference is -0.660 -0.109 -0.525 0.187 1.158 1.221 GPa. From the first points, with the atoms clamped, it is -0.460 0.346 -0.723 0.371 3.387 2.826 GPa. The atoms relaxed away from where the strain put them. Taking half the difference between the two signs, the root mean square and the largest shift of each element are, in mÅ: H 43.8 and 75.9; Ho 18.5 and 25.1; Re 21.6 and 27.2.

### Checks

The energies give a second estimate of each strain's stiffness, ε·Cε/|ε|², which owes nothing to the stresses. It can be much noisier, since the number of plane waves changes in steps with the cell, and so is only a check against gross errors. The sag is the work done on a cell, by the trapezoid rule, less its rise in energy, as a mean over the two signs. It is near zero if the response is linear, and large if the atoms or electrons fell into another state.

| strain | stiffness from the stresses (GPa) | from the energies (GPa) | mean sag (meV/atom) | largest shift of an atom (mÅ) | largest stress that the fit misses (GPa) |
| --- | --- | --- | --- | --- | --- |
| 1 | 148.3 | 148.1 | 0.002 | 41.2 | 0.003 |
| 2 | 168.4 | 168.6 | -0.002 | 40.0 | 0.004 |
| 3 | 52.5 | 52.5 | -0.001 | 78.2 | 0.003 |
| 4 | 39.6 | 40.0 | -0.015 | 76.5 | 0.003 |

To test the k-mesh, strain 1's relaxed cells were calculated again on a 10×10×6 mesh, without relaxing further. Less the offset, the stress came out, in GPa, as:

```
strain 1          2.7332 1.0128 1.0181 0.0000 -0.4069 0.0000
strain 1 reversed -3.1933 -1.1593 -1.2817 0.0000 0.4718 0.0000
```

Divided by the strain's smallest component, 2%, the change in half their difference moves a constant by at most 0.90 GPa.

To test the k-mesh, strain 3's relaxed cells were calculated again on a 10×10×6 mesh, without relaxing further. Less the offset, the stress came out, in GPa, as:

```
strain 3          1.0192 0.7649 1.9532 0.7805 -0.3413 0.1800
strain 3 reversed -1.2551 -1.0039 -2.3662 -0.8535 0.3557 -0.2040
```

Divided by the strain's smallest component, 2%, the change in half their difference moves a constant by at most 0.80 GPa.

To test the strain's size, strain 4 was repeated at half of it.

For ε₅ = 1.5%, ε₆ = 1.5%, the points were:

```
point 1
DAV:  20    -0.586548540304E+03    0.69935E-06   -0.11961E-05 32145   0.969E-03
   1 F= -.58654854E+03 E0= -.58654854E+03  d E =0.000000E+00
  in kB      -2.51123    -6.85272    -1.50012   -13.99648    -1.61726   -17.07718
  largest force 240.2 meV/Å
point 2
DAV:  10    -0.586579332306E+03   -0.11623E-05   -0.27792E-06 22335   0.786E-03
   1 F= -.58657933E+03 E0= -.58657933E+03  d E =0.000000E+00
  in kB      -1.36237    -4.95354    -2.34112    -6.17291    -0.48255    -5.17975
  largest force 35.0 meV/Å
point 3
DAV:   8    -0.586578780367E+03    0.13377E-05   -0.24759E-06 23475   0.802E-03
   1 F= -.58657878E+03 E0= -.58657878E+03  d E =0.000000E+00
  in kB      -2.16746    -4.25242    -2.81498    -5.71967    -0.84010    -5.76398
  largest force 51.1 meV/Å
point 4
DAV:   7    -0.586580475251E+03   -0.10964E-05   -0.67467E-06 35190   0.102E-02
   1 F= -.58658048E+03 E0= -.58658048E+03  d E =0.000000E+00
  in kB      -1.88258    -4.69975    -2.70176    -6.13870    -0.90046    -6.06343
  largest force 22.0 meV/Å
point 5
DAV:   7    -0.586580549638E+03   -0.14997E-06   -0.10063E-06 22140   0.457E-03
   1 F= -.58658055E+03 E0= -.58658055E+03  d E =0.000000E+00
  in kB      -1.90100    -4.81484    -2.69188    -6.10243    -1.02352    -5.99531
  largest force 11.0 meV/Å
point 6
DAV:   6    -0.586580672113E+03   -0.99363E-06   -0.14289E-05 34455   0.942E-03
   1 F= -.58658067E+03 E0= -.58658067E+03  d E =0.000000E+00
  in kB      -1.85212    -4.76809    -2.68969    -6.08880    -0.91660    -5.87592
  largest force 3.8 meV/Å
point 7
DAV:   5    -0.586580671981E+03    0.10708E-05   -0.10863E-05 22110   0.936E-03
   1 F= -.58658067E+03 E0= -.58658067E+03  d E =0.000000E+00
  in kB      -1.84442    -4.77869    -2.68323    -6.08730    -0.92733    -5.89746
  largest force 3.5 meV/Å
point 8
DAV:   5    -0.586580674575E+03    0.74147E-06   -0.65654E-06 22140   0.772E-03
   1 F= -.58658067E+03 E0= -.58658067E+03  d E =0.000000E+00
  in kB      -1.85732    -4.78874    -2.67793    -6.10252    -0.92752    -5.91820
  largest force 2.8 meV/Å
point 9
DAV:   5    -0.586580674660E+03    0.68212E-08   -0.15209E-07 18825   0.212E-03
   1 F= -.58658067E+03 E0= -.58658067E+03  d E =0.000000E+00
  in kB      -1.85239    -4.78314    -2.68645    -6.09289    -0.93277    -5.91310
  largest force 3.1 meV/Å
```

For ε₅ = −1.5%, ε₆ = −1.5%, the points were:

```
point 1
DAV:  19    -0.586549176559E+03   -0.22294E-06   -0.54336E-07 22140   0.493E-03
   1 F= -.58654918E+03 E0= -.58654918E+03  d E =0.000000E+00
  in kB      -7.16755    -3.47770    -8.81000    14.33791     1.98372    16.80123
  largest force 258.5 meV/Å
point 2
DAV:  10    -0.586580296134E+03    0.19182E-05   -0.46968E-06 26295   0.950E-03
   1 F= -.58658030E+03 E0= -.58658030E+03  d E =0.000000E+00
  in kB      -8.17476    -5.65827    -8.02274     6.35036     0.71691     5.20606
  largest force 26.3 meV/Å
point 3
DAV:   7    -0.586580780606E+03   -0.45332E-06   -0.60847E-06 32175   0.990E-03
   1 F= -.58658078E+03 E0= -.58658078E+03  d E =0.000000E+00
  in kB      -8.31260    -6.04261    -8.08738     6.11392     0.76017     5.67611
  largest force 15.1 meV/Å
point 4
DAV:   8    -0.586581036966E+03   -0.28776E-06   -0.12750E-06 22140   0.581E-03
   1 F= -.58658104E+03 E0= -.58658104E+03  d E =0.000000E+00
  in kB      -8.42805    -5.97103    -7.77495     6.23658     1.01479     5.91341
  largest force 10.2 meV/Å
point 5
DAV:   7    -0.586581157089E+03   -0.61959E-06   -0.14789E-06 22140   0.592E-03
   1 F= -.58658116E+03 E0= -.58658116E+03  d E =0.000000E+00
  in kB      -8.45165    -5.93265    -8.06970     6.24040     0.91796     5.76617
  largest force 7.4 meV/Å
point 6
DAV:   6    -0.586581185997E+03   -0.70267E-06   -0.64912E-06 22410   0.806E-03
   1 F= -.58658119E+03 E0= -.58658119E+03  d E =0.000000E+00
  in kB      -8.40194    -5.95975    -7.96150     6.23490     0.91459     5.76179
  largest force 2.9 meV/Å
point 7
DAV:   5    -0.586581186261E+03   -0.40673E-07   -0.16620E-07 20715   0.273E-03
   1 F= -.58658119E+03 E0= -.58658119E+03  d E =0.000000E+00
  in kB      -8.40504    -5.95871    -7.96231     6.23716     0.91411     5.76146
  largest force 4.3 meV/Å
```

Less the offset, the relaxed stress is -0.392 -0.099 -0.309 0.093 0.591 0.609 GPa, and the opposite strain's 0.263 0.018 0.219 -0.091 -0.576 -0.624. Half their difference is -0.328 -0.059 -0.264 0.092 0.584 0.617 GPa. Doubled, that is -0.655 -0.118 -0.528 0.185 1.167 1.233 GPa, against the whole strain's -0.660 -0.109 -0.525 0.187 1.158 1.221. The difference has a part of 0.0024 GPa that is common to the three normal stresses, and at most 0.0121 GPa besides. The first is read as noise in the pressure, which any strain would have, and over a normal strain of 2% it is 0.12 GPa in a constant. The second holds noise as well as any curvature, and over the whole strain's smallest component, 3%, it is 0.40 GPa.

### The tensor

A least-squares fit of a tensor with the crystal's symmetry to all these stresses has 7 to spare. It leaves at most 0.19 GPa unexplained in a constant, and a standard deviation of 0.14 GPa. With the atoms relaxed it is, in GPa:

```
   148.3     53.5     56.6      0.0    -21.9      0.0
    53.5    168.4     43.9      0.0     -3.7      0.0
    56.6     43.9    108.1      0.0    -17.6      0.0
     0.0      0.0      0.0     27.8      0.0      6.2
   -21.9     -3.7    -17.6      0.0     38.6      0.0
     0.0      0.0      0.0      6.2      0.0     40.7
```

With the atoms clamped it is:

```
   288.0     70.3    103.8      0.0    -15.4      0.0
    70.3    284.4     79.5      0.0     11.4      0.0
   103.8     79.5    224.2      0.0    -24.3      0.0
     0.0      0.0      0.0     83.7      0.0     12.3
   -15.4     11.4    -24.3      0.0    112.9      0.0
     0.0      0.0      0.0     12.3      0.0     94.2
```

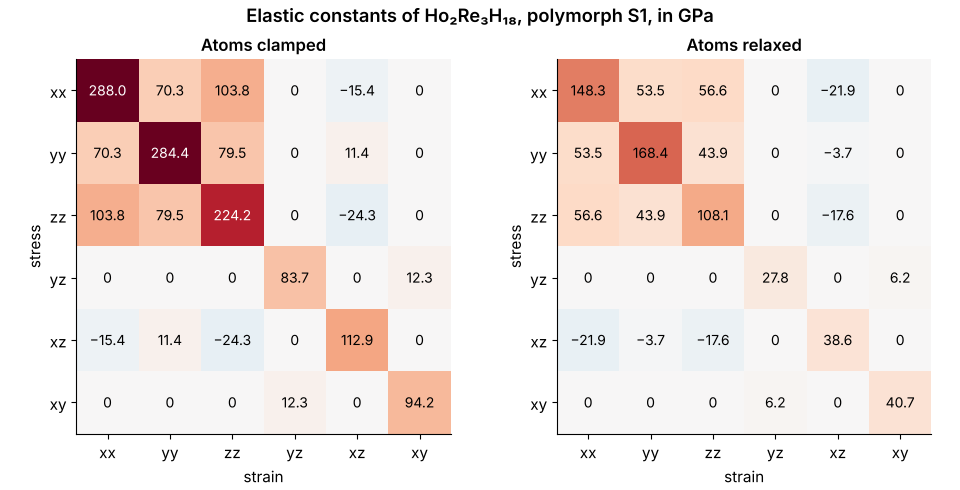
The elastic constants of polymorph S1 in GPa, with the atoms carried along by the strain (left) and after they relax (right). The atoms' own relaxation lowers the six diagonal constants by 41 to 67%.

The error bar of a constant is taken as the root of the summed squares of the fit's scatter, the change with the mesh and the change with the size of the strain, which is √(0.14² + 0.90² + 0.40²) = 1.00 GPa. A constant with an index of 1, 2 or 3 also has the noise in the pressure, which makes √(1.00² + 0.12²) = 1.00 GPa. It covers those alone, as far as the runs here test them. It leaves out the cutoff, the Fourier grids, the limit on forces, the stress left in the unstrained cell, the functional's error and the effect of temperature.

A crystal is mechanically stable if every strain costs energy, which needs all six eigenvalues to be positive in Kelvin's form, where each shear's row and column is multiplied by √2. They are 50.6, 59.8, 69.2, 86.3, 118.5 and 254.5 GPa. It is mechanically stable, since the tensor's least eigenvalue is 50.6 GPa, for a strain in the proportions ε₄ = 1, ε₆ = −0.4. This tests uniform strains only. The atoms relax within each strained cell's own size and symmetry, so an unstable vibration need not show.

In this unpolarised calculation the cell at rest is gapless, but its bands meet the Fermi level only between this mesh's points, so any part that a Fermi surface plays is missed. A distortion or another functional may open a gap.

### A polycrystal's moduli

The compliance is the tensor's inverse. In 1/TPa it is:

```
    9.31    -1.97    -3.50     0.00     3.51     0.00
   -1.97     7.07    -2.06     0.00    -1.38     0.00
   -3.50    -2.06    12.49     0.00     3.49     0.00
    0.00     0.00     0.00    37.27     0.00    -5.65
    3.51    -1.38     3.49     0.00    29.36     0.00
    0.00     0.00     0.00    -5.65     0.00    25.43
```

Voigt's bound gives every grain the same strain. With A = C₁₁ + C₂₂ + C₃₃ = 424.8, B = C₁₂ + C₁₃ + C₂₃ = 154.0 and D = C₄₄ + C₅₅ + C₆₆ = 107.1 GPa, the bulk modulus is (A + 2B)/9 = 81.4 GPa and the shear modulus (A − B + 3D)/15 = 39.5 GPa. Reuss's bound gives every grain the same stress. The same sums of the compliance are A′ = 28.87, B′ = -7.54 and D′ = 92.06 per TPa, so the bulk modulus is 1/(A′ + 2B′) = 72.5 GPa and the shear modulus 15/(4A′ − 4B′ + 3D′) = 35.6 GPa.

Hill's means of the two bounds are K = 76.9 GPa and G = 37.5 GPa. Young's modulus is then 9KG/(3K + G) = 96.8 GPa, and Poisson's ratio (3K − 2G)/(6K + 2G) = 0.290. The universal index of anisotropy comes from the ratios of the bounds, as 5 × 39.463/35.560 + 81.415/72.467 − 6 = 0.67, where an isotropic solid has 0.

Pugh's ratio K/G is 2.05. The larger it is, the more easily the crystal shears for its resistance to compression.

### How it depends on direction

Written with four indices, C_ijkl is the entry of Voigt's matrix, and S_ijkl is that of the compliance above, halved for each of its two pairs of indices that is a shear. Along a unit vector n, Young's modulus is 1/(S_ijkl n_i n_j n_k n_l), and the linear compressibility, by which a pressure shortens that direction, is S_ijkk n_i n_j. The shear modulus and Poisson's ratio also depend on a second direction at right angles, so the table has their ranges. The squares of the three sound speeds are the eigenvalues of C_ijkl n_j n_l over the density. The directions are those of the conventional cell.

| direction | Young's modulus (GPa) | linear compressibility (1/TPa) | shear modulus (GPa) | Poisson's ratio | sound speeds (km/s) |
| --- | --- | --- | --- | --- | --- |
| [1 0 0] | 107.4 | 3.84 | 34.1 to 39.3 | 0.21 to 0.38 | 2.03, 2.20, 4.27 |
| [0 1 0] | 141.4 | 3.04 | 25.3 to 43.2 | 0.19 to 0.38 | 1.74, 2.27, 4.48 |
| [0 0 1] | 89.7 | 5.81 | 25.7 to 34.2 | 0.16 to 0.32 | 1.76, 2.03, 3.91 |
| [1 1 0] | 103.2 | 3.57 | 29.6 to 52.5 | 0.15 to 0.48 | 1.92, 2.55, 4.17 |
| [1 0 1] | 68.1 | 8.33 | 34.7 to 38.0 | 0.18 to 0.25 | 2.04, 2.18, 3.29 |
| [1 0 −1] | 138.0 | 2.28 | 28.3 to 34.7 | 0.18 to 0.50 | 1.89, 2.03, 4.58 |
| [0 1 1] | 73.4 | 4.77 | 33.4 to 49.5 | 0.19 to 0.46 | 2.05, 2.50, 3.77 |
| [1 1 1] | 79.5 | 6.99 | 32.4 to 37.3 | 0.14 to 0.30 | 1.98, 2.14, 3.66 |
| [1 1 −1] | 99.5 | 2.42 | 34.4 to 42.4 | 0.26 to 0.50 | 2.04, 2.35, 4.35 |

Over all directions, given as Cartesian unit vectors, Young's modulus runs from 67.3 GPa along (0.55, 0.00, 0.83) to 141.4 GPa along (0.00, 1.00, 0.00), and the linear compressibility runs from 2.17 per TPa along (0.86, 0.00, -0.51) to 8.59 per TPa along (0.51, 0.00, 0.86). The shear modulus runs from 25.3 to 58.9 GPa, and Poisson's ratio from 0.11 to 0.56.

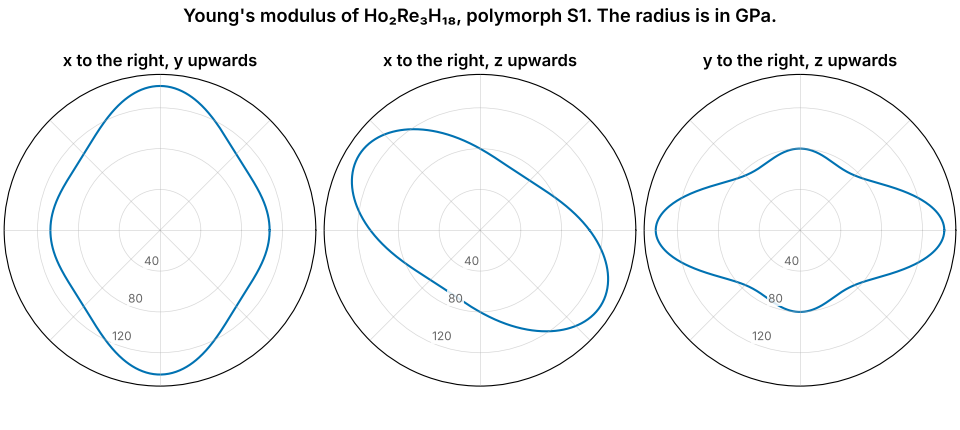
Young's modulus of polymorph S1 along each direction in the three Cartesian planes. An isotropic solid would give three equal circles. Over all directions, in these planes or not, it runs from 67.3 to 141.4 GPa.

### Sound and the Debye temperature

With the standard atomic masses, the cell's 1813.25 u in 359.63 Å³ make a density ρ of 8.372 g/cm³. In a polycrystal the longitudinal speed is √((K + 4G/3)/ρ) = 3.894 km/s and the transverse √(G/ρ) = 2.117 km/s. With these as v_l and v_t, Debye's mean speed is v = [(2/v_t³ + 1/v_l³)/3]^(−1/3) = 2.361 km/s. Averaging the single crystal's own 1/v³ over directions gives 2.332 km/s instead. With 46 atoms in the cell, Debye's wave number is k_D = (6π² N/V)^(1/3) = 1.9639 per Å, and the Debye temperature is ħ k_D v/k_B = 354 K. It governs the lattice's heat capacity at low temperatures, and ignores the optical branches.

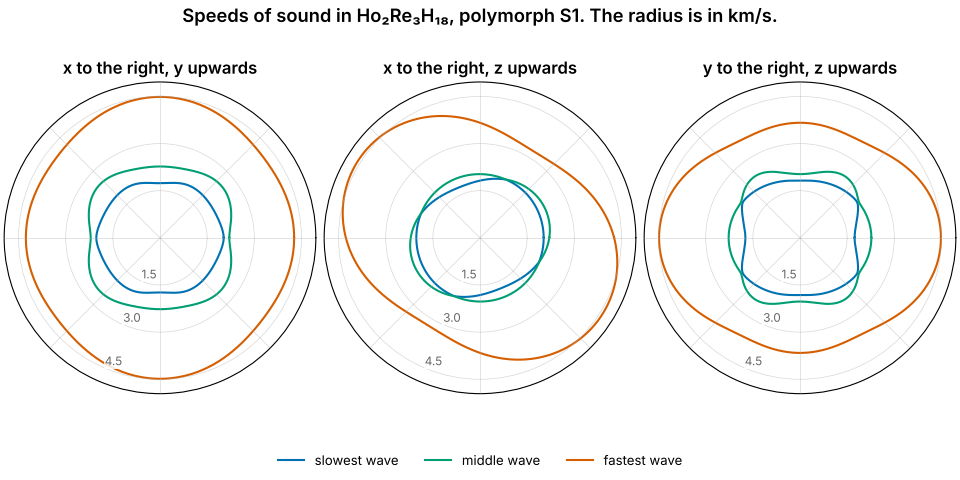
The phase speeds of the three sound waves of polymorph S1 along each direction in the three Cartesian planes. In these planes the slowest falls to 1.74 km/s, and the fastest reaches 4.59 km/s.

For error bars, the working above was repeated on 1,000 tensors. In each, every independent constant was shifted by a Gaussian draw with a standard deviation of 1.00 GPa. The noise in the pressure, 0.12 GPa, was drawn once for all the constants whose indices are both at most 3, and separately for each that has one such index. Half the range that holds the middle 68% of the results gives K = 76.9 ± 0.5 GPa, G = 37.5 ± 0.4 GPa, a Young's modulus of 96.8 ± 1.0 GPa, a Poisson's ratio of 0.290 ± 0.002, a longitudinal speed of 3.89 ± 0.01 km/s, a transverse speed of 2.12 ± 0.01 km/s and a Debye temperature of 354 ± 2 K. These leave out the uncertainty of Hill's mean itself, which the bounds put within ±4.5 GPa for K and ±2.0 GPa for G.

### Films

A film that is held to a substrate has an equal strain e in its plane and no stress on its faces. Its energy per volume is M e², where M is the plane's biaxial modulus, and its strain along the normal is proportional to e. The tensor gives these for the low-index planes:

| plane | biaxial modulus (GPa) | normal strain over e | energy at a misfit of 2% (meV/atom) |
| --- | --- | --- | --- |
| (1 0 0) | 144.6 | -0.80 | 2.8 |
| (0 1 0) | 156.6 | -0.58 | 3.1 |
| (0 0 1) | 164.0 | -0.89 | 3.2 |
| (1 1 0) | 137.1 | -0.71 | 2.7 |
| (1 0 1) | 171.8 | -1.09 | 3.4 |
| (1 0 −1) | 140.8 | -0.61 | 2.7 |
| (0 1 1) | 123.7 | -0.94 | 2.4 |
| (1 1 1) | 163.2 | -0.84 | 3.2 |
| (1 1 −1) | 101.8 | -0.95 | 2.0 |

### How far to trust it

These are the constants of a perfect crystal at 0 K without vibrations. Warming usually softens a crystal, and pores soften a polycrystal much more. No error bar here covers the functional's own error.

## Compression and biaxial strain of Ho2Re3H18, polymorph S1

The elastic constants hold for small strains. These calculations go further, to see how the crystal stiffens under pressure, which of its bonds give way, and what it would cost to hold it to a substrate.

### The set-up

The settings and the unstrained structure are those of the elastic constants: VASP with plane waves up to 600 eV and r²SCAN+rVV10, in a cell of 46 atoms with a 7×7×5 k-mesh. In this calculation the cell at rest has no gap, so every cell's levels are filled by linear tetrahedra, whether or not its distortion opens one. There is no spin polarisation or spin–orbit coupling. The 4f electrons of Ho are frozen in the core, as in the trivalent ion, so any moment of theirs, its coupling to strain and any change of valence are left out. Normal stresses first have the finite basis's offset taken off, which the strained cells put at 0.577 GPa, with tension positive, times the unstrained volume over the cell's own. The unstrained cell keeps a stress of -0.025 -0.025 -0.018 0.000 0.014 0.000 GPa, with tension positive and in the order xx, yy, zz, yz, xz, xy. All pressures, stresses and energies here are counted from the unstrained cell's. A relaxation starts from a guess in the open learned potential PET-OMat, as far as that stays near the start, and DFT takes it to forces under 10 meV/Å, or 20 after eight points. One that doesn't get there may end by repeating its best geometry. For each point the listings have VASP's last cycle, its energy in eV and its stress, and then the largest force. The stress is in kbar, in the order xx, yy, zz, xy, yz, zx, and is positive in compression, so a tenth of the mean of the first three is a pressure in GPa. The unstrained cell's last point was:

```
DAV:   5    -0.586601230627E+03   -0.16724E-07   -0.13310E-07 10116   0.281E-03
   1 F= -.58660123E+03 E0= -.58660123E+03  d E =0.000000E+00
  in kB      -5.52167    -5.52516    -5.59737    -0.00000     0.00000    -0.14115
```

### Under pressure

At each pressure the cell and the atoms relax to the least enthalpy, E + PV. The cell keeps its atoms and whatever symmetry it has, so a transition that needs a larger or less symmetric one would not show. Space groups are those found within 0.01 Å.

At a target of 4.00 GPa the points were:

```
point 1
DAV:  24    -0.586349840448E+03    0.32629E-06   -0.13223E-06 11340   0.835E-03
   1 F= -.58634984E+03 E0= -.58634984E+03  d E =0.000000E+00
  in kB      34.71853    35.34346    33.93067     0.00000     0.00000     1.74579
  largest force 86.1 meV/Å
point 2
DAV:   9    -0.586391824752E+03   -0.67242E-06   -0.15725E-06 13959   0.903E-03
   1 F= -.58639182E+03 E0= -.58639182E+03  d E =0.000000E+00
  in kB      35.81620    32.33233    35.27006     0.00000     0.00000    -2.06665
  largest force 127.2 meV/Å
point 3
DAV:   9    -0.586393560691E+03   -0.57236E-06   -0.92354E-07 12447   0.739E-03
   1 F= -.58639356E+03 E0= -.58639356E+03  d E =0.000000E+00
  in kB      33.74130    34.38034    33.18885     0.00000     0.00000     0.59864
  largest force 67.5 meV/Å
point 4
DAV:   9    -0.586397739824E+03   -0.65265E-07   -0.13797E-06 12303   0.103E-02
   1 F= -.58639774E+03 E0= -.58639774E+03  d E =0.000000E+00
  in kB      34.54361    33.79024    34.85898     0.00000     0.00000    -1.71041
  largest force 71.3 meV/Å
point 5
DAV:   9    -0.586389564458E+03    0.14518E-05   -0.16318E-06 12177   0.105E-02
   1 F= -.58638956E+03 E0= -.58638956E+03  d E =0.000000E+00
  in kB      34.29489    34.26448    34.25997     0.00000     0.00000    -0.18878
  largest force 8.5 meV/Å
```

The last point's cell, positions and forces are:

```
  volume of cell :      342.20
      direct lattice vectors                 reciprocal lattice vectors
     5.079985839 -3.663727915 -0.047114082     0.098605821 -0.136473016  0.019445860
     5.079985839  3.663727915 -0.047114082     0.098605821  0.136473016  0.019445860
    -1.816259156  0.000000000  9.209863723     0.001008858  0.000000000  0.108778195

 POSITION                                       TOTAL-FORCE (eV/Angst)
 -----------------------------------------------------------------------------------
      7.63530      0.31331      8.51696         0.000390      0.000061     -0.000266
      4.05707      2.14111      7.95620        -0.001014      0.000103     -0.000456
      0.54465      0.21052      7.04070        -0.000618      0.001822     -0.001651
      1.34525      0.93232      4.11914        -0.001118     -0.000434     -0.000522
      8.54343     -0.31331      3.91203         0.000390     -0.000061     -0.000266
      2.48999      0.06047      6.12667         0.000004     -0.000498      0.001354
      5.02133      1.73422      3.75479        -0.003507      0.001419      0.000215
      3.15787      1.36260      2.89023        -0.000643     -0.000523     -0.000474
      7.79906     -0.21052      2.07494         0.000618     -0.001822      0.001651
     -0.19971      0.31331      5.20361        -0.000390      0.000061      0.000266
      4.14898     -0.06989      3.59102         0.001110      0.000758     -0.001074
      1.43425     -0.83207      4.45531        -0.001257      0.000215     -0.002848
      5.85372     -0.06047      2.98896        -0.000004      0.000498     -0.001354
      1.45278     -0.21052      2.43577        -0.000618     -0.001822     -0.001651
      3.37851      2.14111      5.76436         0.001014      0.000103      0.000456
      4.28664     -2.14111      1.15943         0.001014     -0.000103      0.000456
      4.96520     -2.14111      3.35127        -0.001014     -0.000103     -0.000456
      6.99846     -0.93232      4.99650         0.001118      0.000434      0.000522
      7.81759     -0.83207      0.05539         0.001257      0.000215      0.002848
      5.10286     -0.06989      0.91968        -0.001110      0.000758      0.001074
      3.24085      0.06989      8.19596         0.001110     -0.000758     -0.001074
      6.90946      0.83207      4.66032         0.001257     -0.000215      0.002848
      6.09398      1.36260      1.62048         0.000643     -0.000523      0.000474
      0.52612      0.83207      9.06024        -0.001257     -0.000215     -0.002848
      6.89093      0.21052      6.67987         0.000618      0.001822      0.001651
      4.19473      0.06989      5.52461        -0.001110     -0.000758      0.001074
      5.18585     -1.36260      6.22541         0.000643      0.000523      0.000474
      7.90659      0.93232      0.39156         0.001118     -0.000434      0.000522
      3.39812     -0.06047      1.52174         0.000004      0.000498      0.001354
      0.70842     -0.31331      0.59868        -0.000390     -0.000061      0.000266
      3.32239     -1.73422      5.36084         0.003507     -0.001419     -0.000215
      4.94559      0.06047      7.59390        -0.000004     -0.000498     -0.001354
      4.23052      1.73422      0.75591         0.003507      0.001419     -0.000215
      2.24974     -1.36260      7.49516        -0.000643      0.000523     -0.000474
      0.43712     -0.93232      8.72407        -0.001118      0.000434     -0.000522
      4.11320     -1.73422      8.35972        -0.003507     -0.001419      0.000215
      2.82442     -1.84492      2.92936        -0.000940     -0.002628      0.001686
      6.42742     -1.84492      1.58134         0.000940     -0.002628     -0.001686
      1.91629      1.84492      7.53430        -0.000940      0.002628      0.001686
      5.51929      1.84492      6.18627         0.000940      0.002628     -0.001686
      4.62592      0.81437      2.25535        -0.000000      0.004099      0.000000
      0.20078     -0.12503      3.55377         0.006993      0.004470      0.001930
      8.14294      0.12503      5.56186        -0.006993     -0.004470     -0.001930
     -0.70735      0.12503      8.15871         0.006993     -0.004470      0.001930
      9.05107     -0.12503      0.95693        -0.006993      0.004470     -0.001930
      3.71779     -0.81437      6.86028        -0.000000     -0.004099      0.000000
 -----------------------------------------------------------------------------------
    total drift:                               -0.000000     -0.000000      0.000000
```

At a target of 10.00 GPa the points were:

```
point 1
DAV:  13    -0.585331694076E+03   -0.65619E-06   -0.18757E-06 12204   0.125E-02
   1 F= -.58533169E+03 E0= -.58533169E+03  d E =0.000000E+00
  in kB      97.10467    95.96386    93.31258    -0.00000    -0.00000     3.86645
  largest force 231.9 meV/Å
point 2
DAV:   9    -0.585516957578E+03   -0.92450E-06   -0.31977E-06 14418   0.125E-02
   1 F= -.58551696E+03 E0= -.58551696E+03  d E =0.000000E+00
  in kB      93.90384    93.72390    92.66314    -0.00000     0.00000     2.20761
  largest force 63.1 meV/Å
point 3
DAV:   7    -0.585542652714E+03    0.22370E-05   -0.28269E-06 14031   0.109E-02
   1 F= -.58554265E+03 E0= -.58554265E+03  d E =0.000000E+00
  in kB      93.53788    93.62919    94.82963    -0.00000    -0.00000     0.08441
  largest force 61.5 meV/Å
point 4
DAV:   6    -0.585548834943E+03    0.61862E-06   -0.18190E-06 14193   0.104E-02
   1 F= -.58554883E+03 E0= -.58554883E+03  d E =0.000000E+00
  in kB      93.66872    93.98786    93.98695    -0.00000    -0.00000    -0.22773
  largest force 28.2 meV/Å
point 5
DAV:   5    -0.585547278453E+03   -0.15405E-05   -0.84297E-06 19242   0.129E-02
   1 F= -.58554728E+03 E0= -.58554728E+03  d E =0.000000E+00
  in kB      93.87829    94.07417    93.96763    -0.00000     0.00000    -0.10902
  largest force 7.4 meV/Å
```

The last point's cell, positions and forces are:

```
  volume of cell :      322.65
      direct lattice vectors                 reciprocal lattice vectors
     4.996421495 -3.611971150 -0.094147212     0.100467414 -0.138428570  0.021004821
     4.996421495  3.611971150 -0.094147212     0.100467414  0.138428570  0.021004821
    -1.876305317  0.000000000  8.974489151     0.002107914 -0.000000000  0.111867659

 POSITION                                       TOTAL-FORCE (eV/Angst)
 -----------------------------------------------------------------------------------
      7.42253      0.31213      8.15854         0.000290     -0.000893      0.000588
      3.93334      2.04520      7.73645        -0.000167     -0.000341     -0.000929
      0.48557      0.14659      6.84965         0.000877     -0.000219      0.000014
      1.31880      0.96436      4.05671         0.001818      0.000962      0.000304
      8.36068     -0.31213      3.67129         0.000290      0.000893      0.000588
      2.35831      0.02912      5.93228        -0.000900     -0.001794     -0.000057
      4.94254      1.74314      3.63943        -0.003109      0.000325      0.000331
      3.07673      1.37758      2.82565         0.000059     -0.000653     -0.001018
      7.63096     -0.14659      1.93655        -0.000877      0.000219     -0.000014
     -0.24414      0.31213      5.11490        -0.000290     -0.000893     -0.000588
      4.09374     -0.03376      3.49560        -0.000877     -0.002550     -0.001101
      1.41543     -0.77900      4.36266         0.000172      0.000688     -0.001972
      5.75823     -0.02912      2.85392         0.000900      0.001794      0.000057
      1.42373     -0.14659      2.36240         0.000877      0.000219      0.000014
      3.24504      2.04520      5.53699         0.000167     -0.000341      0.000929
      4.18319     -2.04520      1.04975         0.000167      0.000341      0.000929
      4.87150     -2.04520      3.24920        -0.000167      0.000341     -0.000929
      6.79774     -0.96436      4.72948        -0.001818     -0.000962     -0.000304
      7.63926     -0.77900     -0.06371        -0.000172      0.000688      0.001972
      4.96095     -0.03376      0.80335         0.000877     -0.002550      0.001101
      3.15559      0.03376      7.98284        -0.000877      0.002550     -0.001101
      6.70110      0.77900      4.42353        -0.000172     -0.000688      0.001972
      5.97796      1.37758      1.47330        -0.000059     -0.000653      0.001018
      0.47728      0.77900      8.84991         0.000172     -0.000688     -0.001972
      6.69281      0.14659      6.42379        -0.000877     -0.000219     -0.000014
      4.02279      0.03376      5.29060         0.000877      0.002550      0.001101
      5.03981     -1.37758      5.96055        -0.000059      0.000653      0.001018
      7.73589      0.96436      0.24224        -0.001818      0.000962     -0.000304
      3.29646     -0.02912      1.44503        -0.000900      0.001794     -0.000057
      0.69401     -0.31213      0.62766        -0.000290      0.000893     -0.000588
      3.17400     -1.74314      5.14676         0.003109     -0.000325     -0.000331
      4.82008      0.02912      7.34116         0.000900     -0.001794      0.000057
      4.11215      1.74314      0.65952         0.003109      0.000325     -0.000331
      2.13858     -1.37758      7.31289         0.000059      0.000653     -0.001018
      0.38065     -0.96436      8.54396         0.001818     -0.000962      0.000304
      4.00439     -1.74314      8.12668        -0.003109     -0.000325      0.000331
      2.75026     -1.76730      2.82755        -0.002119      0.000397     -0.001170
      6.30443     -1.76730      1.47140         0.002119      0.000397      0.001170
      1.81211      1.76730      7.31480        -0.002119     -0.000397     -0.001170
      5.36628      1.76730      5.95864         0.002119     -0.000397      0.001170
      4.52735      0.84545      2.14948         0.000000     -0.006097      0.000000
      0.17831     -0.08377      3.47734        -0.005891     -0.003225      0.003095
      7.93823      0.08377      5.30885         0.005891      0.003225     -0.003095
     -0.75985      0.08377      7.96459        -0.005891      0.003225      0.003095
      8.87638     -0.08377      0.82161         0.005891     -0.003225     -0.003095
      3.58919     -0.84545      6.63672        -0.000000      0.006097      0.000000
 -----------------------------------------------------------------------------------
    total drift:                               -0.000000      0.000000      0.000000
```

At a target of 20.00 GPa the points were:

```
point 1
DAV:   9    -0.586601231653E+03    0.17497E-06   -0.16045E-06 13878   0.816E-03
   1 F= -.58660123E+03 E0= -.58660123E+03  d E =0.000000E+00
  in kB      -5.51673    -5.52787    -5.60591    -0.00000     0.00000    -0.13666
  largest force 8.8 meV/Å
point 2
DAV:  10    -0.586565969460E+03   -0.31827E-06   -0.28058E-06 15759   0.131E-02
   1 F= -.58656597E+03 E0= -.58656597E+03  d E =0.000000E+00
  in kB       8.84355     8.63021     8.53551     0.00000    -0.00000     0.56755
  largest force 33.5 meV/Å
point 3
DAV:  11    -0.586463446082E+03   -0.87246E-06   -0.14199E-06 12177   0.103E-02
   1 F= -.58646345E+03 E0= -.58646345E+03  d E =0.000000E+00
  in kB      25.34254    24.32527    25.81327     0.00000    -0.00000     1.38722
  largest force 34.5 meV/Å
point 4
DAV:  12    -0.586292976551E+03    0.16821E-05   -0.11340E-06 12069   0.932E-03
   1 F= -.58629298E+03 E0= -.58629298E+03  d E =0.000000E+00
  in kB      41.74190    40.74984    43.41584     0.00000    -0.00000     2.80140
  largest force 39.8 meV/Å
point 5
DAV:  11    -0.586021567655E+03    0.17619E-05   -0.20069E-06 12231   0.107E-02
   1 F= -.58602157E+03 E0= -.58602157E+03  d E =0.000000E+00
  in kB      62.79494    61.27211    65.45456     0.00000    -0.00000     2.92633
  largest force 33.3 meV/Å
point 6
DAV:  11    -0.585624528693E+03   -0.15207E-05   -0.15448E-06 12150   0.116E-02
   1 F= -.58562453E+03 E0= -.58562453E+03  d E =0.000000E+00
  in kB      87.28044    86.37209    90.45343     0.00000    -0.00000     4.05063
  largest force 38.5 meV/Å
point 7
DAV:  11    -0.585099860439E+03    0.20895E-05   -0.38488E-06 14364   0.123E-02
   1 F= -.58509986E+03 E0= -.58509986E+03  d E =0.000000E+00
  in kB     115.63699   114.69829   119.51103     0.00000    -0.00000     2.25141
  largest force 54.0 meV/Å
point 8
DAV:  12    -0.584347462519E+03   -0.21963E-06   -0.16454E-06 12096   0.111E-02
   1 F= -.58434746E+03 E0= -.58434746E+03  d E =0.000000E+00
  in kB     151.82989   151.09245   152.78625     0.00000    -0.00000     4.30785
  largest force 55.7 meV/Å
point 9
DAV:  11    -0.583507773198E+03   -0.12589E-05   -0.25384E-06 12177   0.135E-02
   1 F= -.58350777E+03 E0= -.58350777E+03  d E =0.000000E+00
  in kB     187.36820   189.10558   191.15955     0.00000    -0.00000    -3.72459
  largest force 85.4 meV/Å
point 10
DAV:  10    -0.583276442660E+03    0.47444E-06   -0.17703E-06 14796   0.920E-03
   1 F= -.58327644E+03 E0= -.58327644E+03  d E =0.000000E+00
  in kB     198.73970   196.34895   196.04309     0.00000    -0.00000     3.37627
  largest force 58.0 meV/Å
point 11
DAV:  10    -0.583387114962E+03    0.26483E-06   -0.21393E-06 11970   0.125E-02
   1 F= -.58338711E+03 E0= -.58338711E+03  d E =0.000000E+00
  in kB     193.58696   194.11092   193.54161     0.00000    -0.00000    -0.78324
  largest force 27.5 meV/Å
point 12
DAV:   6    -0.583391772829E+03    0.10199E-05   -0.64785E-07 12339   0.688E-03
   1 F= -.58339177E+03 E0= -.58339177E+03  d E =0.000000E+00
  in kB     193.09733   192.94765   193.39910     0.00000    -0.00000     0.42962
  largest force 22.2 meV/Å
point 13
DAV:   5    -0.583386969783E+03   -0.16263E-05   -0.93245E-06 19116   0.136E-02
   1 F= -.58338697E+03 E0= -.58338697E+03  d E =0.000000E+00
  in kB     193.55089   193.44656   193.42090     0.00000    -0.00000    -0.13373
  largest force 8.1 meV/Å
```

The last point's cell, positions and forces are:

```
  volume of cell :      299.19
      direct lattice vectors                 reciprocal lattice vectors
     4.889668153 -3.546090878 -0.147669341     0.102949003 -0.141000335  0.022932739
     4.889668153  3.546090878 -0.147669341     0.102949003  0.141000335  0.022932739
    -1.934905767 -0.000000000  8.686124297     0.003500390  0.000000000  0.115905885

 POSITION                                       TOTAL-FORCE (eV/Angst)
 -----------------------------------------------------------------------------------
      7.16738      0.30632      7.72729        -0.000618     -0.000226     -0.000058
      3.78693      1.92862      7.47208         0.000411      0.000353     -0.000052
      0.42350      0.06916      6.61960         0.000072     -0.000220      0.000312
      1.29776      0.98699      3.97760        -0.000249     -0.000259      0.000491
      8.13483     -0.30632      3.38423        -0.000618      0.000226     -0.000058
      2.20461     -0.00952      5.69898         0.000071      0.001371      0.000514
      4.84662      1.75083      3.49295         0.001488     -0.000156     -0.000187
      2.97891      1.38612      2.75256         0.000457      0.000211     -0.000404
      7.42093     -0.06916      1.77119        -0.000072      0.000220     -0.000312
     -0.29040      0.30632      5.00655         0.000618     -0.000226      0.000058
      4.03137      0.00407      3.38234        -0.000096      0.000334      0.000759
      1.38558     -0.73083      4.24545         0.001062      0.000158      0.000227
      5.63982      0.00952      2.69181        -0.000071     -0.001371     -0.000514
      1.39095     -0.06916      2.27654         0.000072      0.000220      0.000312
      3.09005      1.92862      5.26177        -0.000411      0.000353      0.000052
      4.05751     -1.92862      0.91871        -0.000411     -0.000353      0.000052
      4.75438     -1.92862      3.12902         0.000411     -0.000353     -0.000052
      6.54668     -0.98699      4.41318         0.000249      0.000259     -0.000491
      7.42630     -0.73083     -0.19773        -0.001062      0.000158     -0.000227
      4.78051      0.00407      0.66538         0.000096      0.000334     -0.000759
      3.06392     -0.00407      7.72540        -0.000096     -0.000334      0.000759
      6.45885      0.73083      4.14534        -0.001062     -0.000158     -0.000227
      5.83298      1.38612      1.29516        -0.000457      0.000211      0.000404
      0.41813      0.73083      8.58851         0.001062     -0.000158      0.000227
      6.45348      0.06916      6.11425        -0.000072     -0.000220     -0.000312
      3.81306     -0.00407      5.00844         0.000096     -0.000334     -0.000759
      4.86552     -1.38612      5.63822        -0.000457     -0.000211      0.000404
      7.51413      0.98699      0.07012         0.000249     -0.000259     -0.000491
      3.17207      0.00952      1.35592         0.000071     -0.001371      0.000514
      0.67705     -0.30632      0.66349         0.000618      0.000226      0.000058
      2.99781     -1.75083      4.89784        -0.001488      0.000156      0.000187
      4.67236     -0.00952      7.03487        -0.000071      0.001371     -0.000514
      3.96527      1.75083      0.55477        -0.001488     -0.000156      0.000187
      2.01145     -1.38612      7.09562         0.000457     -0.000211     -0.000404
      0.33030     -0.98699      8.32067        -0.000249      0.000259      0.000491
      3.87917     -1.75083      7.83601         0.001488      0.000156     -0.000187
      2.66199     -1.67331      2.69718        -0.001429      0.000483      0.001055
      6.14989     -1.67331      1.35055         0.001429      0.000483     -0.001055
      1.69454      1.67331      7.04024        -0.001429     -0.000483      0.001055
      5.18244      1.67331      5.69361         0.001429     -0.000483     -0.001055
      4.40594      0.87948      2.02386        -0.000000      0.008058     -0.000000
      0.15252     -0.03665      3.38375         0.001601      0.001630      0.002636
      7.69191      0.03665      5.00704        -0.001601     -0.001630     -0.002636
     -0.81494      0.03665      7.72681         0.001601     -0.001630      0.002636
      8.65937     -0.03665      0.66397        -0.001601      0.001630     -0.002636
      3.43849     -0.87948      6.36692        -0.000000     -0.008058      0.000000
 -----------------------------------------------------------------------------------
    total drift:                               -0.000000     -0.000000      0.000000
```

Together, the points are:

| pressure (GPa) | volume (Å³/atom) | energy (meV/atom) | a, b, c (Å) | space group | Ho–H (Å) | Re–H (Å) |
| --- | --- | --- | --- | --- | --- | --- |
| 0.000 | 7.818 | 0.00 | 10.3018, 7.4112, 9.5818 | C2/c | 2.3606 | 1.7374 |
| 4.012 | 7.439 | 4.60 | 10.1604, 7.3275, 9.3872 | C2/c | 2.3289 | 1.7294 |
| 10.018 | 7.014 | 22.91 | 9.9946, 7.2239, 9.1685 | C2/c | 2.2935 | 1.7190 |
| 20.019 | 6.504 | 69.88 | 9.7838, 7.0922, 8.8990 | C2/c | 2.2506 | 1.7043 |

By 20.02 GPa the crystal's lengths have changed by -5.95% on average, and its mean bond lengths by -4.66% for Ho–H and -1.90% for Re–H. The columns of bonds follow the same pairs of atoms at every pressure, those that at rest are within 1.2 times an atom's nearest distance and under 1 Å longer than the sum of the covalent radii, or else under 1.1 times that sum, counting only a cation's distances to anions.

The Birch–Murnaghan equation of third order is P = (3K/2)(x⁷ − x⁵)[1 + (3/4)(K′ − 4)(x² − 1)], with x = (V₀/V)^(1/3). With V₀ held at 7.818 Å³/atom, a fit to 4 points gives K = 72.8 ± 0.3 GPa and K′ = 4.35 ± 0.05, where the error bars are the standard errors of the fit. It returns the pressures 0.000 4.029 10.006 20.021 GPa, and misses none by more than 0.018. A single crystal under pressure has the same stress everywhere, so K should equal Reuss's bound from the elastic tensor, which is 72.5 GPa.

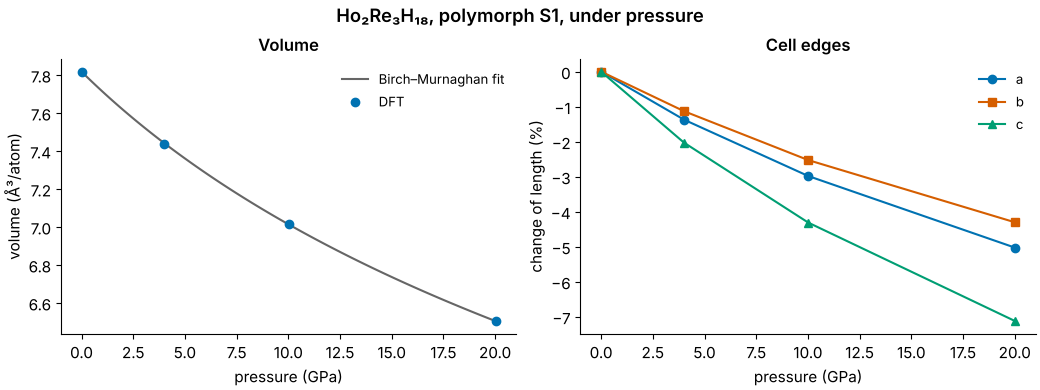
The volume of polymorph S1 against pressure (left), and the change in its cell's edges (right). That is the conventional C2/c cell of these runs, whose a, b and c at rest are 10.30, 7.41 and 9.58 Å. At 20.02 GPa the volume is 16.8% smaller than at rest.

### As a strained film

The (0 0 1) planes are the lattice's most widely spaced, with the normal (0.00, 0.00, 1.00), and are the one orientation tried for a film. That plane is stretched or squeezed equally in all directions, as a substrate would hold it, with a positive misfit for a stretch, while the atoms, the thickness and the tilt of the cell's third axis relax. The cell is bulk crystal, with no surface or interface.

At a misfit of -2.0% the points were:

```
point 1
DAV:   9    -0.586431421389E+03   -0.61107E-07   -0.15211E-06 13824   0.758E-03
   1 F= -.58643142E+03 E0= -.58643142E+03  d E =0.000000E+00
  in kB      22.24876    30.01221    -7.05427    -0.00000     0.00000     2.98524
  largest force 96.6 meV/Å
point 2
DAV:  11    -0.586445829710E+03    0.10614E-05   -0.94567E-07 12096   0.851E-03
   1 F= -.58644583E+03 E0= -.58644583E+03  d E =0.000000E+00
  in kB      25.93571    33.02599    -4.55886    -0.00000     0.00000     0.23461
  largest force 38.7 meV/Å
point 3
DAV:  10    -0.586447043051E+03   -0.24818E-06   -0.61298E-07 11718   0.588E-03
   1 F= -.58644704E+03 E0= -.58644704E+03  d E =0.000000E+00
  in kB      25.74211    33.01866    -5.06940    -0.00000     0.00000    -0.05291
  largest force 16.9 meV/Å
point 4
DAV:   8    -0.586447190404E+03   -0.23231E-06   -0.10116E-06 10737   0.886E-03
   1 F= -.58644719E+03 E0= -.58644719E+03  d E =0.000000E+00
  in kB      25.26176    32.85604    -5.71888    -0.00000     0.00000    -0.00866
  largest force 8.5 meV/Å
```

The last point's cell, positions and forces are:

```
  volume of cell :      351.71
      direct lattice vectors                 reciprocal lattice vectors
     5.047820227 -3.631501900 -0.014618156     0.099104855 -0.137684081  0.018024875
     5.047820227  3.631501900 -0.014618156     0.099104855  0.137684081  0.018024875
    -1.745705061  0.000000000  9.598282682     0.000301873 -0.000000000  0.104240208

 POSITION                                       TOTAL-FORCE (eV/Angst)
 -----------------------------------------------------------------------------------
      7.62445      0.32122      9.00646         0.001886      0.001042     -0.000051
      4.08129      2.13742      8.28940         0.000486      0.000127     -0.001433
      0.56607      0.25816      7.35185        -0.000838      0.000117      0.000373
      1.36688      0.90029      4.23200         0.000794      0.000630     -0.000342
      8.49730     -0.32122      4.20732         0.001886     -0.001042     -0.000051
      2.49683      0.09399      6.44847        -0.000539      0.000247     -0.000383
      5.00079      1.67138      3.90638        -0.000999     -0.001508     -0.001619
      3.15180      1.33917      3.01392         0.000038      0.000436      0.000099
      7.78387     -0.25816      2.21720         0.000838     -0.000117     -0.000373
     -0.14737      0.32122      5.36172        -0.001886      0.001042      0.000051
      4.12455     -0.09923      3.73288        -0.000022     -0.001381     -0.000113
      1.42687     -0.85838      4.61456        -0.000237      0.001982     -0.001047
      5.85310     -0.09399      3.12058         0.000539     -0.000247      0.000383
      1.43892     -0.25816      2.55271        -0.000838     -0.000117      0.000373
      3.39579      2.13742      6.07879        -0.000486      0.000127      0.001433
      4.26864     -2.13742      1.27965        -0.000486     -0.000127      0.001433
      4.95414     -2.13742      3.49026         0.000486     -0.000127     -0.001433
      6.98305     -0.90029      5.33704        -0.000794     -0.000630      0.000342
      7.79592     -0.85838      0.15535         0.000237      0.001982      0.001047
      5.09824     -0.09923      1.03703         0.000022     -0.001381      0.000113
      3.25170      0.09923      8.53202        -0.000022      0.001381     -0.000113
      6.92306      0.85838      4.95449         0.000237     -0.001982      0.001047
      6.07099      1.33917      1.75598        -0.000038      0.000436     -0.000099
      0.55402      0.85838      9.41370        -0.000237     -0.001982     -0.001047
      6.91102      0.25816      7.01634         0.000838      0.000117     -0.000373
      4.22538      0.09923      5.83617         0.000022      0.001381      0.000113
      5.19814     -1.33917      6.55512        -0.000038     -0.000436     -0.000099
      7.85591      0.90029      0.53790        -0.000794      0.000630      0.000342
      3.36969     -0.09399      1.64933        -0.000539     -0.000247     -0.000383
      0.72548     -0.32122      0.56258        -0.001886     -0.001042      0.000051
      3.34914     -1.67138      5.66267         0.000999      0.001508      0.001619
      4.98025      0.09399      7.91972         0.000539      0.000247      0.000383
      4.22199      1.67138      0.86353         0.000999     -0.001508      0.001619
      2.27895     -1.33917      7.81306         0.000038     -0.000436      0.000099
      0.49403     -0.90029      9.03115         0.000794     -0.000630     -0.000342
      4.12794     -1.67138      8.70552        -0.000999      0.001508     -0.001619
      2.81215     -1.88812      3.08988         0.001071      0.002598     -0.002880
      6.41064     -1.88812      1.68003        -0.001071      0.002598      0.002880
      1.93930      1.88812      7.88902         0.001071     -0.002598     -0.002880
      5.53779      1.88812      6.47917        -0.001071     -0.002598      0.002880
      4.61139      0.77306      2.38495        -0.000000      0.008525      0.000000
      0.20894     -0.15042      3.68855        -0.003264      0.000521      0.002790
      8.14100      0.15042      5.88049         0.003264     -0.000521     -0.002790
     -0.66392      0.15042      8.48770        -0.003264     -0.000521      0.002790
      9.01385     -0.15042      1.08135         0.003264      0.000521     -0.002790
      3.73854     -0.77306      7.18409        -0.000000     -0.008525     -0.000000
 -----------------------------------------------------------------------------------
    total drift:                                0.000000      0.000000     -0.000000
```

At a misfit of +2.0% the points were:

```
point 1
DAV:   9    -0.586454132967E+03   -0.16862E-07   -0.15229E-06 13797   0.746E-03
   1 F= -.58645413E+03 E0= -.58645413E+03  d E =0.000000E+00
  in kB     -32.23607   -38.22000    -5.07477    -0.00000    -0.00000    -1.83720
  largest force 87.7 meV/Å
point 2
DAV:  11    -0.586459588569E+03   -0.19052E-06   -0.14809E-06 12051   0.109E-02
   1 F= -.58645959E+03 E0= -.58645959E+03  d E =0.000000E+00
  in kB     -33.49386   -40.24562    -6.13208     0.00000    -0.00000    -0.19827
  largest force 22.5 meV/Å
point 3
DAV:   8    -0.586460270143E+03   -0.13530E-05   -0.13021E-06 12114   0.101E-02
   1 F= -.58646027E+03 E0= -.58646027E+03  d E =0.000000E+00
  in kB     -32.99412   -40.02120    -5.63221     0.00000    -0.00000     0.31142
  largest force 25.5 meV/Å
point 4
DAV:   8    -0.586460679168E+03   -0.10505E-05   -0.68812E-07 12096   0.736E-03
   1 F= -.58646068E+03 E0= -.58646068E+03  d E =0.000000E+00
  in kB     -32.81627   -39.67890    -5.47257     0.00000    -0.00000    -0.21302
  largest force 6.0 meV/Å
```

The last point's cell, positions and forces are:

```
  volume of cell :      367.70
      direct lattice vectors                 reciprocal lattice vectors
     5.253930545 -3.779726500  0.012501839     0.095123641 -0.132284704  0.018157030
     5.253930545  3.779726500  0.012501839     0.095123641  0.132284704  0.018157030
    -1.766338685  0.000000000  9.253747310    -0.000257025 -0.000000000  0.108015269

 POSITION                                       TOTAL-FORCE (eV/Angst)
 -----------------------------------------------------------------------------------
      8.02708      0.30455      8.69476        -0.000675     -0.000102     -0.001875
      4.26095      2.30085      8.03779         0.000453      0.000108      0.000526
      0.63757      0.27058      7.08848         0.000297      0.001729     -0.001048
      1.37911      0.89680      4.12854         0.001793      0.002095     -0.001648
      8.91025     -0.30455      4.06789        -0.000675      0.000102     -0.001875
      2.73018      0.08444      6.17167         0.000134      0.000660      0.000049
      5.17112      1.78640      3.80964        -0.000341      0.000365      0.000033
      3.30330      1.35638      2.88396        -0.000328      0.000839      0.000128
      8.10396     -0.27058      2.19027        -0.000297     -0.001729      0.001048
     -0.16873      0.30455      5.21086         0.000675     -0.000102      0.001875
      4.26904     -0.09282      3.63227         0.000544      0.000291      0.000058
      1.46103     -0.91381      4.46902        -0.002985      0.000253     -0.001041
      6.01134     -0.08444      3.10708        -0.000134     -0.000660     -0.000049
      1.52074     -0.27058      2.46161         0.000297     -0.001729     -0.001048
      3.59740      2.30085      5.86784        -0.000453      0.000108     -0.000526
      4.48057     -2.30085      1.24096        -0.000453     -0.000108     -0.000526
      5.14412     -2.30085      3.41092         0.000453     -0.000108      0.000526
      7.36242     -0.89680      5.15021        -0.001793     -0.002095      0.001648
      8.16367     -0.91381      0.18286         0.002985      0.000253      0.001041
      5.35565     -0.09282      1.01961        -0.000544      0.000291     -0.000058
      3.38587      0.09282      8.25914         0.000544     -0.000291      0.000058
      7.28050      0.91381      4.80973         0.002985     -0.000253      0.001041
      6.32139      1.35638      1.76792         0.000328      0.000839     -0.000128
      0.57786      0.91381      9.09589        -0.002985     -0.000253     -0.001041
      7.22079      0.27058      6.81714        -0.000297      0.001729      0.001048
      4.47248      0.09282      5.64648        -0.000544     -0.000291     -0.000058
      5.43822     -1.35638      6.39479         0.000328     -0.000839     -0.000128
      8.24559      0.89680      0.52333        -0.001793      0.002095      0.001648
      3.61335     -0.08444      1.54480         0.000134     -0.000660      0.000049
      0.71444     -0.30455      0.58399         0.000675      0.000102      0.001875
      3.57041     -1.78640      5.46911         0.000341     -0.000365     -0.000033
      5.12817      0.08444      7.73395        -0.000134      0.000660     -0.000049
      4.45357      1.78640      0.84224         0.000341      0.000365     -0.000033
      2.42013     -1.35638      7.51083        -0.000328     -0.000839      0.000128
      0.49594     -0.89680      8.75542         0.001793     -0.002095     -0.001648
      4.28795     -1.78640      8.43651        -0.000341     -0.000365      0.000033
      2.97307     -1.93503      2.96036         0.000312     -0.000382      0.001812
      6.65163     -1.93503      1.69152        -0.000312     -0.000382     -0.001812
      2.08990      1.93503      7.58723         0.000312      0.000382      0.001812
      5.76846      1.93503      6.31840        -0.000312      0.000382     -0.001812
      4.81235      0.80431      2.32594         0.000000     -0.006032     -0.000000
      0.23371     -0.16770      3.56163        -0.005138     -0.000440     -0.002864
      8.50782      0.16770      5.71712         0.005138      0.000440      0.002864
     -0.64946      0.16770      8.18851        -0.005138      0.000440     -0.002864
      9.39098     -0.16770      1.09024         0.005138     -0.000440      0.002864
      3.92918     -0.80431      6.95281        -0.000000      0.006032      0.000000
 -----------------------------------------------------------------------------------
    total drift:                               -0.000000      0.000000      0.000000
```

The stress that the unstrained cell keeps does work on any strain, which would favour one sign. So the strain energy is the energy less V₀ σ₀:ε, where ε is the whole strain of the relaxed cell. Together, the points are:

| misfit (%) | energy (meV/atom) | strain energy (meV/atom) | from the elastic tensor (meV/atom) | mean tension in the plane (GPa) | strain along the normal (%) | space group |
| --- | --- | --- | --- | --- | --- | --- |
| -2.0 | 3.35 | 3.32 | 3.20 | -3.471 | 1.83 | C2/c |
| 0.0 | 0.00 | 0.00 | 0.00 | 0.000 | 0.00 | C2/c |
| 2.0 | 3.06 | 3.09 | 3.20 | 3.085 | -1.73 | C2/c |

The elastic tensor gives this plane a biaxial modulus M of 164.0 GPa, an energy of M e² per volume, and a strain along the normal of -0.89 e. The strain energies depart from that as the response stops being linear.

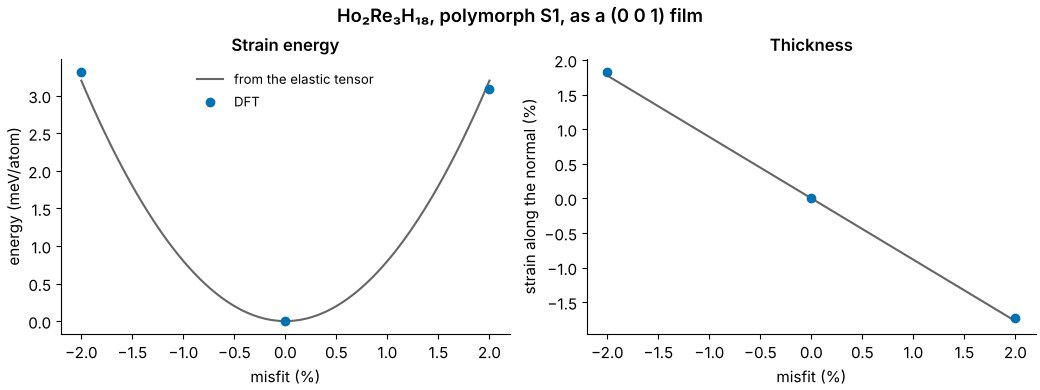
The strain energy of polymorph S1 when its (0 0 1) plane is stretched or squeezed equally in all directions (left), and its strain along the normal (right). The grey lines are what the elastic tensor predicts.

In this unpolarised calculation the cell at rest is gapless, but its bands meet the Fermi level only between this mesh's points, so any part that a Fermi surface plays is missed. A distortion or another functional may open a gap.

### How far to trust it

The error bars are those of the fits, and leave out the functional's error and the effect of temperature. These runs follow this polymorph alone, in its own cell and symmetry, so they would miss most transitions.

## Ideal strength of Ho2Re3H18, polymorph S1

The ideal strength is the highest stress that a perfect crystal bears before it gives way. A real one fails at its flaws far sooner, but the ideal strength sets the limit, and shows which bonds go first and whether shear or tension is the easier way to fail.

The settings and the unstrained structure are those of the elastic constants: VASP with plane waves up to 600 eV and r²SCAN+rVV10, in a cell of 46 atoms with a 7×7×5 k-mesh. In this calculation the cell at rest has no gap, so every cell's levels are filled by linear tetrahedra, whether or not its distortion opens one. There is no spin polarisation or spin–orbit coupling. The 4f electrons of Ho are frozen in the core, as in the trivalent ion, so any moment of theirs, its coupling to strain and any change of valence are left out. A load is applied in steps, each to the last one's relaxed cell. One strain is imposed, and the other five and the atoms relax until those stresses match the unstrained cell's, to forces under 10 meV/Å, or 20 after eight points. A relaxation starts from a guess in the open learned potential PET-OMat, where that stays near the start. That guess could break a bond too soon, so where the stress falls by over 3% straight after its highest, the step is done again without it. A load ends once its stress has fallen by about 2% from its highest, or after twelve steps, or at a step that doesn't settle. So only the first peak is found, which may be a slip or a change of structure rather than a fracture. The first pull is across the most widely spaced planes. The shear slides the most widely spaced planes along their shortest repeat, in one sense only. The cell keeps whatever symmetry the load leaves it, so a weaker way of failing that breaks that symmetry, or needs a larger cell, would be missed. The numbers of k-points and of points in the Fourier grids stay as they were, so along a stretch the k-mesh gets finer and the grids coarser.

For each point the listings have VASP's last cycle, its energy in eV and its stress, and then the largest force. The stress is in kbar, in the order xx, yy, zz, xy, yz, zx, and is positive in compression. In the tables it is multiplied by −0.1 and resolved on the load. It is the true stress, and the strain is the engineering one. Normal stresses first have the finite basis's offset taken off, which is 0.577 GPa, with tension positive, times the unstrained volume over the cell's own. The unstrained cell keeps a stress of -0.025 -0.025 -0.018 0.000 0.014 0.000 GPa, with tension positive and in the order xx, yy, zz, yz, xz, xy. Indices are the conventional cell's, and Cartesian directions refer to the frame that has x along a and y along b. The unstrained cell's last point was:

```
DAV:   5    -0.586601230627E+03   -0.16724E-07   -0.13310E-07 10116   0.281E-03
   1 F= -.58660123E+03 E0= -.58660123E+03  d E =0.000000E+00
  in kB      -5.52167    -5.52516    -5.59737    -0.00000     0.00000    -0.14115
```

### The pull across (0 0 1)

In Cartesian axes the pull is along (0.00, 0.00, 1.00). Each step adds a strain of 4% to the last cell. Step 8, where the stress falls, started without a guess.

Step 1:

```
point 1
DAV:   9    -0.586447840852E+03    0.10828E-05   -0.20352E-06 13959   0.853E-03
   1 F= -.58644784E+03 E0= -.58644784E+03  d E =0.000000E+00
  in kB      -2.59446    -5.10960   -32.36477     0.00000    -0.00000     2.14627
  largest force 95.7 meV/Å
point 2
DAV:  12    -0.586465154693E+03   -0.12588E-06   -0.24834E-06 12042   0.126E-02
   1 F= -.58646515E+03 E0= -.58646515E+03  d E =0.000000E+00
  in kB      -8.37033    -5.70981   -36.75711     0.00000    -0.00000    -0.00386
  largest force 63.1 meV/Å
point 3
DAV:   9    -0.586467540354E+03    0.12143E-06   -0.15508E-06 11961   0.808E-03
   1 F= -.58646754E+03 E0= -.58646754E+03  d E =0.000000E+00
  in kB      -6.19854    -5.52308   -35.08391     0.00000    -0.00000    -0.15956
  largest force 19.4 meV/Å
point 4
DAV:   8    -0.586467739498E+03   -0.22223E-06   -0.11655E-06 11331   0.929E-03
   1 F= -.58646774E+03 E0= -.58646774E+03  d E =0.000000E+00
  in kB      -5.10546    -5.44511   -34.67225     0.00000    -0.00000    -0.16071
  largest force 10.9 meV/Å
point 5
DAV:   6    -0.586467747417E+03   -0.39367E-07   -0.47700E-06 14544   0.100E-02
   1 F= -.58646775E+03 E0= -.58646775E+03  d E =0.000000E+00
  in kB      -5.20576    -5.40915   -34.82341     0.00000    -0.00000    -0.19671
  largest force 5.4 meV/Å
```

The last point's cell, positions and forces are:

```
  volume of cell :      367.87
      direct lattice vectors                 reciprocal lattice vectors
     5.096858315 -3.683486240  0.031083385     0.097997296 -0.135740971  0.016782845
     5.096858315  3.683486240  0.031083385     0.097997296  0.135740971  0.016782845
    -1.676102442  0.000000000  9.786988204    -0.000622477 -0.000000000  0.102069875

 POSITION                                       TOTAL-FORCE (eV/Angst)
 -----------------------------------------------------------------------------------
      7.78282      0.31868      9.30818         0.000527     -0.000449     -0.000177
      4.18049      2.21968      8.47927         0.000363      0.000620      0.000570
      0.63210      0.30286      7.51215        -0.000749      0.000258     -0.000400
      1.39960      0.86015      4.29066         0.000479      0.000100     -0.000417
      8.62087     -0.31868      4.41468         0.000527      0.000449     -0.000177
      2.60346      0.11001      6.61567        -0.000202      0.000921     -0.000596
      5.04799      1.67842      3.99347         0.001306      0.000109      0.000627
      3.20637      1.33292      3.07705        -0.000935     -0.000184      0.000117
      7.88552     -0.30286      2.33701         0.000749     -0.000258      0.000400
     -0.10326      0.31868      5.43447        -0.000527     -0.000449      0.000177
      4.15962     -0.12608      3.81194        -0.000080     -0.000442      0.000021
      1.42908     -0.92177      4.69034        -0.000531      0.000557     -0.000097
      5.91415     -0.11001      3.23348         0.000202     -0.000921      0.000596
      1.47015     -0.30286      2.61865        -0.000749     -0.000258     -0.000400
      3.49908      2.21968      6.26338        -0.000363      0.000620     -0.000570
      4.33713     -2.21968      1.36989        -0.000363     -0.000620     -0.000570
      5.01854     -2.21968      3.58578         0.000363     -0.000620      0.000570
      7.11801     -0.86015      5.55849        -0.000479     -0.000100      0.000417
      7.92658     -0.92177      0.26532         0.000531      0.000557      0.000097
      5.19605     -0.12608      1.14372         0.000080     -0.000442     -0.000021
      3.32156      0.12608      8.70543        -0.000080      0.000442      0.000021
      7.08853      0.92177      5.15882         0.000531     -0.000557      0.000097
      6.14930      1.33292      1.87861         0.000935     -0.000184     -0.000117
      0.59103      0.92177      9.58383        -0.000531     -0.000557     -0.000097
      7.04747      0.30286      7.23050         0.000749      0.000258      0.000400
      4.35800      0.12608      6.03722         0.000080      0.000442     -0.000021
      5.31124     -1.33292      6.77210         0.000935      0.000184     -0.000117
      7.95607      0.86015      0.66500        -0.000479      0.000100      0.000417
      3.44151     -0.11001      1.72218        -0.000202     -0.000921     -0.000596
      0.73479     -0.31868      0.54098        -0.000527      0.000449      0.000177
      3.46962     -1.67842      5.85568        -0.001306     -0.000109     -0.000627
      5.07610      0.11001      8.12698         0.000202      0.000921      0.000596
      4.30767      1.67842      0.96219        -0.001306      0.000109     -0.000627
      2.36832     -1.33292      7.97055        -0.000935      0.000184      0.000117
      0.56155     -0.86015      9.18416         0.000479     -0.000100     -0.000417
      4.20994     -1.67842      8.88697         0.001306     -0.000109      0.000627
      2.86404     -1.95599      3.16863         0.001123     -0.000295      0.000483
      6.49163     -1.95599      1.78703        -0.001123     -0.000295     -0.000483
      2.02598      1.95599      8.06212         0.001123      0.000295      0.000483
      5.65358      1.95599      6.68053        -0.001123      0.000295     -0.000483
      4.67783      0.75878      2.47783        -0.000000     -0.005144     -0.000000
      0.23041     -0.18119      3.75008        -0.000751     -0.001023     -0.005213
      8.28721      0.18119      6.09907         0.000751      0.001023      0.005213
     -0.60764      0.18119      8.64358        -0.000751      0.001023     -0.005213
      9.12526     -0.18119      1.20558         0.000751     -0.001023      0.005213
      3.83978     -0.75878      7.37132         0.000000      0.005144      0.000000
 -----------------------------------------------------------------------------------
    total drift:                               -0.000000     -0.000000     -0.000000
```

Step 2:

```
point 1
DAV:   9    -0.585899138544E+03    0.44473E-06   -0.28150E-06 14067   0.113E-02
   1 F= -.58589914E+03 E0= -.58589914E+03  d E =0.000000E+00
  in kB       5.74067    -4.08488   -52.88910     0.00000     0.00000    -2.28073
  largest force 469.9 meV/Å
point 2
DAV:  10    -0.586037593082E+03    0.18029E-05   -0.65985E-06 19548   0.185E-02
   1 F= -.58603759E+03 E0= -.58603759E+03  d E =0.000000E+00
  in kB      -1.79596    -0.89559   -59.64777     0.00000     0.00000     1.35343
  largest force 367.1 meV/Å
point 3
DAV:  10    -0.586060432978E+03   -0.16045E-05   -0.56306E-06 16020   0.929E-03
   1 F= -.58606043E+03 E0= -.58606043E+03  d E =0.000000E+00
  in kB      -5.60900    -5.13597   -60.14085     0.00000     0.00000    -2.14285
  largest force 108.0 meV/Å
point 4
DAV:  10    -0.586045755615E+03    0.14349E-05   -0.23051E-06 12402   0.962E-03
   1 F= -.58604576E+03 E0= -.58604576E+03  d E =0.000000E+00
  in kB      -6.97794    -5.87624   -57.27307     0.00000     0.00000     0.61311
  largest force 192.3 meV/Å
point 5
DAV:   8    -0.586071482987E+03   -0.46715E-07   -0.24281E-06 15075   0.128E-02
   1 F= -.58607148E+03 E0= -.58607148E+03  d E =0.000000E+00
  in kB      -5.38212    -4.99963   -59.73957     0.00000    -0.00000     0.51157
  largest force 102.7 meV/Å
point 6
DAV:   8    -0.586083516214E+03   -0.22055E-05   -0.18836E-06 13491   0.104E-02
   1 F= -.58608352E+03 E0= -.58608352E+03  d E =0.000000E+00
  in kB      -5.09482    -5.00876   -59.57033     0.00000     0.00000     0.24675
  largest force 30.5 meV/Å
point 7
DAV:   6    -0.586083961046E+03    0.58184E-06   -0.56413E-06 16686   0.115E-02
   1 F= -.58608396E+03 E0= -.58608396E+03  d E =0.000000E+00
  in kB      -5.29321    -5.13357   -59.75119    -0.00000    -0.00000     0.00333
  largest force 6.2 meV/Å
```

The last point's cell, positions and forces are:

```
  volume of cell :      376.85
      direct lattice vectors                 reciprocal lattice vectors
     5.050704706 -3.662130850  0.065913114     0.098793930 -0.136532533  0.015490569
     5.050704706  3.662130850  0.065913114     0.098793930  0.136532533  0.015490569
    -1.594040065  0.000000000 10.166281627    -0.001281061 -0.000000000  0.098163515

 POSITION                                       TOTAL-FORCE (eV/Angst)
 -----------------------------------------------------------------------------------
      7.76331      0.32868      9.78961        -0.001330     -0.000785     -0.000319
      4.20344      2.21913      8.81094         0.001166     -0.000810     -0.001619
      0.67484      0.32782      7.83534        -0.000965     -0.000178     -0.000106
      1.42774      0.81335      4.42334         0.000937     -0.000955     -0.000202
      8.56033     -0.32868      4.70647        -0.001330      0.000785     -0.000319
      2.61217      0.13192      6.93302        -0.000728     -0.000595     -0.000174
      5.01425      1.63037      4.13444        -0.000490     -0.000096      0.001394
      3.18851      1.32317      3.20015        -0.002150     -0.000069     -0.000400
      7.83253     -0.32782      2.46277         0.000965      0.000178      0.000106
     -0.05296      0.32868      5.59164         0.001330     -0.000785      0.000319
      4.12201     -0.15181      3.94212        -0.000215     -0.000093     -0.000304
      1.39733     -0.97405      4.85526        -0.002684      0.000943      0.000438
      5.89519     -0.13192      3.36509         0.000728      0.000595      0.000174
      1.47186     -0.32782      2.75220        -0.000965      0.000178     -0.000106
      3.50691      2.21913      6.57031        -0.001166     -0.000810      0.001619
      4.30393     -2.21913      1.48717        -0.001166      0.000810      0.001619
      5.00046     -2.21913      3.72780         0.001166      0.000810     -0.001619
      7.07963     -0.81335      5.87477        -0.000937      0.000955      0.000202
      7.90706     -0.97405      0.35970         0.002684      0.000943     -0.000438
      5.18238     -0.15181      1.27285         0.000215     -0.000093      0.000304
      3.32499      0.15181      9.02526        -0.000215      0.000093     -0.000304
      7.11004      0.97405      5.44284         0.002684     -0.000943     -0.000438
      6.11588      1.32317      2.01481         0.002150     -0.000069      0.000400
      0.60031      0.97405      9.93840        -0.002684     -0.000943      0.000438
      7.03551      0.32782      7.54591         0.000965     -0.000178      0.000106
      4.38536      0.15181      6.35599         0.000215      0.000093      0.000304
      5.31886     -1.32317      7.09795         0.002150      0.000069      0.000400
      7.87665      0.81335      0.79162        -0.000937     -0.000955      0.000202
      3.40920     -0.13192      1.84988        -0.000728      0.000595     -0.000174
      0.74406     -0.32868      0.50850         0.001330      0.000785      0.000319
      3.49312     -1.63037      6.16367         0.000490      0.000096     -0.001394
      5.09817      0.13192      8.44823         0.000728     -0.000595      0.000174
      4.29014      1.63037      1.08053         0.000490     -0.000096     -0.001394
      2.39149     -1.32317      8.28329        -0.002150      0.000069     -0.000400
      0.63072     -0.81335      9.50648         0.000937      0.000955     -0.000202
      4.21723     -1.63037      9.21758        -0.000490      0.000096      0.001394
      2.84383     -1.99634      3.32142        -0.000943     -0.002177      0.003516
      6.46056     -1.99634      1.89355         0.000943     -0.002177     -0.003516
      2.04681      1.99634      8.40456        -0.000943      0.002177      0.003516
      5.66354      1.99634      6.97669         0.000943      0.002177     -0.003516
      4.65219      0.73374      2.60748        -0.000000     -0.003357     -0.000000
      0.23869     -0.20144      3.88567         0.002699      0.003871     -0.003969
      8.26868      0.20144      6.41244        -0.002699     -0.003871      0.003969
     -0.55833      0.20144      8.96881         0.002699     -0.003871     -0.003969
      9.06570     -0.20144      1.32929        -0.002699      0.003871      0.003969
      3.85517     -0.73374      7.69062        -0.000000      0.003357      0.000000
 -----------------------------------------------------------------------------------
    total drift:                                0.000000      0.000000     -0.000000
```

Step 3:

```
point 1
DAV:  32    -0.585464627825E+03    0.35602E-06   -0.28786E-06 12800   0.107E-02
   1 F= -.58546463E+03 E0= -.58546463E+03  d E =0.000000E+00
  in kB      -2.63792    -5.70868   -79.04880    -0.00000     0.00000     1.44277
  largest force 86.7 meV/Å
point 2
DAV:   9    -0.585455895544E+03   -0.12252E-05   -0.17544E-05 24190   0.197E-02
   1 F= -.58545590E+03 E0= -.58545590E+03  d E =0.000000E+00
  in kB      -6.82773    -2.76562   -83.09625    -0.00000     0.00000     2.92878
  largest force 182.3 meV/Å
point 3
DAV:   9    -0.585477523703E+03   -0.81426E-06   -0.16042E-05 25580   0.169E-02
   1 F= -.58547752E+03 E0= -.58547752E+03  d E =0.000000E+00
  in kB      -6.20517    -6.10869   -80.16690    -0.00000     0.00000    -0.70331
  largest force 33.2 meV/Å
point 4
DAV:  10    -0.585479129097E+03   -0.17621E-06   -0.11062E-06 12240   0.550E-03
   1 F= -.58547913E+03 E0= -.58547913E+03  d E =0.000000E+00
  in kB      -5.28808    -4.99543   -79.84639    -0.00000     0.00000     0.07271
  largest force 29.1 meV/Å
point 5
DAV:   7    -0.585479905805E+03   -0.21395E-07   -0.26853E-06 15160   0.116E-02
   1 F= -.58547991E+03 E0= -.58547991E+03  d E =0.000000E+00
  in kB      -4.93511    -5.13616   -79.42783    -0.00000     0.00000    -0.08991
  largest force 7.1 meV/Å
```

The last point's cell, positions and forces are:

```
  volume of cell :      386.29
      direct lattice vectors                 reciprocal lattice vectors
     5.008154394 -3.640805713  0.110898190     0.099525933 -0.137332239  0.014055764
     5.008154394  3.640805713  0.110898190     0.099525933  0.137332239  0.014055764
    -1.491320145 -0.000000000 10.559726566    -0.002090442 -0.000000000  0.094404195

 POSITION                                       TOTAL-FORCE (eV/Angst)
 -----------------------------------------------------------------------------------
      7.77184      0.34375     10.30701         0.003365      0.001510      0.000042
      4.25444      2.21988      9.16219         0.001384      0.001496      0.000176
      0.74152      0.34723      8.18257        -0.000614     -0.000625      0.000991
      1.47370      0.74293      4.57405         0.002760     -0.001160     -0.000177
      8.51750     -0.34375      5.02714         0.003365     -0.001510      0.000042
      2.64498      0.14369      7.26207         0.000935      0.000626     -0.000279
      4.97070      1.58379      4.29173         0.003631     -0.003564     -0.002182
      3.17406      1.31899      3.32688         0.001098     -0.001293     -0.000023
      7.78346     -0.34723      2.59896         0.000614      0.000625     -0.000991
      0.00749      0.34375      5.75438        -0.003365      0.001510     -0.000042
      4.08506     -0.18130      4.07385        -0.000941     -0.000617     -0.000010
      1.34132     -1.05962      5.03578         0.005276      0.001522      0.004442
      5.88001     -0.14369      3.51945        -0.000935     -0.000626      0.000279
      1.48718     -0.34723      2.90270        -0.000614      0.000625      0.000991
      3.52489      2.21988      6.89920        -0.001384      0.001496     -0.000176
      4.27055     -2.21988      1.61934        -0.001384     -0.001496     -0.000176
      5.00010     -2.21988      3.88232         0.001384     -0.001496      0.000176
      7.05129     -0.74293      6.20748        -0.002760      0.001160      0.000177
      7.92933     -1.05962      0.46588        -0.005276      0.001522     -0.004442
      5.18558     -0.18130      1.42781         0.000941     -0.000617      0.000010
      3.33940      0.18130      9.35371        -0.000941      0.000617     -0.000010
      7.18367      1.05962      5.74575        -0.005276     -0.001522     -0.004442
      6.09659      1.31899      2.17478        -0.001098     -0.001293      0.000023
      0.59566      1.05962     10.31564         0.005276     -0.001522      0.004442
      7.03780      0.34723      7.87882         0.000614     -0.000625     -0.000991
      4.43992      0.18130      6.70767         0.000941      0.000617      0.000010
      5.35093     -1.31899      7.45464        -0.001098      0.001293      0.000023
      7.79695      0.74293      0.92761        -0.002760     -0.001160      0.000177
      3.39064     -0.14369      1.98221         0.000935     -0.000626     -0.000279
      0.75315     -0.34375      0.47452        -0.003365     -0.001510     -0.000042
      3.55429     -1.58379      6.48979        -0.003631      0.003564      0.002182
      5.13435      0.14369      8.79932        -0.000935      0.000626      0.000279
      4.29995      1.58379      1.20993        -0.003631     -0.003564      0.002182
      2.42840     -1.31899      8.60674         0.001098      0.001293     -0.000023
      0.72804     -0.74293      9.85391         0.002760      0.001160     -0.000177
      4.22504     -1.58379      9.57159         0.003631      0.003564     -0.002182
      2.83423     -2.03700      3.48804        -0.002721      0.000167     -0.000914
      6.43642     -2.03700      2.01362         0.002721      0.000167      0.000914
      2.08857      2.03700      8.76790        -0.002721     -0.000167     -0.000914
      5.69076      2.03700      7.29348         0.002721     -0.000167      0.000914
      4.63532      0.71571      2.75083        -0.000000      0.002783      0.000000
      0.25257     -0.22413      4.03115        -0.006603     -0.002267      0.000792
      8.27242      0.22413      6.75038         0.006603      0.002267     -0.000792
     -0.49309      0.22413      9.31101        -0.006603      0.002267      0.000792
      9.01808     -0.22413      1.47051         0.006603     -0.002267     -0.000792
      3.88966     -0.71571      8.03069         0.000000     -0.002783     -0.000000
 -----------------------------------------------------------------------------------
    total drift:                                0.000000      0.000000      0.000000
```

Step 4:

```
point 1
DAV:  10    -0.584664169084E+03   -0.10114E-05   -0.22528E-06 14960   0.864E-03
   1 F= -.58466417E+03 E0= -.58466417E+03  d E =0.000000E+00
  in kB      -1.56279    -4.52640   -90.80940    -0.00000    -0.00000    -2.84208
  largest force 110.4 meV/Å
point 2
DAV:  10    -0.584677128611E+03    0.11624E-06   -0.16228E-06 13720   0.820E-03
   1 F= -.58467713E+03 E0= -.58467713E+03  d E =0.000000E+00
  in kB      -8.77093    -2.64696   -98.19452     0.00000    -0.00000     1.41133
  largest force 124.5 meV/Å
point 3
DAV:   8    -0.584691626497E+03    0.86841E-06   -0.11254E-05 22140   0.158E-02
   1 F= -.58469163E+03 E0= -.58469163E+03  d E =0.000000E+00
  in kB      -6.42123    -5.95112   -95.47580    -0.00000    -0.00000     0.06964
  largest force 59.2 meV/Å
point 4
DAV:   8    -0.584694200524E+03    0.39277E-06   -0.37076E-06 15910   0.849E-03
   1 F= -.58469420E+03 E0= -.58469420E+03  d E =0.000000E+00
  in kB      -4.59092    -4.77477   -94.84012    -0.00000    -0.00000     0.14399
  largest force 25.4 meV/Å
point 5
DAV:   7    -0.584695195647E+03   -0.19020E-05   -0.15844E-06 12630   0.768E-03
   1 F= -.58469520E+03 E0= -.58469520E+03  d E =0.000000E+00
  in kB      -5.07316    -4.93550   -95.37912     0.00000    -0.00000     0.28357
  largest force 7.4 meV/Å
```

The last point's cell, positions and forces are:

```
  volume of cell :      395.75
      direct lattice vectors                 reciprocal lattice vectors
     4.967492901 -3.617504479  0.158806846     0.100249835 -0.138216830  0.012654711
     4.967492901  3.617504479  0.158806846     0.100249835  0.138216830  0.012654711
    -1.384413907  0.000000000 10.967241034    -0.002903257 -0.000000000  0.090814152

 POSITION                                       TOTAL-FORCE (eV/Angst)
 -----------------------------------------------------------------------------------
      7.79215      0.37547     10.85333         0.002454      0.001058      0.000102
      4.31779      2.22944      9.52430        -0.000087     -0.000706      0.000213
      0.81077      0.36913      8.54734         0.000426     -0.001212      0.000075
      1.52996      0.64731      4.73769         0.000477     -0.000865     -0.000180
      8.48435     -0.37547      5.36971         0.002454     -0.001058      0.000102
      2.68878      0.16103      7.59961         0.000262     -0.000906      0.000357
      4.92604      1.52862      4.45543        -0.000997      0.000195      0.000675
      3.15915      1.30782      3.45507         0.001020      0.000122     -0.000990
      7.73980     -0.36913      2.73752        -0.000426      0.001212     -0.000075
      0.06622      0.37547      5.91515        -0.002454      0.001058     -0.000102
      4.04848     -0.21986      4.20551         0.000368     -0.000215     -0.000647
      1.26112     -1.16417      5.23778         0.001157      0.000726      0.000725
      5.86179     -0.16103      3.68524        -0.000262      0.000906     -0.000357
      1.50298     -0.36913      3.06372         0.000426      0.001212      0.000075
      3.54058      2.22944      7.24417         0.000087     -0.000706     -0.000213
      4.23278     -2.22944      1.76055         0.000087      0.000706     -0.000213
      5.01000     -2.22944      4.04068        -0.000087      0.000706      0.000213
      7.02061     -0.64731      6.54717        -0.000477      0.000865      0.000180
      7.98166     -1.16417      0.56346        -0.001157      0.000726     -0.000725
      5.19430     -0.21986      1.59572        -0.000368     -0.000215      0.000647
      3.35627      0.21986      9.68913         0.000368      0.000215     -0.000647
      7.28945      1.16417      6.04708        -0.001157     -0.000726     -0.000725
      6.08363      1.30782      2.34616        -0.001020      0.000122      0.000990
      0.56891      1.16417     10.72140         0.001157     -0.000726      0.000725
      7.04759      0.36913      8.22114        -0.000426     -0.001212     -0.000075
      4.50210      0.21986      7.07934        -0.000368      0.000215      0.000647
      5.39142     -1.30782      7.82978        -0.001020     -0.000122      0.000990
      7.71282      0.64731      1.06355        -0.000477     -0.000865      0.000180
      3.38099     -0.16103      2.11599         0.000262      0.000906      0.000357
      0.75843     -0.37547      0.43153        -0.002454     -0.001058     -0.000102
      3.62453     -1.52862      6.82942         0.000997     -0.000195     -0.000675
      5.16958      0.16103      9.16886        -0.000262     -0.000906     -0.000357
      4.31674      1.52862      1.34580         0.000997      0.000195     -0.000675
      2.46694     -1.30782      8.93869         0.001020     -0.000122     -0.000990
      0.83776     -0.64731     10.22131         0.000477      0.000865     -0.000180
      4.23383     -1.52862      9.93905        -0.000997     -0.000195      0.000675
      2.82734     -2.08130      3.66517        -0.003528     -0.000473      0.000347
      6.41544     -2.08130      2.13607         0.003528     -0.000473     -0.000347
      2.13514      2.08130      9.14879        -0.003528      0.000473      0.000347
      5.72323      2.08130      7.61969         0.003528      0.000473     -0.000347
      4.62139      0.69272      2.90062         0.000000      0.007427      0.000000
      0.26761     -0.25613      4.18988        -0.001975      0.002320      0.000162
      8.28297      0.25613      7.09497         0.001975     -0.002320     -0.000162
     -0.42460      0.25613      9.67351        -0.001975     -0.002320      0.000162
      8.97517     -0.25613      1.61135         0.001975      0.002320     -0.000162
      3.92918     -0.69272      8.38424         0.000000     -0.007427     -0.000000
 -----------------------------------------------------------------------------------
    total drift:                               -0.000000      0.000000      0.000000
```

Step 5:

```
point 1
DAV:  10    -0.583674041678E+03   -0.29353E-06   -0.19908E-06 12480   0.104E-02
   1 F= -.58367404E+03 E0= -.58367404E+03  d E =0.000000E+00
  in kB      -3.05369    -1.65755  -108.17925    -0.00000     0.00000     0.53813
  largest force 264.3 meV/Å
point 2
DAV:   9    -0.583717513237E+03   -0.10667E-06   -0.17430E-05 26520   0.143E-02
   1 F= -.58371751E+03 E0= -.58371751E+03  d E =0.000000E+00
  in kB      -9.44599    -8.06459  -109.14961     0.00000     0.00000    -0.58558
  largest force 165.5 meV/Å
point 3
DAV:   8    -0.583734203995E+03   -0.17539E-05   -0.15687E-05 24860   0.200E-02
   1 F= -.58373420E+03 E0= -.58373420E+03  d E =0.000000E+00
  in kB      -6.92960    -5.62513  -110.10971     0.00000     0.00000    -0.41775
  largest force 43.4 meV/Å
point 4
DAV:   9    -0.583739821880E+03   -0.20640E-05   -0.21269E-06 12790   0.750E-03
   1 F= -.58373982E+03 E0= -.58373982E+03  d E =0.000000E+00
  in kB      -5.64164    -5.32718  -110.06747     0.00000     0.00000     0.15649
  largest force 27.7 meV/Å
point 5
DAV:   8    -0.583742374570E+03    0.92710E-06   -0.77255E-06 21140   0.173E-02
   1 F= -.58374237E+03 E0= -.58374237E+03  d E =0.000000E+00
  in kB      -4.96411    -5.04510  -110.63092     0.00000     0.00000    -0.12982
  largest force 38.9 meV/Å
point 6
DAV:   6    -0.583743226255E+03    0.15923E-05   -0.18581E-05 26870   0.182E-02
   1 F= -.58374323E+03 E0= -.58374323E+03  d E =0.000000E+00
  in kB      -4.97634    -4.80632  -109.99451     0.00000     0.00000     0.14909
  largest force 6.2 meV/Å
```

The last point's cell, positions and forces are:

```
  volume of cell :      405.00
      direct lattice vectors                 reciprocal lattice vectors
     4.921304164 -3.594728024  0.205322474     0.101125176 -0.139092581  0.011358965
     4.921304164  3.594728024  0.205322474     0.101125176  0.139092581  0.011358965
    -1.279770615 -0.000000000 11.393381817    -0.003644795  0.000000000  0.087360848

 POSITION                                       TOTAL-FORCE (eV/Angst)
 -----------------------------------------------------------------------------------
      7.80428      0.41657     11.42259         0.000621     -0.000060     -0.000722
      4.37937      2.24105      9.90454        -0.001025     -0.000949      0.000482
      0.87015      0.38360      8.92486         0.000234      0.000339     -0.001449
      1.58652      0.54347      4.91816        -0.001327     -0.002415      0.001041
      8.44417     -0.41657      5.72590         0.000621      0.000060     -0.000722
      2.72912      0.17746      7.94855         0.005183      0.000054      0.003399
      4.86958      1.48192      4.62426        -0.000613      0.002068     -0.001076
      3.13561      1.29755      3.58393         0.003245     -0.004293      0.000144
      7.69269     -0.38360      2.87917        -0.000234     -0.000339      0.001449
      0.11867      0.41657      6.07813        -0.000621     -0.000060      0.000722
      4.01098     -0.25289      4.34163         0.000114      0.002428      0.003463
      1.16611     -1.26266      5.45873        -0.002061     -0.001595     -0.000049
      5.83372     -0.17746      3.85548        -0.005183     -0.000054     -0.003399
      1.51004     -0.38360      3.22817         0.000234     -0.000339     -0.001449
      3.54358      2.24105      7.59618         0.001025     -0.000949     -0.000482
      4.18346     -2.24105      1.89948         0.001025      0.000949     -0.000482
      5.01926     -2.24105      4.20785        -0.001025      0.000949      0.000482
      6.97632     -0.54347      6.88586         0.001327      0.002415     -0.001041
      8.03661     -1.26266      0.64861         0.002061     -0.001595      0.000049
      5.19174     -0.25289      1.76571        -0.000114      0.002428     -0.003463
      3.37110      0.25289     10.03832         0.000114     -0.002428      0.003463
      7.39673      1.26266      6.34530         0.002061      0.001595      0.000049
      6.06711      1.29755      2.52340        -0.003245     -0.004293     -0.000144
      0.52623      1.26266     11.15542        -0.002061      0.001595     -0.000049
      7.05280      0.38360      8.57586        -0.000234      0.000339      0.001449
      4.55185      0.25289      7.46240        -0.000114     -0.002428     -0.003463
      5.42723     -1.29755      8.22010        -0.003245      0.004293     -0.000144
      7.61620      0.54347      1.18917         0.001327     -0.002415     -0.001041
      3.36901     -0.17746      2.25185         0.005183     -0.000054      0.003399
      0.75856     -0.41657      0.38144        -0.000621      0.000060      0.000722
      3.69326     -1.48192      7.17977         0.000613     -0.002068      0.001076
      5.19383      0.17746      9.55217        -0.005183      0.000054     -0.003399
      4.33314      1.48192      1.48308         0.000613      0.002068      0.001076
      2.49572     -1.29755      9.28062         0.003245      0.004293      0.000144
      0.94664     -0.54347     10.61486        -0.001327      0.002415      0.001041
      4.22969     -1.48192     10.32095        -0.000613     -0.002068     -0.001076
      2.81682     -2.11471      3.85003        -0.001425     -0.001956      0.003779
      6.38591     -2.11471      2.25731         0.001425     -0.001956     -0.003779
      2.17693      2.11471      9.54672        -0.001425      0.001956      0.003779
      5.74602      2.11471      7.95400         0.001425      0.001956     -0.003779
      4.60136      0.67206      3.05367        -0.000000      0.004160     -0.000000
      0.28288     -0.28879      4.36367        -0.001651     -0.002482     -0.005114
      8.27996      0.28879      7.44035         0.001651      0.002482      0.005114
     -0.35701      0.28879     10.06037        -0.001651      0.002482     -0.005114
      8.91985     -0.28879      1.74366         0.001651     -0.002482      0.005114
      3.96148     -0.67206      8.75036        -0.000000     -0.004160      0.000000
 -----------------------------------------------------------------------------------
    total drift:                                0.000000     -0.000000     -0.000000
```

Step 6:

```
point 1
DAV:   9    -0.582577313582E+03   -0.86410E-06   -0.81309E-06 21640   0.130E-02
   1 F= -.58257731E+03 E0= -.58257731E+03  d E =0.000000E+00
  in kB      -6.05270    -4.41440  -122.92541    -0.00000     0.00000    -0.71826
  largest force 243.3 meV/Å
point 2
DAV:  10    -0.582611581921E+03    0.12923E-05   -0.16591E-06 12730   0.853E-03
   1 F= -.58261158E+03 E0= -.58261158E+03  d E =0.000000E+00
  in kB      -5.01164    -7.44155  -124.99096    -0.00000     0.00000     1.59201
  largest force 50.6 meV/Å
point 3
DAV:   8    -0.582620561108E+03    0.16667E-06   -0.64243E-06 20290   0.129E-02
   1 F= -.58262056E+03 E0= -.58262056E+03  d E =0.000000E+00
  in kB      -4.60751    -5.41365  -122.89858    -0.00000     0.00000    -0.56553
  largest force 24.7 meV/Å
point 4
DAV:   7    -0.582622243495E+03    0.20912E-05   -0.53017E-06 16510   0.154E-02
   1 F= -.58262224E+03 E0= -.58262224E+03  d E =0.000000E+00
  in kB      -4.94398    -4.63777  -123.55285    -0.00000     0.00000    -0.73402
  largest force 22.8 meV/Å
point 5
DAV:   8    -0.582622606566E+03    0.36274E-06   -0.93030E-07 12240   0.762E-03
   1 F= -.58262261E+03 E0= -.58262261E+03  d E =0.000000E+00
  in kB      -4.87314    -4.84272  -123.37086    -0.00000     0.00000    -0.78347
  largest force 17.1 meV/Å
point 6
DAV:   8    -0.582622898888E+03    0.12615E-05   -0.14386E-06 12240   0.997E-03
   1 F= -.58262290E+03 E0= -.58262290E+03  d E =0.000000E+00
  in kB      -5.01435    -5.15503  -123.33053    -0.00000     0.00000    -0.94425
  largest force 20.3 meV/Å
point 7
DAV:   8    -0.582623031112E+03   -0.14914E-06   -0.80791E-07 10555   0.748E-03
   1 F= -.58262303E+03 E0= -.58262303E+03  d E =0.000000E+00
  in kB      -4.94656    -5.00217  -123.41685     0.00000     0.00000    -0.84251
  largest force 11.3 meV/Å
point 8
DAV:   7    -0.582623115460E+03   -0.14571E-05   -0.10590E-06 12210   0.666E-03
   1 F= -.58262312E+03 E0= -.58262312E+03  d E =0.000000E+00
  in kB      -4.82215    -4.78599  -123.42942    -0.00000     0.00000    -0.75020
  largest force 2.0 meV/Å
```

The last point's cell, positions and forces are:

```
  volume of cell :      413.72
      direct lattice vectors                 reciprocal lattice vectors
     4.868971271 -3.569960801  0.239279420     0.102181293 -0.140057560  0.010373721
     4.868971271  3.569960801  0.239279420     0.102181293  0.140057560  0.010373721
    -1.202215393 -0.000000000 11.841837952    -0.004129406  0.000000000  0.084027122

 POSITION                                       TOTAL-FORCE (eV/Angst)
 -----------------------------------------------------------------------------------
      7.78884      0.47001     11.99322         0.001954     -0.000121      0.000401
      4.39969      2.23494     10.30384         0.000053     -0.000699     -0.000173
      0.90239      0.36248      9.32317         0.000052     -0.001145      0.001288
      1.62004      0.48190      5.11820        -0.000528     -0.000671     -0.000773
      8.38994     -0.47001      6.07231         0.001954      0.000121      0.000401
      2.74259      0.22255      8.34335        -0.000968     -0.000199     -0.000072
      4.87323      1.44957      4.77607        -0.000090      0.000532      0.000905
      3.10486      1.30186      3.71913         0.000395      0.000126     -0.000378
      7.63334     -0.36248      2.99723        -0.000052      0.001145     -0.001288
      0.14578      0.47001      6.24809        -0.001954     -0.000121     -0.000401
      3.97951     -0.23005      4.51019        -0.000018     -0.001066      0.001195
      5.95931      2.26709      5.93812         0.001152     -0.000024     -0.001545
      5.79314     -0.22255      3.97705         0.000968      0.000199      0.000072
      1.50349     -0.36248      3.40225         0.000052      0.001145      0.001288
      3.53493      2.23494      7.93747        -0.000053     -0.000699      0.000173
      4.13604     -2.23494      2.01656        -0.000053      0.000699      0.000173
      5.00080     -2.23494      4.38292         0.000053      0.000699     -0.000173
      6.91569     -0.48190      7.20219         0.000528      0.000671      0.000773
      3.17752      2.26709      0.46136        -0.001152     -0.000024      0.001545
      5.15733     -0.23005      1.88928         0.000018     -0.001066     -0.001195
      3.37840      0.23005     10.43111        -0.000018      0.001066      0.001195
      2.57641     -2.26709      6.38228        -0.001152      0.000024      0.001545
      6.03198      1.30186      2.68035        -0.000395      0.000126      0.000378
      5.35821     -2.26709     11.85904         0.001152      0.000024     -0.001545
      7.03223      0.36248      8.91815        -0.000052     -0.001145     -0.001288
      4.55622      0.23005      7.81020         0.000018      0.001066     -0.001195
      5.43087     -1.30186      8.60127        -0.000395     -0.000126      0.000378
      7.51679      0.48190      1.28127         0.000528     -0.000671      0.000773
      3.34370     -0.22255      2.42243        -0.000968      0.000199     -0.000072
      0.74689     -0.47001      0.32717        -0.001954      0.000121     -0.000401
      3.66250     -1.44957      7.54433         0.000090     -0.000532     -0.000905
      5.19203      0.22255      9.89797         0.000968     -0.000199      0.000072
      4.26361      1.44957      1.62341         0.000090      0.000532     -0.000905
      2.50375     -1.30186      9.64005         0.000395     -0.000126     -0.000378
      1.01893     -0.48190     11.03912        -0.000528      0.000671     -0.000773
      4.27212     -1.44957     10.69699        -0.000090     -0.000532      0.000905
      2.79785     -2.10822      4.02446        -0.001560     -0.000447     -0.001178
      6.33898     -2.10822      2.37502         0.001560     -0.000447      0.001178
      2.19674      2.10822      9.94538        -0.001560      0.000447     -0.001178
      5.73788      2.10822      8.29594         0.001560      0.000447      0.001178
      4.56842      0.65860      3.19974         0.000000      0.001987     -0.000000
      0.29383     -0.30148      4.55726        -0.000698      0.000515     -0.001306
      8.24190      0.30148      7.76313         0.000698     -0.000515      0.001306
     -0.30728      0.30148     10.47818        -0.000698     -0.000515     -0.001306
      8.84300     -0.30148      1.84221         0.000698      0.000515      0.001306
      3.96731     -0.65860      9.12066         0.000000     -0.001987      0.000000
 -----------------------------------------------------------------------------------
    total drift:                                0.000000     -0.000000     -0.000000
```

Step 7:

```
point 1
DAV:  10    -0.581126867975E+03    0.10468E-06   -0.88530E-07 12840   0.827E-03
   1 F= -.58112687E+03 E0= -.58112687E+03  d E =0.000000E+00
  in kB     -32.70213   -26.04221  -174.41351     0.00000    -0.00000     5.51755
  largest force 535.8 meV/Å
point 2
DAV:  13    -0.581317583814E+03    0.10220E-05   -0.94677E-07 12210   0.819E-03
   1 F= -.58131758E+03 E0= -.58131758E+03  d E =0.000000E+00
  in kB      -5.12565    -6.65183  -125.98180     0.00000    -0.00000     0.05774
  largest force 571.3 meV/Å
point 3
DAV:  11    -0.581332739943E+03   -0.18486E-05   -0.50709E-06 16610   0.944E-03
   1 F= -.58133274E+03 E0= -.58133274E+03  d E =0.000000E+00
  in kB      -1.08010    -0.82322  -130.47229    -0.00000    -0.00000    -0.69939
  largest force 407.3 meV/Å
point 4
DAV:  10    -0.581357680369E+03    0.32614E-06   -0.22257E-06 12540   0.775E-03
   1 F= -.58135768E+03 E0= -.58135768E+03  d E =0.000000E+00
  in kB      -5.41182    -5.83017  -134.46950     0.00000    -0.00000     0.93877
  largest force 26.8 meV/Å
point 5
DAV:   9    -0.581357918968E+03   -0.17745E-05   -0.13205E-06 12270   0.910E-03
   1 F= -.58135792E+03 E0= -.58135792E+03  d E =0.000000E+00
  in kB      -5.75140    -6.45410  -132.54817     0.00000    -0.00000    -0.07942
  largest force 60.5 meV/Å
point 6
DAV:  10    -0.581360712573E+03    0.27921E-06   -0.73566E-07 12240   0.797E-03
   1 F= -.58136071E+03 E0= -.58136071E+03  d E =0.000000E+00
  in kB      -5.02804    -4.87455  -131.20475     0.00000    -0.00000     0.09227
  largest force 33.6 meV/Å
point 7
DAV:   7    -0.581361882791E+03    0.55779E-06   -0.45704E-06 16890   0.102E-02
   1 F= -.58136188E+03 E0= -.58136188E+03  d E =0.000000E+00
  in kB      -4.60301    -4.96875  -132.26098     0.00000    -0.00000     0.19448
  largest force 26.2 meV/Å
point 8
DAV:   7    -0.581362324458E+03    0.29907E-06   -0.11963E-06 12705   0.642E-03
   1 F= -.58136232E+03 E0= -.58136232E+03  d E =0.000000E+00
  in kB      -4.91429    -4.96610  -132.49761     0.00000    -0.00000     0.25339
  largest force 18.1 meV/Å
point 9
DAV:   6    -0.581362475497E+03    0.10567E-05   -0.14850E-05 23840   0.167E-02
   1 F= -.58136248E+03 E0= -.58136248E+03  d E =0.000000E+00
  in kB      -4.82882    -4.92905  -132.09337     0.00000    -0.00000     0.15180
  largest force 10.2 meV/Å
```

The last point's cell, positions and forces are:

```
  volume of cell :      422.36
      direct lattice vectors                 reciprocal lattice vectors
     4.809939117 -3.546631509  0.230381898     0.103454865 -0.140978841  0.010367116
     4.809939117  3.546631509  0.230381898     0.103454865  0.140978841  0.010367116
    -1.234580974  0.000000000 12.320052261    -0.003869160  0.000000000  0.080780762

 POSITION                                       TOTAL-FORCE (eV/Angst)
 -----------------------------------------------------------------------------------
      7.67108      0.53918     12.50931        -0.000149      0.000051     -0.002599
      4.31093      2.20478     10.70602         0.000919      0.001172     -0.001236
      0.85186      0.28883      9.76914         0.000324      0.000795      0.000474
      1.59987      0.47951      5.35121        -0.000250     -0.000403     -0.000628
      8.28837     -0.53918      6.34928        -0.000149     -0.000051     -0.002599
      2.66053      0.26787      8.76039         0.000059      0.000103      0.000199
      4.92588      1.44134      4.87721         0.000236      0.000950      0.000180
      3.05483      1.34663      3.85107        -0.000033     -0.000350      0.000131
      7.53344     -0.28883      3.01168        -0.000324     -0.000795     -0.000474
      0.09693      0.53918      6.43153         0.000149      0.000051      0.002599
      3.94023     -0.16350      4.66309        -0.000069      0.000075     -0.000346
      5.82319      2.26918      6.19181        -0.000800      0.001052      0.000133
      5.72477     -0.26787      4.02043        -0.000059     -0.000103     -0.000199
      1.46915     -0.28883      3.60911         0.000324     -0.000795      0.000474
      3.45707      2.20478      8.23482        -0.000919      0.001172      0.001236
      4.07436     -2.20478      2.07479        -0.000919     -0.001172      0.001236
      4.92822     -2.20478      4.54600         0.000919     -0.001172     -0.001236
      6.78543     -0.47951      7.42960         0.000250      0.000403      0.000628
      3.17940      2.26918      0.42898         0.000800      0.001052     -0.000133
      5.06235     -0.16350      1.95770         0.000069      0.000075      0.000346
      3.32294      0.16350     10.82312        -0.000069     -0.000075     -0.000346
      2.56210     -2.26918      6.58901         0.000800     -0.001052     -0.000133
      5.94775      1.34663      2.76972         0.000033     -0.000350     -0.000131
      5.20590     -2.26918     12.35183        -0.000800     -0.001052      0.000133
      6.91615      0.28883      9.17170        -0.000324      0.000795     -0.000474
      4.44506      0.16350      8.11773         0.000069     -0.000075      0.000346
      5.33046     -1.34663      8.92975         0.000033      0.000350     -0.000131
      7.40272      0.47951      1.26958         0.000250     -0.000403      0.000628
      3.27782     -0.26787      2.60036         0.000059     -0.000103      0.000199
      0.71422     -0.53918      0.27151         0.000149     -0.000051      0.002599
      3.45942     -1.44134      7.90360        -0.000236     -0.000950     -0.000180
      5.10748      0.26787     10.18045        -0.000059      0.000103     -0.000199
      4.07671      1.44134      1.74358        -0.000236      0.000950     -0.000180
      2.43754     -1.34663     10.01110        -0.000033      0.000350      0.000131
      0.98258     -0.47951     11.51124        -0.000250      0.000403     -0.000628
      4.30859     -1.44134     11.03724         0.000236     -0.000950      0.000180
      2.74067     -2.06614      4.16577        -0.000717     -0.000068     -0.000589
      6.26192     -2.06614      2.45502         0.000717     -0.000068      0.000589
      2.12338      2.06614     10.32580        -0.000717      0.000068     -0.000589
      5.64463      2.06614      8.61504         0.000717      0.000068      0.000589
      4.50129      0.67113      3.31039         0.000000      0.010220     -0.000000
      0.27278     -0.28506      4.77857        -0.003839      0.000689      0.001189
      8.11252      0.28506      8.00225         0.003839     -0.000689     -0.001189
     -0.34451      0.28506     10.93859        -0.003839     -0.000689      0.001189
      8.72981     -0.28506      1.84222         0.003839      0.000689     -0.001189
      3.88400     -0.67113      9.47042        -0.000000     -0.010220      0.000000
 -----------------------------------------------------------------------------------
    total drift:                                0.000000     -0.000000     -0.000000
```

Step 8:

```
point 1
DAV:  12    -0.579766305890E+03   -0.25345E-06   -0.69565E-07 12240   0.765E-03
   1 F= -.57976631E+03 E0= -.57976631E+03  d E =0.000000E+00
  in kB     -31.55333   -26.38952  -179.22020    -0.00000     0.00000     6.53070
  largest force 654.3 meV/Å
point 2
DAV:  14    -0.579969476182E+03    0.32295E-06   -0.16275E-06 12240   0.994E-03
   1 F= -.57996948E+03 E0= -.57996948E+03  d E =0.000000E+00
  in kB      -8.31402   -12.79542  -123.24247    -0.00000     0.00000    -0.57560
  largest force 642.8 meV/Å
point 3
DAV:  13    -0.579953479681E+03    0.15591E-06   -0.11604E-06 12240   0.758E-03
   1 F= -.57995348E+03 E0= -.57995348E+03  d E =0.000000E+00
  in kB       4.45430     6.56521  -121.67421     0.00000     0.00000     1.27541
  largest force 566.2 meV/Å
point 4
DAV:  10    -0.580027382535E+03    0.16120E-05   -0.85708E-06 19880   0.128E-02
   1 F= -.58002738E+03 E0= -.58002738E+03  d E =0.000000E+00
  in kB      -5.34305    -8.48965  -132.16471    -0.00000     0.00000    -1.00239
  largest force 68.2 meV/Å
point 5
DAV:  12    -0.580044711076E+03    0.13540E-05   -0.49877E-07 12210   0.597E-03
   1 F= -.58004471E+03 E0= -.58004471E+03  d E =0.000000E+00
  in kB      -5.84133    -6.69218  -126.90262    -0.00000     0.00000    -0.91026
  largest force 156.5 meV/Å
point 6
DAV:  12    -0.580105839883E+03    0.15947E-05   -0.99401E-06 20670   0.128E-02
   1 F= -.58010584E+03 E0= -.58010584E+03  d E =0.000000E+00
  in kB      -5.78133    -5.30027  -115.98173     0.00000     0.00000     0.84477
  largest force 453.5 meV/Å
point 7
DAV:  13    -0.580408709140E+03    0.16545E-05   -0.10479E-06 12270   0.700E-03
   1 F= -.58040871E+03 E0= -.58040871E+03  d E =0.000000E+00
  in kB      -7.55822    -6.30552   -98.57855    -0.00000     0.00000     3.02301
  largest force 462.0 meV/Å
point 8
DAV:  16    -0.580618184183E+03    0.38960E-06   -0.54036E-07 12230   0.569E-03
   1 F= -.58061818E+03 E0= -.58061818E+03  d E =0.000000E+00
  in kB      -3.07109   -11.88998   -84.76268     0.00000     0.00000     1.48113
  largest force 1013.5 meV/Å
point 9
DAV:  11    -0.580721186873E+03    0.19609E-05   -0.11231E-06 12630   0.843E-03
   1 F= -.58072119E+03 E0= -.58072119E+03  d E =0.000000E+00
  in kB      -9.05964   -11.08199   -89.80686    -0.00000     0.00000     1.23360
  largest force 620.7 meV/Å
point 10
DAV:  14    -0.580323911839E+03   -0.22136E-05   -0.13515E-06 12240   0.116E-02
   1 F= -.58032391E+03 E0= -.58032391E+03  d E =0.000000E+00
  in kB      -6.92161   -10.97667  -103.18738     0.00000     0.00000    -3.40622
  largest force 1464.9 meV/Å
point 11
DAV:  12    -0.580793011902E+03    0.66922E-06   -0.20650E-05 26940   0.159E-02
   1 F= -.58079301E+03 E0= -.58079301E+03  d E =0.000000E+00
  in kB      -7.09911    -4.95806   -87.56005    -0.00000     0.00000    -1.20817
  largest force 115.3 meV/Å
point 12
DAV:  10    -0.580822044311E+03   -0.18619E-05   -0.16113E-06 13050   0.753E-03
   1 F= -.58082204E+03 E0= -.58082204E+03  d E =0.000000E+00
  in kB      -3.88152    -3.47806   -85.19719    -0.00000     0.00000     0.03709
  largest force 151.3 meV/Å
point 13
DAV:  10    -0.580839894034E+03    0.89360E-06   -0.34095E-06 13050   0.101E-02
   1 F= -.58083989E+03 E0= -.58083989E+03  d E =0.000000E+00
  in kB      -5.67063    -3.46726   -87.09256    -0.00000     0.00000    -1.59729
  largest force 182.7 meV/Å
point 14
DAV:  14    -0.580834574115E+03   -0.14906E-05   -0.32825E-07 12180   0.419E-03
   1 F= -.58083457E+03 E0= -.58083457E+03  d E =0.000000E+00
  in kB      -8.03551    -5.29097   -88.58894    -0.00000     0.00000     0.28373
  largest force 138.6 meV/Å
point 15
DAV:  12    -0.580848888411E+03    0.60789E-06   -0.55402E-07 12240   0.679E-03
   1 F= -.58084889E+03 E0= -.58084889E+03  d E =0.000000E+00
  in kB      -6.35507    -3.48595   -85.46320     0.00000     0.00000    -0.79017
  largest force 51.9 meV/Å
point 16
DAV:  10    -0.580853300361E+03   -0.14182E-05   -0.14002E-06 12240   0.942E-03
   1 F= -.58085330E+03 E0= -.58085330E+03  d E =0.000000E+00
  in kB      -4.60575    -4.87653   -87.00153    -0.00000     0.00000    -1.07255
  largest force 28.9 meV/Å
point 17
DAV:  11    -0.580855411936E+03   -0.18973E-05   -0.65732E-07 12240   0.767E-03
   1 F= -.58085541E+03 E0= -.58085541E+03  d E =0.000000E+00
  in kB      -6.78959    -4.85143   -88.15287     0.00000     0.00000    -0.34084
  largest force 75.7 meV/Å
point 18
DAV:   8    -0.580856993059E+03   -0.78186E-06   -0.12306E-06 12330   0.109E-02
   1 F= -.58085699E+03 E0= -.58085699E+03  d E =0.000000E+00
  in kB      -4.61236    -5.43210   -87.16918    -0.00000     0.00000    -0.76241
  largest force 12.4 meV/Å
```

The last point's cell, positions and forces are:

```
  volume of cell :      415.92
      direct lattice vectors                 reciprocal lattice vectors
     4.730639517 -3.418277659  0.318608466     0.105138908 -0.146272494  0.008241230
     4.730639517  3.418277659  0.318608466     0.105138908  0.146272494  0.008241230
    -1.002742666 -0.000000000 12.792662156    -0.005237088  0.000000000  0.077759307

 POSITION                                       TOTAL-FORCE (eV/Angst)
 -----------------------------------------------------------------------------------
      7.56680      0.65428     13.02628        -0.003940     -0.006051      0.002561
      4.39550      2.32130     11.24772         0.006378      0.004055     -0.001202
      0.81603      0.31952     10.36660        -0.011724      0.003865      0.000554
      1.95535     -0.12962      5.70514         0.005969      0.005317      0.007080
      8.06817     -0.65428      6.62995        -0.003940      0.006051      0.002561
      2.76898      0.34923      9.25940         0.007140     -0.002347      0.000508
      5.05917      1.31710      5.14151        -0.003076      0.004114      0.005981
      3.02431      1.33660      4.06910         0.005073      0.001919      0.002613
      7.64251     -0.31952      3.06328         0.011724     -0.003865     -0.000554
      0.39037      0.65428      6.79993         0.003940     -0.006051     -0.002561
      3.96982     -0.12390      4.90919         0.002462      0.001191     -0.003083
      5.41388      1.78729      6.85796        -0.000292      0.003448     -0.009437
      5.68956     -0.34923      4.17048        -0.007140      0.002347     -0.000508
      1.31740     -0.31952      3.97027        -0.011724     -0.003865      0.000554
      3.56166      2.32130      8.57849        -0.006378      0.004055      0.001202
      4.06303     -2.32130      2.18216        -0.006378     -0.004055      0.001202
      4.89687     -2.32130      4.85139         0.006378     -0.004055     -0.001202
      6.50318      0.12962      7.72473        -0.005969     -0.005317     -0.007080
      2.54328      1.78729     12.96825         0.000292      0.003448      0.009437
      4.99008     -0.12390      2.12435        -0.002462      0.001191      0.003083
      3.46845      0.12390     11.30552         0.002462     -0.001191     -0.003083
      3.04465     -1.78729      6.57192         0.000292     -0.003448      0.009437
      5.93560      1.33660      2.96444        -0.005073      0.001919     -0.002613
      5.91526     -1.78729      0.46163        -0.000292     -0.003448     -0.009437
      7.14114      0.31952      9.45961         0.011724      0.003865     -0.000554
      4.48871      0.12390      8.52069        -0.002462     -0.001191      0.003083
      5.43423     -1.33660      9.36078        -0.005073     -0.001919     -0.002613
      7.00455     -0.12962      1.32840        -0.005969      0.005317     -0.007080
      3.27035     -0.34923      2.86307         0.007140      0.002347      0.000508
      0.89174     -0.65428      0.40359         0.003940      0.006051     -0.002561
      3.39937     -1.31710      8.28837         0.003076     -0.004114     -0.005981
      5.18818      0.34923     10.56681        -0.007140     -0.002347     -0.000508
      3.90074      1.31710      1.89204         0.003076      0.004114     -0.005981
      2.52294     -1.33660     10.46543         0.005073     -0.001919      0.002613
      1.45398      0.12962     12.10148         0.005969     -0.005317      0.007080
      4.55780     -1.31710     11.53784        -0.003076     -0.004114      0.005981
      2.77101     -2.01230      4.43584         0.006289     -0.004510     -0.002929
      6.18890     -2.01230      2.59771        -0.006289     -0.004510      0.002929
      2.26964      2.01230     10.83217         0.006289      0.004510     -0.002929
      5.68753      2.01230      8.99404        -0.006289      0.004510      0.002929
      4.47995      0.65328      3.51677         0.000000      0.009054     -0.000000
      0.37347     -0.42993      5.35291        -0.011002      0.000294     -0.002749
      8.08507      0.42993      8.07697         0.011002     -0.000294      0.002749
     -0.12790      0.42993     11.74924        -0.011002     -0.000294     -0.002749
      8.58644     -0.42993      1.68064         0.011002      0.000294      0.002749
      3.97858     -0.65328      9.91311        -0.000000     -0.009054      0.000000
 -----------------------------------------------------------------------------------
    total drift:                                0.000000     -0.000000     -0.000000
```

The table follows the longest of each kind of bond that the unstrained crystal has, which are the contacts within 1.2 times an atom's nearest distance and under 1 Å longer than the sum of the covalent radii, or else under 1.1 times that sum, counting only a cation's distances to anions. Together, the steps are:

| strain (%) | stress (GPa) | energy (meV/atom) | volume (Å³/atom) | space group | longest Ho–H (Å) | longest Re–H (Å) |
| --- | --- | --- | --- | --- | --- | --- |
| 0.00 | -0.018 | 0.00 | 7.818 | C2/c | 2.642 | 1.897 |
| 4.00 | 2.918 | 2.90 | 7.997 | C2/c | 2.768 | 1.906 |
| 8.15 | 5.424 | 11.24 | 8.192 | C2/c | 2.938 | 1.913 |
| 12.49 | 7.405 | 24.38 | 8.398 | C2/c | 3.120 | 1.919 |
| 16.99 | 9.013 | 41.44 | 8.603 | C2/c | 3.310 | 1.926 |
| 21.68 | 10.487 | 62.13 | 8.804 | C2/c | 3.501 | 1.936 |
| 26.56 | 11.841 | 86.48 | 8.994 | C2/c | 3.684 | 1.949 |
| 31.61 | 12.718 | 113.89 | 9.182 | C2/c | 3.857 | 1.967 |
| 36.94 | 8.218 | 124.87 | 9.042 | C2/c | 3.965 | 1.892 |

In the relaxed steps the other five stresses stay within 0.069 GPa of the unstrained cell's. The first step's rise in stress over its strain is 73.4 GPa, where the elastic tensor, calculated separately, gives 80.1 for a very small one. The work of a step is the mean of stress times volume at its two ends, times its logarithmic strain, summed over the components. Up to step 7 that comes to 113.6 meV per atom, against a rise in energy of 113.9.

The highest stress is 12.72 GPa, at step 7, so the peak lies at a strain between 26.6 and 36.9%. If the curve bends downwards, no step rises by more than the one before it, so the peak is at most 2 × 12.718 − 11.841 = 13.59 GPa. The strength is then 12.72 to 13.59 GPa. At step 8 the bond that has stretched most in proportion, which need not be the longest, is Ho–H, from 2.61 Å at rest to 3.96. By the last relaxed step a new bond has formed, Ho–H, from 3.40 Å at rest to 2.41, so the structure is rearranging and not only stretching. A contact that was no bond at rest counts as a new one once it comes from beyond 1.25 to within 1.15 times its atom's nearest distance at rest, or from beyond 1.5 to within 1.2, if it is then under 1 Å longer than the sum of the covalent radii.

### The shear on (0 0 −1) along [1 1 0]

In Cartesian axes the plane's normal is (0.00, 0.00, -1.00), and the side that it faces slides along (0.81, 0.58, 0.00). Each step adds a strain of 5.3% to the last cell. Step 4, where the stress falls, started without a guess.

Step 1:

```
point 1
DAV:  20    -0.586478183015E+03    0.18507E-05   -0.66878E-06 22440   0.669E-03
   1 F= -.58647818E+03 E0= -.58647818E+03  d E =0.000000E+00
  in kB      -6.80324    -4.18073    -6.51594     0.72309     7.40162    13.95916
  largest force 130.7 meV/Å
point 2
DAV:  10    -0.586488131306E+03   -0.13463E-05   -0.37865E-06 23415   0.968E-03
   1 F= -.58648813E+03 E0= -.58648813E+03  d E =0.000000E+00
  in kB      -4.67397    -6.48518    -6.95094     0.42534    10.87296    15.04642
  largest force 98.7 meV/Å
point 3
DAV:   9    -0.586497344137E+03    0.11409E-05   -0.31540E-06 22260   0.776E-03
   1 F= -.58649734E+03 E0= -.58649734E+03  d E =0.000000E+00
  in kB      -5.19918    -5.67098    -5.21265     0.28330    10.45344    14.10359
  largest force 28.1 meV/Å
point 4
DAV:   9    -0.586497806868E+03   -0.78225E-06   -0.38606E-06 25755   0.799E-03
   1 F= -.58649781E+03 E0= -.58649781E+03  d E =0.000000E+00
  in kB      -5.72269    -5.35748    -5.68061     0.11080     9.87360    13.86002
  largest force 22.2 meV/Å
point 5
DAV:   7    -0.586498454534E+03   -0.18043E-05   -0.86512E-06 36120   0.103E-02
   1 F= -.58649845E+03 E0= -.58649845E+03  d E =0.000000E+00
  in kB      -5.55460    -5.59592    -5.71681    -0.02110    10.20426    14.01489
  largest force 5.2 meV/Å
```

The last point's cell, positions and forces are:

```
  volume of cell :      357.27
      direct lattice vectors                 reciprocal lattice vectors
     5.119230504 -3.700114997  0.022039609     0.097780078 -0.134875458  0.017538217
     5.136380122  3.723828465  0.000993284     0.097136434  0.134550717  0.026739507
    -2.131569394 -0.325469153  9.381068981    -0.000240007  0.000302626  0.106553625

 POSITION                                       TOTAL-FORCE (eV/Angst)
 -----------------------------------------------------------------------------------
      7.41371      0.01337      8.82583         0.001701      0.000530     -0.000816
      3.82978      1.95218      8.09286        -0.000547     -0.000701     -0.000872
      0.27503     -0.01040      7.21714         0.001086     -0.003650      0.003575
      1.22625      0.76312      4.29253        -0.000568      0.000193      0.000491
      8.50340     -0.42198      4.10058        -0.000125     -0.001392     -0.000111
      2.31455     -0.14216      6.30325        -0.000940      0.001424      0.000807
      4.95776      1.65371      3.86440         0.000305     -0.000483     -0.000097
      3.12059      1.29531      2.95908        -0.002173      0.002123     -0.000581
      7.84901     -0.29136      2.18696        -0.001086      0.003650     -0.003575
     -0.37936      0.12022      5.30353         0.000125      0.001392      0.000111
      4.09161     -0.16445      3.67693         0.000305      0.001540      0.001270
      1.27893     -1.01228      4.58248        -0.000291      0.001423     -0.000862
      5.80949     -0.15959      3.10085         0.000940     -0.001424     -0.000807
      1.39368     -0.30645      2.56963         0.000417      0.001125      0.000343
      3.19486      1.99637      5.88497         0.000617     -0.000485     -0.000470
      4.29426     -2.25393      1.31124         0.000547      0.000701      0.000872
      4.92918     -2.29813      3.51913        -0.000617      0.000485      0.000470
      6.89779     -1.06488      5.11157         0.000568     -0.000193     -0.000491
      7.90759     -0.88287      0.17640         0.000579      0.001724      0.000877
      5.11208     -0.15306      1.02984        -0.000075      0.001996     -0.001523
      3.01196     -0.14869      8.37426         0.000075     -0.001996      0.001523
      6.84511      0.71052      4.82162         0.000291     -0.001423      0.000862
      6.09625      1.28501      1.77326         0.000389     -0.000401      0.000623
      0.21645      0.58111      9.22770        -0.000579     -0.001724     -0.000877
      6.73036      0.00470      6.83447        -0.000417     -0.001125     -0.000343
      4.03243     -0.13730      5.72718        -0.000305     -0.001540     -0.001270
      5.00345     -1.59707      6.44502         0.002173     -0.002123      0.000581
      7.97515      0.88372      0.54194         0.001520     -0.000044     -0.000980
      3.38227     -0.13584      1.59574         0.000255      0.000639      0.000145
      0.71033     -0.31512      0.57827        -0.001701     -0.000530      0.000816
      3.16629     -1.95547      5.53970        -0.000305      0.000483      0.000097
      4.74177     -0.16591      7.80836        -0.000255     -0.000639     -0.000145
      4.27552      1.70459      0.84689         0.000389      0.001326     -0.000413
      2.02779     -1.58677      7.63084        -0.000389      0.000401     -0.000623
      0.14889     -1.18548      8.86216        -0.001520      0.000044      0.000980
      3.84852     -2.00635      8.55722        -0.000389     -0.001326      0.000413
      2.77919     -1.98050      3.06458        -0.000754     -0.002502      0.000142
      6.44647     -1.96250      1.72720         0.000220      0.001512     -0.000601
      1.67757      1.66075      7.67690        -0.000220     -0.001512      0.000601
      5.34486      1.67874      6.33952         0.000754      0.002502     -0.000142
      4.60339      0.73672      2.35629         0.002444     -0.002240      0.000605
      0.09546     -0.25819      3.64685        -0.000813     -0.003122     -0.001899
      8.02858     -0.04356      5.75725         0.000813      0.003122      0.001899
     -1.00040     -0.12753      8.30795         0.003149     -0.001677      0.000034
      9.12444     -0.17423      1.09616        -0.003149      0.001677     -0.000034
      3.52065     -1.03848      7.04781        -0.002444      0.002240     -0.000605
 -----------------------------------------------------------------------------------
    total drift:                               -0.000000     -0.000000     -0.000000
```

Step 2:

```
point 1
DAV:  33    -0.586156655603E+03    0.10177E-05   -0.81054E-07 22095   0.652E-03
   1 F= -.58615666E+03 E0= -.58615666E+03  d E =0.000000E+00
  in kB      -6.01489    -3.70900    -4.46046    -2.38671    18.60551    27.61701
  largest force 109.6 meV/Å
point 2
DAV:  10    -0.586176489252E+03    0.20691E-06   -0.90433E-06 43500   0.134E-02
   1 F= -.58617649E+03 E0= -.58617649E+03  d E =0.000000E+00
  in kB      -6.53684    -7.65432    -8.06611     0.20523    20.76680    29.28517
  largest force 94.0 meV/Å
point 3
DAV:   9    -0.586183325008E+03    0.62538E-06   -0.70548E-06 34035   0.104E-02
   1 F= -.58618333E+03 E0= -.58618333E+03  d E =0.000000E+00
  in kB      -5.74049    -6.73305    -5.48551     0.44596    20.85256    28.36847
  largest force 54.8 meV/Å
point 4
DAV:   9    -0.586185523760E+03    0.76921E-06   -0.42903E-06 25440   0.799E-03
   1 F= -.58618552E+03 E0= -.58618552E+03  d E =0.000000E+00
  in kB      -5.18083    -5.71721    -5.12878    -0.00259    20.60663    28.28677
  largest force 32.8 meV/Å
point 5
DAV:   7    -0.586186000111E+03   -0.17042E-05   -0.10898E-05 39585   0.106E-02
   1 F= -.58618600E+03 E0= -.58618600E+03  d E =0.000000E+00
  in kB      -5.42956    -5.64058    -5.53502     0.00621    20.49539    28.56603
  largest force 11.5 meV/Å
point 6
DAV:   7    -0.586186066420E+03   -0.46991E-06   -0.19391E-06 22110   0.869E-03
   1 F= -.58618607E+03 E0= -.58618607E+03  d E =0.000000E+00
  in kB      -5.52295    -5.69007    -5.71890     0.04231    20.53911    28.47952
  largest force 4.9 meV/Å
```

The last point's cell, positions and forces are:

```
  volume of cell :      355.69
      direct lattice vectors                 reciprocal lattice vectors
     5.093821462 -3.699305557  0.045371608     0.098314943 -0.134736547  0.016961703
     5.123580201  3.738693544  0.000835031     0.097194410  0.134268042  0.035430632
    -2.508017165 -0.652604380  9.353182312    -0.000485596  0.000641610  0.106830039

 POSITION                                       TOTAL-FORCE (eV/Angst)
 -----------------------------------------------------------------------------------
      7.01131     -0.28754      8.82286        -0.000954      0.000204      0.000145
      3.49479      1.68025      8.02526         0.000682      0.000748     -0.000078
     -0.04769     -0.29008      7.23564        -0.000071     -0.000118      0.000304
      1.06228      0.61730      4.42207         0.000441      0.000267     -0.000501
      8.30989     -0.53512      4.07455         0.000468     -0.000181      0.000149
      2.02090     -0.37762      6.31343         0.000681      0.000717      0.000068
      4.82936      1.57182      3.86945         0.001238     -0.000246      0.000220
      3.01578      1.23554      2.96066         0.000088     -0.000293      0.000319
      7.75708     -0.32314      2.16375         0.000071      0.000118     -0.000304
     -0.60050     -0.07809      5.32484        -0.000468      0.000181     -0.000149
      3.98524     -0.23644      3.67267        -0.000541      0.000246     -0.001150
      1.10463     -1.14902      4.62680         0.000296     -0.000033      0.000532
      5.68848     -0.23560      3.08596        -0.000681     -0.000717     -0.000068
      1.30555     -0.34164      2.65281        -0.000313     -0.000560     -0.000345
      2.90475      1.77442      5.80161        -0.000159      0.000020     -0.000419
      4.21459     -2.29347      1.37413        -0.000682     -0.000748      0.000078
      4.80464     -2.38764      3.59778         0.000159     -0.000020      0.000419
      6.64711     -1.23051      4.97731        -0.000441     -0.000267      0.000501
      7.85879     -0.88605      0.17057        -0.000164     -0.000583      0.000287
      5.00248     -0.20858      1.02594        -0.000292     -0.000713      0.000173
      2.70691     -0.40463      8.37345         0.000292      0.000713     -0.000173
      6.60475      0.53580      4.77259        -0.000296      0.000033     -0.000532
      5.99965      1.21976      1.78731        -0.001126     -0.002964      0.000067
     -0.14940      0.27283      9.22882         0.000164      0.000583     -0.000287
      6.40383     -0.27158      6.74658         0.000313      0.000560      0.000345
      3.72415     -0.37678      5.72672         0.000541     -0.000246      0.001150
      4.69361     -1.84876      6.43873        -0.000088      0.000293     -0.000319
      7.91251      0.86012      0.55023        -0.000633     -0.000274      0.000380
      3.27980     -0.19438      1.59499        -0.000004      0.000510     -0.000154
      0.69807     -0.32568      0.57653         0.000954     -0.000204     -0.000145
      2.88003     -2.18503      5.52994        -0.001238      0.000246     -0.000220
      4.42958     -0.41883      7.80440         0.000004     -0.000510      0.000154
      4.21854      1.67748      0.84443        -0.000390     -0.000253     -0.000299
      1.70973     -1.83298      7.61207         0.001126      0.002964     -0.000067
     -0.20312     -1.47334      8.84916         0.000633      0.000274     -0.000380
      3.49085     -2.29070      8.55496         0.000390      0.000253      0.000299
      2.66146     -2.05727      3.11285        -0.000260     -0.000463     -0.000435
      6.35977     -2.01418      1.76846        -0.001173      0.003489      0.000434
      1.34961      1.40096      7.63093         0.001173     -0.003489     -0.000434
      5.04792      1.44405      6.28654         0.000260      0.000463      0.000435
      4.49787      0.67870      2.35574         0.001441     -0.003043      0.001976
     -0.03705     -0.36152      3.67811        -0.002218     -0.001306      0.000259
      7.74644     -0.25170      5.72128         0.002218      0.001306     -0.000259
     -1.34797     -0.41725      8.28947        -0.004806     -0.000116     -0.000879
      9.05735     -0.19596      1.10992         0.004806      0.000116      0.000879
      3.21151     -1.29192      7.04364        -0.001441      0.003043     -0.001976
 -----------------------------------------------------------------------------------
    total drift:                                0.000000     -0.000000     -0.000000
```

Step 3:

```
point 1
DAV:  21    -0.585551342731E+03   -0.47074E-06   -0.27131E-06 23145   0.571E-03
   1 F= -.58555134E+03 E0= -.58555134E+03  d E =0.000000E+00
  in kB      -8.76425    -5.43850    -2.79425    -0.29416    25.78714    31.16729
  largest force 285.3 meV/Å
point 2
DAV:  10    -0.585634180260E+03   -0.19303E-05   -0.99390E-06 39390   0.132E-02
   1 F= -.58563418E+03 E0= -.58563418E+03  d E =0.000000E+00
  in kB      -5.81657    -8.63460    -5.91490     0.09265    25.58456    35.63520
  largest force 275.5 meV/Å
point 3
DAV:  10    -0.585660176281E+03   -0.11146E-05   -0.17712E-05 49035   0.145E-02
   1 F= -.58566018E+03 E0= -.58566018E+03  d E =0.000000E+00
  in kB      -7.36471    -5.75459    -8.59309    -0.72986    28.05176    40.21943
  largest force 111.1 meV/Å
point 4
DAV:  10    -0.585668945685E+03   -0.42778E-06   -0.28794E-06 22170   0.838E-03
   1 F= -.58566895E+03 E0= -.58566895E+03  d E =0.000000E+00
  in kB      -6.84477    -5.76474    -5.83354    -0.04230    30.22067    41.57149
  largest force 46.6 meV/Å
point 5
DAV:   8    -0.585671269960E+03    0.83980E-06   -0.10555E-05 39645   0.147E-02
   1 F= -.58567127E+03 E0= -.58567127E+03  d E =0.000000E+00
  in kB      -6.10703    -5.54242    -5.30966    -0.04837    29.64975    41.01645
  largest force 54.4 meV/Å
point 6
DAV:   9    -0.585671924036E+03   -0.25659E-06   -0.23691E-06 22530   0.589E-03
   1 F= -.58567192E+03 E0= -.58567192E+03  d E =0.000000E+00
  in kB      -5.34398    -5.47998    -5.86711    -0.14171    29.70561    41.02076
  largest force 31.8 meV/Å
point 7
DAV:   8    -0.585672426854E+03    0.12009E-05   -0.41989E-06 25065   0.981E-03
   1 F= -.58567243E+03 E0= -.58567243E+03  d E =0.000000E+00
  in kB      -5.56735    -5.49176    -5.83728     0.24476    29.95122    41.20345
  largest force 26.9 meV/Å
point 8
DAV:   7    -0.585672678022E+03   -0.94970E-06   -0.24981E-06 24030   0.551E-03
   1 F= -.58567268E+03 E0= -.58567268E+03  d E =0.000000E+00
  in kB      -5.74254    -5.55249    -5.53888     0.09507    29.68460    41.14543
  largest force 5.9 meV/Å
```

The last point's cell, positions and forces are:

```
  volume of cell :      354.91
      direct lattice vectors                 reciprocal lattice vectors
     5.087883949 -3.702509136  0.076728765     0.098396204 -0.134537784  0.016214998
     5.125401034  3.748609315  0.000591054     0.096971095  0.134171917  0.044247664
    -2.884899584 -0.987147311  9.315730611    -0.000816590  0.001099604  0.107208949

 POSITION                                       TOTAL-FORCE (eV/Angst)
 -----------------------------------------------------------------------------------
      6.64227     -0.59709      8.82598        -0.001017     -0.000556      0.000710
      3.17958      1.40792      7.93916         0.000552     -0.000388      0.000561
     -0.36081     -0.56054      7.26304        -0.001178      0.000339     -0.001088
      0.87759      0.46164      4.56028         0.002328      0.000549      0.001200
      8.15241     -0.64585      4.04823         0.000017     -0.000706     -0.001847
      1.73014     -0.64196      6.31422         0.002038      0.000758     -0.000159
      4.70582      1.47471      3.87295        -0.000582     -0.002554     -0.003353
      2.92648      1.14790      2.95353        -0.001244      0.000372     -0.002588
      7.68920     -0.38051      2.13001         0.001178     -0.000339      0.001088
     -0.82403     -0.29520      5.34482        -0.000017      0.000706      0.001847
      3.89712     -0.34371      3.65143        -0.001024      0.001138      0.002766
      0.93072     -1.30347      4.65974        -0.000467      0.000908      0.001165
      5.59824     -0.29908      3.07883        -0.002038     -0.000758      0.000159
      1.21448     -0.38878      2.74853         0.002675      0.001266      0.000149
      2.65391      1.55568      5.70137         0.000635      0.001121     -0.000773
      4.14880     -2.34897      1.45389        -0.000552      0.000388     -0.000561
      4.67447     -2.49673      3.69168        -0.000635     -0.001121      0.000773
      6.45080     -1.40269      4.83277        -0.002328     -0.000549     -0.001200
      7.87755     -0.91267      0.14624        -0.000819     -0.001523      0.001278
      4.91606     -0.28879      1.02288         0.000726      0.001089      0.000056
      2.41232     -0.65226      8.37017        -0.000726     -0.001089     -0.000056
      6.39767      0.36242      4.73331         0.000467     -0.000908     -0.001165
      5.91859      1.14358      1.78853         0.001349     -0.001792      0.000167
     -0.54917     -0.02838      9.24681         0.000819      0.001523     -0.001278
      6.11390     -0.55227      6.64452        -0.002675     -0.001266     -0.000149
      3.43127     -0.59734      5.74162         0.001024     -0.001138     -0.002766
      4.40191     -2.08895      6.43952         0.001244     -0.000372      0.002588
      7.88559      0.81105      0.56455         0.000447     -0.001617     -0.001252
      3.20011     -0.26667      1.58081         0.000256      0.002025     -0.000744
      0.68612     -0.34396      0.56707         0.001017      0.000556     -0.000710
      2.62257     -2.41576      5.52010         0.000582      0.002554      0.003353
      4.12828     -0.67438      7.81224        -0.000256     -0.002025      0.000744
      4.18313      1.63183      0.84106        -0.000704      0.001919     -0.000334
      1.40979     -2.08462      7.60452        -0.001349      0.001792     -0.000167
     -0.55721     -1.75209      8.82850        -0.000447      0.001617      0.001252
      3.14526     -2.57287      8.55199         0.000704     -0.001919      0.000334
      2.54464     -2.15185      3.15296         0.000710      0.000325      0.001298
      6.28057     -2.07526      1.84175         0.000604      0.000780      0.002345
      1.04781      1.13421      7.55130        -0.000604     -0.000780     -0.002345
      4.78375      1.21080      6.24009        -0.000710     -0.000325     -0.001298
      4.41144      0.60432      2.34874        -0.000398      0.002287      0.003977
     -0.17441     -0.47679      3.71291        -0.005389     -0.000785     -0.002216
      7.50280     -0.46425      5.68014         0.005389      0.000785      0.002216
     -1.70186     -0.70473      8.25957        -0.001458      0.000488      0.003320
      9.03024     -0.23631      1.13349         0.001458     -0.000488     -0.003320
      2.91694     -1.54537      7.04431         0.000398     -0.002287     -0.003977
 -----------------------------------------------------------------------------------
    total drift:                               -0.000000     -0.000000      0.000000
```

Step 4:

```
point 1
DAV:  24    -0.584759967608E+03    0.13367E-06   -0.32462E-06 23205   0.702E-03
   1 F= -.58475997E+03 E0= -.58475997E+03  d E =0.000000E+00
  in kB     -10.35281     3.80393    -0.83869     4.18083    55.44420    87.67629
  largest force 652.8 meV/Å
point 2
DAV:  11    -0.584993577681E+03    0.43285E-06   -0.12575E-06 22110   0.528E-03
   1 F= -.58499358E+03 E0= -.58499358E+03  d E =0.000000E+00
  in kB      -4.07866    -3.64690    -6.05829    -0.28084    34.65616    50.28106
  largest force 188.8 meV/Å
point 3
DAV:  10    -0.585010289693E+03    0.12612E-05   -0.52390E-06 26670   0.997E-03
   1 F= -.58501029E+03 E0= -.58501029E+03  d E =0.000000E+00
  in kB      -2.54056    -8.81575    -6.83540    -1.47765    35.13313    46.86758
  largest force 109.1 meV/Å
point 4
DAV:  10    -0.585023069026E+03    0.46657E-06   -0.25944E-06 22140   0.796E-03
   1 F= -.58502307E+03 E0= -.58502307E+03  d E =0.000000E+00
  in kB      -7.01108    -7.06409    -7.38419    -0.36436    31.59720    46.74454
  largest force 147.5 meV/Å
point 5
DAV:  10    -0.585053594648E+03   -0.14737E-06   -0.10170E-05 41565   0.137E-02
   1 F= -.58505359E+03 E0= -.58505359E+03  d E =0.000000E+00
  in kB      -7.99116    -6.92140    -8.76360    -0.29165    30.61991    42.70096
  largest force 184.8 meV/Å
point 6
DAV:  10    -0.585066791413E+03   -0.22851E-05   -0.39346E-06 24780   0.933E-03
   1 F= -.58506679E+03 E0= -.58506679E+03  d E =0.000000E+00
  in kB      -8.48184    -6.45111    -4.45914     1.21507    28.91296    37.61067
  largest force 160.1 meV/Å
point 7
DAV:   9    -0.585071168804E+03    0.11412E-05   -0.56708E-06 22140   0.799E-03
   1 F= -.58507117E+03 E0= -.58507117E+03  d E =0.000000E+00
  in kB      -3.28058    -5.52151    -3.42584     1.81482    28.34944    36.81387
  largest force 159.0 meV/Å
point 8
DAV:   9    -0.585079061228E+03    0.10357E-05   -0.14316E-05 43065   0.165E-02
   1 F= -.58507906E+03 E0= -.58507906E+03  d E =0.000000E+00
  in kB      -7.97825    -5.52548    -7.42515     1.26145    26.10708    34.88031
  largest force 139.6 meV/Å
point 9
DAV:   9    -0.585077920186E+03    0.18172E-06   -0.80396E-06 38805   0.119E-02
   1 F= -.58507792E+03 E0= -.58507792E+03  d E =0.000000E+00
  in kB      -8.77710    -4.35802    -6.46805    -1.69541    25.10943    36.35845
  largest force 137.3 meV/Å
point 10
DAV:   9    -0.585092112361E+03   -0.41746E-07   -0.19937E-06 23280   0.523E-03
   1 F= -.58509211E+03 E0= -.58509211E+03  d E =0.000000E+00
  in kB      -6.56949    -4.48600    -5.32017     0.48421    26.24229    36.02171
  largest force 38.0 meV/Å
point 11
DAV:   9    -0.585095839933E+03    0.58320E-06   -0.52810E-06 29865   0.819E-03
   1 F= -.58509584E+03 E0= -.58509584E+03  d E =0.000000E+00
  in kB      -5.34917    -5.64664    -5.28092    -0.13495    25.74648    35.13418
  largest force 61.5 meV/Å
point 12
DAV:   9    -0.585097447342E+03   -0.16505E-06   -0.11720E-05 42540   0.135E-02
   1 F= -.58509745E+03 E0= -.58509745E+03  d E =0.000000E+00
  in kB      -5.71443    -6.45954    -5.58604    -0.05506    24.69112    34.31731
  largest force 35.8 meV/Å
point 13
DAV:   7    -0.585098068497E+03   -0.14111E-05   -0.12475E-05 40440   0.137E-02
   1 F= -.58509807E+03 E0= -.58509807E+03  d E =0.000000E+00
  in kB      -5.21698    -5.59599    -5.74895    -0.30703    24.70149    34.34230
  largest force 35.7 meV/Å
point 14
DAV:   8    -0.585098233930E+03   -0.67658E-06   -0.10015E-06 22140   0.539E-03
   1 F= -.58509823E+03 E0= -.58509823E+03  d E =0.000000E+00
  in kB      -5.39218    -5.96578    -5.14099    -0.28827    24.68404    33.96107
  largest force 17.8 meV/Å
```

The last point's cell, positions and forces are:

```
  volume of cell :      356.69
      direct lattice vectors                 reciprocal lattice vectors
     5.149892160 -3.714742692  0.191850507     0.097240246 -0.133703372  0.013289503
     5.217394999  3.794490003 -0.000350965     0.094420357  0.133717801  0.054587136
    -3.237166154 -1.445767074  9.140966392    -0.002037252  0.002811299  0.109120799

 POSITION                                       TOTAL-FORCE (eV/Angst)
 -----------------------------------------------------------------------------------
      6.42621     -0.98487      8.78647        -0.000437      0.001824     -0.004080
      2.97969      1.13308      7.70148        -0.001845     -0.008373     -0.009963
     -0.60107     -0.82020      7.35013         0.004450      0.000421      0.000170
      0.70334      0.22136      4.76481        -0.002904     -0.000201     -0.015270
      8.21453     -0.75639      4.00284         0.001584      0.006572     -0.003545
      1.34450     -1.26516      6.27571        -0.011219     -0.003161     -0.003516
      4.50961      1.35758      3.82840        -0.004514     -0.001513      0.002367
      2.92792      0.89741      2.83629        -0.002339     -0.000625     -0.005549
      7.73119     -0.54582      1.98234        -0.004450     -0.000421     -0.000170
     -1.08441     -0.60963      5.32962        -0.001584     -0.006572      0.003545
      4.06823     -0.76000      3.29549        -0.002349      0.008676     -0.005741
      0.74995     -1.64085      4.63185        -0.001465     -0.003732      0.003592
      5.78562     -0.10085      3.05675         0.011219      0.003161      0.003516
      1.19279     -0.53775      2.86603        -0.003236     -0.002177      0.001930
      2.55617      1.32560      5.44707         0.004538     -0.000881      0.001193
      4.15043     -2.49910      1.63098         0.001845      0.008373      0.009963
      4.57395     -2.69162      3.88540        -0.004538      0.000881     -0.001193
      6.42678     -1.58738      4.56765         0.002904      0.000201      0.015270
      5.09067     -2.55826      9.17279        -0.003254      0.000407      0.002042
      5.11060     -0.46508      1.08490         0.003698     -0.001625     -0.000026
      2.01952     -0.90094      8.24757        -0.003698      0.001625      0.000026
      6.38018      0.27483      4.70061         0.001465      0.003732     -0.003592
      5.93083      1.19420      1.65336        -0.001082     -0.000504      0.001248
      2.03945      1.19224      0.15968         0.003254     -0.000407     -0.002042
      5.93733     -0.82827      6.46644         0.003236      0.002177     -0.001930
      3.06189     -0.60602      6.03697         0.002349     -0.008676      0.005741
      4.20220     -2.26343      6.49618         0.002339      0.000625      0.005549
      8.00368      0.61869      0.59427         0.001960      0.000287     -0.001133
      3.39872     -0.27581      1.32035        -0.000159     -0.004166      0.000758
      0.70391     -0.38115      0.54599         0.000437     -0.001824      0.004080
      2.62051     -2.72360      5.50407         0.004514      0.001513     -0.002367
      3.73140     -1.09021      8.01211         0.000159      0.004166     -0.000758
      4.25212      1.51343      0.78242         0.001961      0.003178      0.000106
      1.19929     -2.56022      7.67911         0.001082      0.000504     -0.001248
     -0.87356     -1.98471      8.73819        -0.001960     -0.000287      0.001133
      2.87800     -2.87945      8.55005        -0.001961     -0.003178     -0.000106
      2.44816     -2.40261      3.17161        -0.004489     -0.003466      0.006570
      6.20201     -2.15374      2.26786        -0.000364     -0.005829     -0.011878
      0.92811      0.78772      7.06460         0.000364      0.005829      0.011878
      4.68197      1.03659      6.16085         0.004489      0.003466     -0.006570
      4.48843      0.55265      2.26003        -0.015339     -0.003673     -0.008244
     -0.26831     -0.65848      3.74039         0.006184      0.005970      0.003400
      7.39843     -0.70754      5.59208        -0.006184     -0.005970     -0.003400
     -2.08193     -1.04228      8.13586         0.004761      0.012741     -0.007744
      9.21205     -0.32374      1.19661        -0.004761     -0.012741      0.007744
      2.64169     -1.91867      7.07244         0.015339      0.003673      0.008244
 -----------------------------------------------------------------------------------
    total drift:                                0.000000      0.000000     -0.000000
```

The table follows the longest of each kind of bond that the unstrained crystal has, which are the contacts within 1.2 times an atom's nearest distance and under 1 Å longer than the sum of the covalent radii, or else under 1.1 times that sum, counting only a cation's distances to anions. Together, the steps are:

| strain (%) | stress (GPa) | energy (meV/atom) | volume (Å³/atom) | space group | longest Ho–H (Å) | longest Re–H (Å) |
| --- | --- | --- | --- | --- | --- | --- |
| 0.00 | -0.011 | 0.00 | 7.818 | C2/c | 2.642 | 1.897 |
| 5.33 | 1.734 | 2.23 | 7.767 | P-1 | 2.767 | 1.910 |
| 10.64 | 3.511 | 9.03 | 7.732 | P-1 | 2.910 | 1.923 |
| 15.96 | 5.074 | 20.19 | 7.715 | P-1 | 3.045 | 1.933 |
| 21.58 | 4.198 | 32.67 | 7.754 | P-1 | 3.256 | 1.915 |

In the relaxed steps the other five stresses stay within 0.049 GPa of the unstrained cell's. The first step's rise in stress over its strain is 32.7 GPa, where the elastic tensor, calculated separately, gives 31.2 for a very small one. The work of a step is the mean of stress times volume at its two ends, times its logarithmic strain, summed over the components. Up to step 3 that comes to 20.1 meV per atom, against a rise in energy of 20.2.

The highest stress is 5.07 GPa, at step 3, so the peak lies at a strain between 10.6 and 21.6%. The curve doesn't bend steadily downwards before it, so the steps set no upper limit, and the strength is at least that. At step 4 the bond that has stretched most in proportion, which need not be the longest, is Ho–H, from 2.33 Å at rest to 3.26. By the last relaxed step a new bond has formed, Ho–H, from 3.75 Å at rest to 2.38, so the structure is rearranging and not only stretching. A contact that was no bond at rest counts as a new one once it comes from beyond 1.25 to within 1.15 times its atom's nearest distance at rest, or from beyond 1.5 to within 1.2, if it is then under 1 Å longer than the sum of the covalent radii.

### All the loads

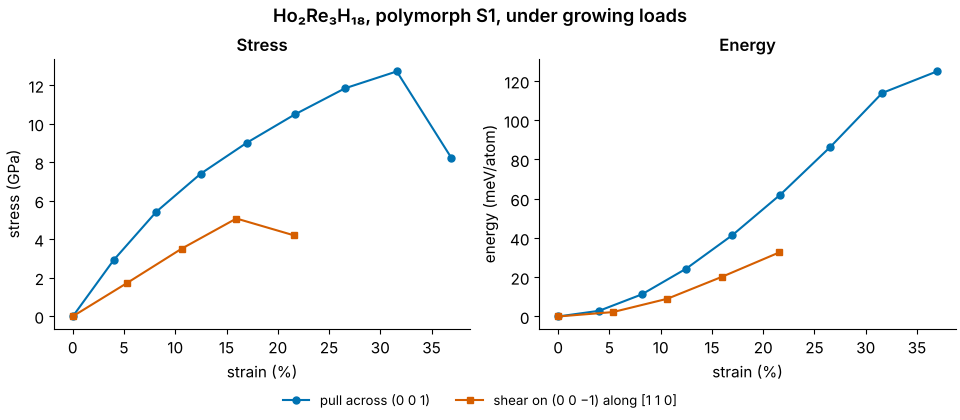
The stress (left) and the energy (right) of polymorph S1 along each load, with the other strains and the atoms relaxed at every step. A curve's peak, which lies near its highest point, is its ideal strength.

In this unpolarised calculation the cell at rest is gapless, but its bands meet the Fermi level only between this mesh's points, so any part that a Fermi surface plays is missed. A distortion or another functional may open a gap. These strengths are for a perfect crystal at 0 K, with its symmetry kept, and along these loads alone. The weakest direction may be another, and vibrations and flaws would lower them all. Their ranges come from the steps' size alone, and leave out the k-mesh and the functional's error.

## Thermal expansion and heat capacity of polymorph S1

The phonons here are calculated in the learned interatomic potential that was used for the structure search.

A harmonic crystal doesn't expand. A real one does because its frequencies change with strain, so that straining it can lower the phonons' free energy at the cost of some elastic energy. Two routes are taken. The first expands to first order about the static structure, which gives every direction. The second finds the least of the free energy over several volumes, which also gives the bulk modulus against temperature, but it keeps the static shape of the cell at each volume. Neither includes the change of frequency that the phonons' own amplitudes bring.

### Polymorph S1

The structure (C2/c, 46 atoms) was taken from DFT and relaxed again in the learned potential, since phonons need a structure at rest in the forces that are used. Its volume went from 7.818 to 7.772 Å³ per atom, a change of −0.6%, and the furthest that an atom moved within the cell was 0.058 Å. The conventional cell is then a = 10.216, b = 7.405 and c = 9.630 Å, with α = 90.0°, β = 101.0° and γ = 90.0°.

The force constants come from moving each of the 46 atoms of the primitive cell by ±0.02 Å along three axes, in a supercell of 736 atoms whose shortest repeat is 19.2 Å. On a mesh of 8×8×6 wave vectors, which avoids Γ, the frequencies reach 61.49 THz and average 28.60 THz. The lowest is 0.27 THz, so none is imaginary.

The mesh's modes are spread as follows, per atom of the crystal. Each mode is divided among the elements by their shares of its kinetic energy.

| Frequency (THz) | All | H | Ho | Re |
| --- | --- | --- | --- | --- |
| 0.00 to 2.05 | 0.1107 | 0.0023 | 0.0589 | 0.0495 |
| 2.05 to 4.10 | 0.3788 | 0.0075 | 0.1724 | 0.1990 |
| 4.10 to 6.15 | 0.1626 | 0.0031 | 0.0279 | 0.1316 |
| 8.20 to 10.25 | 0.0136 | 0.0131 | 0.0000 | 0.0004 |
| 10.25 to 12.30 | 0.0305 | 0.0294 | 0.0001 | 0.0010 |
| 12.30 to 14.35 | 0.0887 | 0.0877 | 0.0004 | 0.0005 |
| 14.35 to 16.40 | 0.1282 | 0.1266 | 0.0003 | 0.0013 |
| 16.40 to 18.45 | 0.0773 | 0.0769 | 0.0001 | 0.0003 |
| 18.45 to 20.50 | 0.1236 | 0.1228 | 0.0001 | 0.0007 |
| 20.50 to 22.55 | 0.1432 | 0.1425 | 0.0001 | 0.0007 |
| 22.55 to 24.60 | 0.1466 | 0.1461 | 0.0001 | 0.0005 |
| 24.60 to 26.65 | 0.1150 | 0.1147 | 0.0001 | 0.0003 |
| 26.65 to 28.70 | 0.1472 | 0.1468 | 0.0001 | 0.0002 |
| 28.70 to 30.75 | 0.2035 | 0.2029 | 0.0002 | 0.0004 |
| 30.75 to 32.80 | 0.0491 | 0.0490 | 0.0000 | 0.0001 |
| 32.80 to 34.85 | 0.0813 | 0.0810 | 0.0001 | 0.0002 |
| 34.85 to 36.89 | 0.0870 | 0.0867 | 0.0001 | 0.0001 |
| 36.89 to 38.94 | 0.0870 | 0.0863 | 0.0000 | 0.0006 |
| 38.94 to 40.99 | 0.0435 | 0.0434 | 0.0000 | 0.0001 |
| 43.04 to 45.09 | 0.0290 | 0.0289 | 0.0000 | 0.0001 |
| 45.09 to 47.14 | 0.1014 | 0.1010 | 0.0000 | 0.0005 |
| 47.14 to 49.19 | 0.0435 | 0.0433 | 0.0000 | 0.0001 |
| 57.39 to 59.44 | 0.2448 | 0.2430 | 0.0000 | 0.0018 |
| 59.44 to 61.49 | 0.3639 | 0.3626 | 0.0000 | 0.0013 |

#### Heat capacity and entropy

With x = hν/kT, a mode adds k·x²eˣ/(eˣ − 1)² to the heat capacity, k[x/(eˣ − 1) − ln(1 − e⁻ˣ)] to the entropy, and hν/2 + kT ln(1 − e⁻ˣ) to the free energy. These are averaged over the mesh, and given per atom. The mean square frequency is 1210.49 THz², which corresponds to a Debye temperature of (h/k)·√(5⟨ν²⟩/3) = 2156 K.

| T (K) | Free energy (meV) | Energy (meV) | Entropy (k) | Cv (k) | Cv (J/(g K)) |
| --- | --- | --- | --- | --- | --- |
| 0 | 177.40 | 177.40 | 0.0000 | 0.0000 | 0.0000 |
| 30 | 177.35 | 177.52 | 0.0636 | 0.1543 | 0.0325 |
| 40 | 177.27 | 177.69 | 0.1211 | 0.2488 | 0.0525 |
| 50 | 177.14 | 177.94 | 0.1856 | 0.3299 | 0.0696 |
| 75 | 176.56 | 178.81 | 0.3482 | 0.4684 | 0.0988 |
| 100 | 175.65 | 179.92 | 0.4956 | 0.5555 | 0.1172 |
| 125 | 174.44 | 181.20 | 0.6273 | 0.6273 | 0.1323 |
| 150 | 172.96 | 182.63 | 0.7480 | 0.6985 | 0.1473 |
| 200 | 169.25 | 185.96 | 0.9696 | 0.8523 | 0.1798 |
| 250 | 164.62 | 189.99 | 1.1774 | 1.0169 | 0.2145 |
| 300 | 159.12 | 194.72 | 1.3773 | 1.1809 | 0.2491 |
| 350 | 152.76 | 200.15 | 1.5712 | 1.3371 | 0.2820 |
| 400 | 145.58 | 206.23 | 1.7594 | 1.4825 | 0.3127 |
| 450 | 137.61 | 212.91 | 1.9418 | 1.6163 | 0.3409 |
| 500 | 128.86 | 220.14 | 2.1186 | 1.7385 | 0.3667 |
| 600 | 109.14 | 236.06 | 2.4549 | 1.9502 | 0.4114 |
| 700 | 86.61 | 253.64 | 2.7689 | 2.1227 | 0.4477 |
| 800 | 61.48 | 272.55 | 3.0618 | 2.2621 | 0.4771 |
| 900 | 33.90 | 292.55 | 3.3350 | 2.3746 | 0.5009 |
| 1000 | 4.05 | 313.42 | 3.5900 | 2.4656 | 0.5201 |

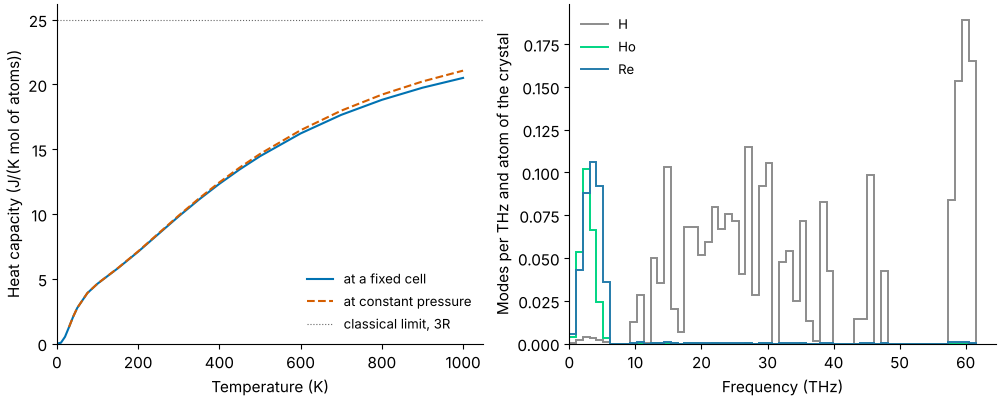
The lattice's heat capacity in S1 (left), and the density of the phonons from which it comes, divided among the elements by their shares of each mode's kinetic energy (right).

#### Stiffness

The cell was strained by ±0.6% in each of the six Voigt directions, with shears as engineering strains, and its atoms were relaxed each time. x, y and z are the Cartesian axes in which the conventional cell's unit vectors are a = (1.000, 0.000, 0.000), b = (0.000, 1.000, 0.000), c = (−0.191, 0.000, 0.982). Stresses are in GPa, and positive in tension.

| Strain | xx | yy | zz | yz | xz | xy | Energy (meV/atom) | Largest shift (Å) |
| --- | --- | --- | --- | --- | --- | --- | --- | --- |
| +xx | 0.831 | 0.312 | 0.338 | 0.000 | −0.128 | 0.000 | 0.123 | 0.012 |
| −xx | −0.864 | −0.323 | −0.353 | 0.000 | 0.128 | 0.000 | 0.126 | 0.012 |
| +yy | 0.312 | 0.989 | 0.238 | 0.000 | −0.020 | 0.000 | 0.147 | 0.013 |
| −yy | −0.322 | −1.021 | −0.252 | 0.000 | 0.017 | 0.000 | 0.150 | 0.013 |
| +zz | 0.341 | 0.240 | 0.636 | 0.000 | −0.101 | 0.000 | 0.095 | 0.010 |
| −zz | −0.354 | −0.251 | −0.663 | 0.000 | 0.098 | 0.000 | 0.098 | 0.010 |
| +yz | −0.001 | −0.001 | −0.003 | 0.181 | −0.002 | 0.034 | 0.028 | 0.010 |
| −yz | −0.001 | −0.001 | −0.003 | −0.181 | −0.002 | −0.034 | 0.028 | 0.010 |
| +xz | −0.130 | −0.019 | −0.103 | 0.000 | 0.240 | 0.000 | 0.036 | 0.010 |
| −xz | 0.124 | 0.018 | 0.096 | 0.000 | −0.244 | 0.000 | 0.037 | 0.010 |
| +xy | −0.003 | −0.001 | −0.003 | 0.034 | −0.002 | 0.266 | 0.040 | 0.011 |
| −xy | −0.004 | −0.001 | −0.003 | −0.034 | −0.002 | −0.266 | 0.040 | 0.011 |

Each column of the stiffness is the difference between two such stresses over 0.012. So C₁₁ = (0.831 − (−0.864))/0.012 = 141.3 GPa. Making the matrix symmetric and giving it the relaxed structure's symmetry changes no entry by more than 0.2 GPa.

| C (GPa) | xx | yy | zz | yz | xz | xy |
| --- | --- | --- | --- | --- | --- | --- |
| xx | 141.3 | 52.9 | 57.7 | 0.0 | −21.3 | 0.0 |
| yy | 52.9 | 167.5 | 40.8 | 0.0 | −3.1 | 0.0 |
| zz | 57.7 | 40.8 | 108.3 | 0.0 | −16.6 | 0.0 |
| yz | 0.0 | 0.0 | 0.0 | 30.2 | 0.0 | 5.6 |
| xz | −21.3 | −3.1 | −16.6 | 0.0 | 40.3 | 0.0 |
| xy | 0.0 | 0.0 | 0.0 | 5.6 | 0.0 | 44.3 |

Its least eigenvalue is 28.2 GPa, so it resists every strain. Its inverse is the compliance S, and one over the sum of S's upper left nine entries is the static bulk modulus under even pressure, 72.4 GPa.

#### Grüneisen parameters

The force constants were calculated again in each of the twelve strained cells. A mode with eigenvector e and angular frequency ω then has γᵢ = −⟨e|∂D/∂εᵢ|e⟩/(2ω²) = −∂ln ω/∂εᵢ, where D is the dynamical matrix, and its volume parameter is the mean of γ along x, y and z. The optical modes at Γ are these. Each tensor is given the relaxed structure's symmetry, since a supercell can have less. Modes within 0.005 THz share their mean. No separate long-range electric term is added to the phonons, so the splitting of longitudinal from transverse optical modes is missing at Γ and rough near it.

| Mode | THz | Mostly | γ xx | γ yy | γ zz | γ volume |
| --- | --- | --- | --- | --- | --- | --- |
| 4 | 1.63 | Ho 54% | −0.03 | 1.15 | 0.64 | 0.59 |
| 5 | 1.70 | Ho 61% | 0.62 | 0.31 | 1.36 | 0.76 |
| 6 | 2.11 | Re 66% | 2.25 | 2.67 | 0.43 | 1.79 |
| 7 | 2.34 | Re 50% | 1.15 | 0.65 | 1.29 | 1.03 |
| 8 | 2.40 | Re 71% | 1.77 | 3.55 | 1.90 | 2.41 |
| 9 | 2.46 | Ho 94% | 1.58 | 1.73 | 0.88 | 1.40 |
| 10 | 2.47 | Re 49% | 1.58 | 1.73 | 0.88 | 1.40 |
| 11 | 2.61 | Ho 94% | 0.73 | 1.30 | 0.59 | 0.87 |
| 12 | 2.67 | Ho 72% | 0.16 | 1.66 | 2.54 | 1.45 |
| 13 | 2.68 | Ho 57% | −0.03 | 3.02 | 1.34 | 1.44 |
| 14 | 2.73 | Ho 73% | −1.18 | 1.87 | 1.66 | 0.78 |
| 15 | 3.14 | Ho 50% | 1.24 | 0.36 | 0.35 | 0.65 |
| 16 | 3.33 | Re 53% | 2.09 | 0.37 | 0.11 | 0.86 |
| 17 | 3.34 | Re 78% | 1.05 | 0.98 | 1.94 | 1.33 |
| 18 | 3.60 | Ho 54% | 0.98 | 1.52 | 1.36 | 1.28 |
| 19 | 3.61 | Re 87% | 0.26 | 0.86 | 0.92 | 0.68 |
| 20 | 3.65 | Ho 60% | 1.13 | 0.51 | 0.89 | 0.84 |
| 21 | 3.74 | Re 73% | 1.07 | 1.32 | 1.58 | 1.32 |
| 22 | 3.79 | Re 72% | 2.19 | 1.01 | 1.36 | 1.52 |
| 23 | 4.07 | Re 70% | 1.06 | 1.72 | 1.64 | 1.47 |
| 24 | 4.39 | Ho 53% | 2.55 | 1.53 | 0.82 | 1.63 |
| 25 | 4.42 | Re 91% | 0.73 | 3.16 | 0.99 | 1.63 |
| 26 | 4.45 | Re 80% | 1.31 | 1.05 | 1.25 | 1.20 |
| 27 | 4.46 | Re 92% | 0.43 | 1.04 | 1.17 | 0.88 |
| 28 | 4.53 | Re 94% | 0.09 | 2.58 | 1.04 | 1.24 |
| 29 | 5.25 | Re 79% | 1.86 | 1.05 | 0.77 | 1.23 |
| 30 | 5.58 | Re 97% | 1.62 | 0.64 | 1.14 | 1.13 |
| 31 | 10.16 | H 96% | 1.02 | 0.09 | −0.49 | 0.21 |
| 32 | 10.51 | H 96% | 1.12 | 0.05 | −0.08 | 0.36 |
| 33 | 12.36 | H 99% | −1.49 | 1.58 | 1.86 | 0.65 |
| 34 | 12.63 | H 98% | −1.19 | 1.11 | 1.16 | 0.36 |
| 35 | 13.25 | H 99% | 1.25 | 2.18 | −0.71 | 0.91 |
| 36 | 13.39 | H 99% | 0.74 | 2.74 | −0.59 | 0.96 |
| 37 | 14.21 | H 99% | −0.52 | −0.02 | 0.73 | 0.06 |
| 38 | 14.48 | H 99% | −0.13 | −0.19 | 0.33 | 0.00 |
| 39 | 14.69 | H 99% | 0.84 | 0.64 | 0.81 | 0.76 |
| 40 | 15.33 | H 99% | 0.56 | −0.18 | 0.87 | 0.42 |
| 41 | 15.36 | H 99% | 0.68 | 0.14 | 1.13 | 0.65 |
| 42 | 15.39 | H 99% | 0.79 | 0.05 | 0.40 | 0.42 |
| 43 | 17.32 | H 99% | −0.54 | 1.04 | 1.25 | 0.59 |
| 44 | 17.90 | H 100% | −0.28 | 0.79 | 0.87 | 0.46 |
| 45 | 18.02 | H 99% | 0.02 | 0.85 | 0.94 | 0.61 |
| 46 | 18.69 | H 100% | −0.19 | 1.00 | 0.85 | 0.55 |
| 47 | 18.76 | H 99% | 0.53 | −0.19 | 0.67 | 0.34 |
| 48 | 18.78 | H 99% | 0.20 | 0.38 | 0.20 | 0.26 |
| 49 | 19.07 | H 99% | −0.36 | 0.06 | 0.77 | 0.16 |
| 50 | 19.44 | H 100% | −0.07 | 1.10 | 0.71 | 0.58 |
| 51 | 20.20 | H 99% | 0.74 | 0.03 | 0.38 | 0.38 |
| 52 | 20.58 | H 99% | 0.86 | 0.27 | 0.53 | 0.56 |
| 53 | 21.06 | H 99% | 0.15 | 0.77 | 0.49 | 0.47 |
| 54 | 21.19 | H 99% | 0.56 | 1.60 | 0.58 | 0.91 |
| 55 | 21.87 | H 100% | 0.44 | −0.38 | 0.96 | 0.34 |
| 56 | 22.17 | H 100% | −0.30 | 1.12 | 0.62 | 0.48 |
| 57 | 22.40 | H 100% | −0.28 | 1.28 | 0.69 | 0.56 |
| 58 | 22.52 | H 99% | 0.80 | 0.81 | 0.52 | 0.71 |
| 59 | 22.66 | H 100% | 0.42 | 0.57 | 0.65 | 0.55 |
| 60 | 22.87 | H 99% | 0.67 | 1.00 | 0.44 | 0.70 |
| 61 | 23.56 | H 100% | 0.10 | 0.26 | 0.59 | 0.31 |
| 62 | 24.02 | H 100% | −0.04 | 0.29 | 0.35 | 0.20 |
| 63 | 24.33 | H 100% | 0.17 | 0.21 | 0.34 | 0.24 |
| 64 | 24.33 | H 100% | 0.25 | 0.03 | 0.66 | 0.31 |
| 65 | 24.55 | H 100% | 0.39 | 1.03 | 0.18 | 0.54 |
| 66 | 24.59 | H 100% | 0.26 | 0.86 | 0.13 | 0.42 |
| 67 | 24.69 | H 100% | 0.17 | −0.37 | 1.08 | 0.29 |
| 68 | 25.19 | H 100% | 0.17 | 0.27 | 0.17 | 0.20 |
| 69 | 26.38 | H 100% | 0.78 | −0.09 | 0.49 | 0.39 |
| 70 | 26.66 | H 100% | 0.29 | 0.34 | 0.39 | 0.34 |
| 71 | 26.78 | H 100% | 0.28 | 0.25 | 0.15 | 0.23 |
| 72 | 27.03 | H 100% | 0.46 | 0.25 | 0.33 | 0.35 |
| 73 | 27.36 | H 100% | 0.12 | 1.23 | 0.57 | 0.64 |
| 74 | 27.48 | H 100% | 0.07 | 0.91 | 0.51 | 0.50 |
| 75 | 27.54 | H 100% | 0.34 | 0.72 | 0.25 | 0.44 |
| 76 | 27.69 | H 100% | 0.46 | 0.60 | 0.17 | 0.41 |
| 77 | 28.59 | H 100% | 1.00 | 1.12 | 0.86 | 1.00 |
| 78 | 29.20 | H 99% | 0.97 | 0.85 | 0.77 | 0.86 |
| 79 | 29.34 | H 100% | 0.68 | 1.09 | 0.62 | 0.79 |
| 80 | 29.40 | H 99% | 1.18 | 0.88 | 0.75 | 0.94 |
| 81 | 29.74 | H 100% | 0.36 | 0.67 | 0.41 | 0.48 |
| 82 | 29.81 | H 100% | 0.74 | 0.96 | 0.55 | 0.75 |
| 83 | 30.59 | H 100% | 0.60 | 0.21 | 0.10 | 0.30 |
| 84 | 30.63 | H 100% | 0.55 | 0.20 | 0.17 | 0.31 |
| 85 | 30.67 | H 100% | 0.72 | 0.14 | −0.01 | 0.28 |
| 86 | 30.72 | H 100% | 0.69 | 0.12 | 0.03 | 0.28 |
| 87 | 32.59 | H 100% | 1.09 | 0.55 | 0.40 | 0.68 |
| 88 | 32.60 | H 100% | 0.95 | 0.40 | 0.39 | 0.58 |
| 89 | 32.65 | H 100% | 0.71 | 0.19 | 0.43 | 0.45 |
| 90 | 32.88 | H 100% | 0.75 | 0.26 | 0.44 | 0.48 |
| 91 | 33.34 | H 100% | 0.95 | 0.27 | 0.29 | 0.50 |
| 92 | 34.61 | H 100% | 1.20 | 1.39 | 0.71 | 1.10 |
| 93 | 35.11 | H 100% | 1.18 | 1.84 | 0.81 | 1.27 |
| 94 | 35.26 | H 100% | 1.12 | 1.72 | 0.74 | 1.19 |
| 95 | 35.49 | H 100% | 1.11 | 1.61 | 0.67 | 1.13 |
| 96 | 36.22 | H 100% | 1.08 | 0.65 | 0.91 | 0.88 |
| 97 | 37.96 | H 99% | 0.49 | 1.67 | 0.63 | 0.93 |
| 98 | 38.03 | H 100% | 0.45 | 1.74 | 0.65 | 0.95 |
| 99 | 38.32 | H 99% | 0.46 | 1.54 | 0.67 | 0.89 |
| 100 | 38.41 | H 99% | 0.41 | 1.64 | 0.66 | 0.91 |
| 101 | 39.08 | H 100% | 0.82 | 0.19 | 0.36 | 0.46 |
| 102 | 39.28 | H 100% | 0.77 | 0.23 | 0.40 | 0.47 |
| 103 | 43.36 | H 100% | 0.78 | 0.43 | 1.62 | 0.94 |
| 104 | 45.49 | H 100% | 0.62 | 0.35 | 1.17 | 0.71 |
| 105 | 45.65 | H 99% | 0.30 | 0.25 | 0.55 | 0.37 |
| 106 | 45.72 | H 99% | 0.60 | 0.30 | 1.25 | 0.72 |
| 107 | 45.87 | H 100% | 0.34 | 0.50 | 0.56 | 0.47 |
| 108 | 45.92 | H 100% | 0.31 | 0.49 | 0.56 | 0.45 |
| 109 | 47.97 | H 100% | 0.66 | 0.33 | 1.44 | 0.81 |
| 110 | 48.01 | H 100% | 0.63 | 0.32 | 1.48 | 0.81 |
| 111 | 57.73 | H 99% | 0.50 | 0.33 | 0.32 | 0.38 |
| 112 | 57.78 | H 99% | 0.53 | 0.32 | 0.24 | 0.36 |
| 113 | 57.86 | H 98% | 0.57 | 0.24 | 0.19 | 0.33 |
| 114 | 57.94 | H 98% | 0.63 | 0.22 | 0.13 | 0.32 |
| 115 | 58.63 | H 99% | 0.26 | 0.32 | 0.29 | 0.29 |
| 116 | 58.74 | H 99% | 0.31 | 0.33 | 0.32 | 0.32 |
| 117 | 58.84 | H 99% | 0.36 | 0.30 | 0.24 | 0.30 |
| 118 | 58.98 | H 100% | 0.41 | 0.25 | 0.32 | 0.33 |
| 119 | 59.20 | H 100% | 0.27 | 0.45 | 0.18 | 0.30 |
| 120 | 59.31 | H 99% | 0.40 | 0.35 | 0.18 | 0.31 |
| 121 | 59.44 | H 100% | 0.13 | 0.64 | 0.04 | 0.27 |
| 122 | 59.44 | H 100% | 0.13 | 0.64 | 0.04 | 0.27 |
| 123 | 59.47 | H 99% | 0.30 | 0.35 | 0.22 | 0.29 |
| 124 | 59.69 | H 100% | 0.12 | 0.60 | 0.00 | 0.24 |
| 125 | 59.76 | H 100% | 0.38 | 0.47 | 0.05 | 0.30 |
| 126 | 59.86 | H 100% | 0.47 | 0.29 | 0.16 | 0.31 |
| 127 | 60.14 | H 100% | 0.55 | 0.26 | 0.19 | 0.33 |
| 128 | 60.14 | H 100% | 0.55 | 0.26 | 0.19 | 0.33 |
| 129 | 60.33 | H 100% | 0.48 | 0.27 | 0.19 | 0.31 |
| 130 | 60.34 | H 100% | 0.48 | 0.27 | 0.19 | 0.31 |
| 131 | 60.45 | H 100% | 0.35 | 0.31 | 0.27 | 0.31 |
| 132 | 60.86 | H 100% | 0.31 | 0.16 | 0.04 | 0.17 |
| 133 | 60.94 | H 100% | 0.12 | 0.28 | 0.35 | 0.25 |
| 134 | 60.99 | H 100% | 0.35 | 0.08 | −0.04 | 0.13 |
| 135 | 61.14 | H 100% | 0.25 | 0.22 | 0.14 | 0.20 |
| 136 | 61.33 | H 100% | 0.39 | 0.14 | 0.08 | 0.20 |
| 137 | 61.36 | H 100% | 0.30 | 0.15 | 0.09 | 0.18 |
| 138 | 61.49 | H 100% | 0.33 | 0.15 | 0.11 | 0.20 |

Over the whole mesh, with the branches numbered by frequency at each wave vector:

| Branch | Range (THz) | Mean γ | Its standard deviation | Heat capacity at 300 K (k) | Mostly |
| --- | --- | --- | --- | --- | --- |
| 1 | 0.27 to 1.55 | 1.24 | 0.34 | 0.997 | Ho 54% |
| 2 | 0.29 to 1.70 | 1.12 | 0.28 | 0.996 | Ho 55% |
| 3 | 0.55 to 1.94 | 1.20 | 0.26 | 0.995 | Ho 53% |
| 4 | 1.30 to 2.06 | 1.06 | 0.25 | 0.993 | Ho 55% |
| 5 | 1.52 to 2.14 | 1.30 | 0.31 | 0.992 | Ho 51% |
| 6 | 1.96 to 2.24 | 1.44 | 0.28 | 0.991 | Ho 50% |
| 7 | 2.04 to 2.34 | 1.49 | 0.30 | 0.990 | Re 52% |
| 8 | 2.21 to 2.46 | 1.52 | 0.24 | 0.988 | Ho 52% |
| 9 | 2.31 to 2.53 | 1.38 | 0.26 | 0.988 | Ho 53% |
| 10 | 2.40 to 2.60 | 1.33 | 0.24 | 0.987 | Ho 53% |
| 11 | 2.50 to 2.73 | 1.12 | 0.20 | 0.986 | Ho 53% |
| 12 | 2.65 to 2.87 | 1.04 | 0.24 | 0.984 | Ho 52% |
| 13 | 2.72 to 3.01 | 1.05 | 0.23 | 0.983 | Ho 54% |
| 14 | 2.76 to 3.10 | 1.06 | 0.30 | 0.982 | Ho 58% |
| 15 | 3.00 to 3.29 | 1.02 | 0.23 | 0.980 | Ho 52% |
| 16 | 3.14 to 3.33 | 1.12 | 0.14 | 0.978 | Re 56% |
| 17 | 3.22 to 3.43 | 1.23 | 0.16 | 0.976 | Re 59% |
| 18 | 3.34 to 3.60 | 1.10 | 0.16 | 0.974 | Re 63% |
| 19 | 3.49 to 3.68 | 1.09 | 0.19 | 0.973 | Re 61% |
| 20 | 3.60 to 3.77 | 1.12 | 0.13 | 0.972 | Re 63% |
| 21 | 3.64 to 3.91 | 1.30 | 0.18 | 0.970 | Re 59% |
| 22 | 3.71 to 3.99 | 1.25 | 0.17 | 0.969 | Re 63% |
| 23 | 4.01 to 4.18 | 1.35 | 0.12 | 0.965 | Re 79% |
| 24 | 4.11 to 4.37 | 1.33 | 0.14 | 0.963 | Re 76% |
| 25 | 4.21 to 4.45 | 1.32 | 0.08 | 0.961 | Re 75% |
| 26 | 4.30 to 4.50 | 1.34 | 0.13 | 0.960 | Re 81% |
| 27 | 4.43 to 4.63 | 1.31 | 0.11 | 0.958 | Re 77% |
| 28 | 4.49 to 4.72 | 1.20 | 0.11 | 0.956 | Re 77% |
| 29 | 5.07 to 5.41 | 1.03 | 0.10 | 0.944 | Re 89% |
| 30 | 5.23 to 5.58 | 1.06 | 0.05 | 0.940 | Re 93% |
| 31 | 10.12 to 10.32 | 0.22 | 0.03 | 0.804 | H 97% |
| 32 | 10.23 to 10.50 | 0.25 | 0.05 | 0.800 | H 97% |
| 33 | 12.30 to 12.44 | 0.52 | 0.04 | 0.729 | H 99% |
| 34 | 12.44 to 12.63 | 0.46 | 0.06 | 0.722 | H 99% |
| 35 | 13.25 to 13.54 | 0.85 | 0.03 | 0.693 | H 99% |
| 36 | 13.33 to 13.71 | 0.97 | 0.04 | 0.688 | H 99% |
| 37 | 14.24 to 14.54 | 0.28 | 0.13 | 0.653 | H 99% |
| 38 | 14.33 to 14.65 | 0.23 | 0.10 | 0.649 | H 99% |
| 39 | 14.60 to 14.99 | 0.30 | 0.15 | 0.642 | H 99% |
| 40 | 14.89 to 15.30 | 0.34 | 0.08 | 0.630 | H 99% |
| 41 | 15.00 to 15.36 | 0.46 | 0.05 | 0.625 | H 98% |
| 42 | 15.31 to 15.68 | 0.52 | 0.04 | 0.613 | H 99% |
| 43 | 17.32 to 17.64 | 0.60 | 0.04 | 0.542 | H 99% |
| 44 | 17.60 to 17.96 | 0.61 | 0.07 | 0.530 | H 100% |
| 45 | 17.93 to 18.24 | 0.51 | 0.07 | 0.521 | H 99% |
| 46 | 18.18 to 18.64 | 0.47 | 0.02 | 0.507 | H 99% |
| 47 | 18.64 to 18.83 | 0.25 | 0.05 | 0.497 | H 99% |
| 48 | 18.71 to 18.95 | 0.24 | 0.04 | 0.495 | H 99% |
| 49 | 18.98 to 19.64 | 0.45 | 0.11 | 0.477 | H 99% |
| 50 | 19.44 to 19.70 | 0.60 | 0.04 | 0.468 | H 100% |
| 51 | 20.20 to 20.64 | 0.40 | 0.03 | 0.441 | H 99% |
| 52 | 20.33 to 20.76 | 0.46 | 0.04 | 0.437 | H 99% |
| 53 | 20.92 to 21.30 | 0.67 | 0.09 | 0.417 | H 99% |
| 54 | 21.11 to 21.41 | 0.63 | 0.08 | 0.411 | H 99% |
| 55 | 21.51 to 22.02 | 0.35 | 0.04 | 0.400 | H 99% |
| 56 | 21.80 to 22.26 | 0.49 | 0.03 | 0.386 | H 100% |
| 57 | 22.14 to 22.48 | 0.54 | 0.03 | 0.380 | H 100% |
| 58 | 22.21 to 22.65 | 0.57 | 0.05 | 0.377 | H 100% |
| 59 | 22.62 to 23.03 | 0.62 | 0.06 | 0.366 | H 99% |
| 60 | 22.77 to 23.15 | 0.64 | 0.04 | 0.360 | H 99% |
| 61 | 23.31 to 23.58 | 0.33 | 0.04 | 0.347 | H 100% |
| 62 | 23.54 to 24.12 | 0.30 | 0.04 | 0.336 | H 100% |
| 63 | 24.03 to 24.42 | 0.30 | 0.02 | 0.326 | H 100% |
| 64 | 24.24 to 24.51 | 0.32 | 0.03 | 0.321 | H 100% |
| 65 | 24.43 to 24.77 | 0.43 | 0.07 | 0.315 | H 100% |
| 66 | 24.55 to 24.90 | 0.45 | 0.04 | 0.312 | H 100% |
| 67 | 24.72 to 25.40 | 0.30 | 0.06 | 0.304 | H 100% |
| 68 | 25.09 to 25.72 | 0.23 | 0.01 | 0.295 | H 100% |
| 69 | 26.14 to 26.66 | 0.32 | 0.03 | 0.270 | H 100% |
| 70 | 26.22 to 26.69 | 0.33 | 0.03 | 0.266 | H 100% |
| 71 | 26.68 to 27.05 | 0.32 | 0.03 | 0.259 | H 100% |
| 72 | 26.88 to 27.18 | 0.36 | 0.05 | 0.254 | H 100% |
| 73 | 27.25 to 27.46 | 0.54 | 0.05 | 0.247 | H 100% |
| 74 | 27.36 to 27.58 | 0.52 | 0.04 | 0.244 | H 100% |
| 75 | 27.54 to 27.69 | 0.47 | 0.03 | 0.241 | H 100% |
| 76 | 27.61 to 27.72 | 0.44 | 0.02 | 0.240 | H 100% |
| 77 | 28.54 to 28.90 | 0.96 | 0.03 | 0.218 | H 100% |
| 78 | 29.01 to 29.32 | 0.92 | 0.05 | 0.209 | H 100% |
| 79 | 29.28 to 29.54 | 0.78 | 0.07 | 0.204 | H 100% |
| 80 | 29.37 to 29.66 | 0.77 | 0.14 | 0.201 | H 100% |
| 81 | 29.59 to 29.77 | 0.68 | 0.14 | 0.199 | H 100% |
| 82 | 29.67 to 29.88 | 0.77 | 0.08 | 0.197 | H 100% |
| 83 | 30.57 to 30.66 | 0.28 | 0.02 | 0.182 | H 100% |
| 84 | 30.57 to 30.66 | 0.29 | 0.02 | 0.182 | H 100% |
| 85 | 30.64 to 30.70 | 0.28 | 0.01 | 0.181 | H 100% |
| 86 | 30.65 to 30.72 | 0.29 | 0.02 | 0.181 | H 100% |
| 87 | 32.59 to 32.65 | 0.44 | 0.01 | 0.149 | H 100% |
| 88 | 32.62 to 32.74 | 0.49 | 0.10 | 0.148 | H 100% |
| 89 | 32.65 to 33.00 | 0.59 | 0.11 | 0.146 | H 100% |
| 90 | 32.85 to 33.05 | 0.53 | 0.05 | 0.144 | H 100% |
| 91 | 33.27 to 33.83 | 0.65 | 0.14 | 0.136 | H 100% |
| 92 | 34.27 to 34.61 | 1.06 | 0.06 | 0.123 | H 100% |
| 93 | 35.11 to 35.24 | 1.24 | 0.02 | 0.115 | H 100% |
| 94 | 35.25 to 35.32 | 1.19 | 0.01 | 0.114 | H 100% |
| 95 | 35.37 to 35.50 | 1.12 | 0.02 | 0.112 | H 100% |
| 96 | 35.50 to 36.19 | 0.93 | 0.07 | 0.107 | H 100% |
| 97 | 37.91 to 38.00 | 0.92 | 0.01 | 0.086 | H 99% |
| 98 | 37.93 to 38.03 | 0.92 | 0.01 | 0.085 | H 100% |
| 99 | 38.31 to 38.37 | 0.89 | 0.01 | 0.082 | H 99% |
| 100 | 38.36 to 38.41 | 0.90 | 0.00 | 0.082 | H 99% |
| 101 | 39.07 to 39.23 | 0.47 | 0.01 | 0.075 | H 100% |
| 102 | 39.24 to 39.29 | 0.47 | 0.00 | 0.074 | H 100% |
| 103 | 43.39 to 44.17 | 0.97 | 0.02 | 0.045 | H 100% |
| 104 | 44.70 to 45.54 | 0.93 | 0.17 | 0.038 | H 99% |
| 105 | 45.50 to 45.65 | 0.41 | 0.08 | 0.036 | H 99% |
| 106 | 45.56 to 45.70 | 0.44 | 0.11 | 0.036 | H 99% |
| 107 | 45.87 to 45.96 | 0.45 | 0.00 | 0.035 | H 100% |
| 108 | 45.90 to 46.04 | 0.46 | 0.00 | 0.035 | H 100% |
| 109 | 47.93 to 48.01 | 0.81 | 0.00 | 0.027 | H 100% |
| 110 | 48.00 to 48.02 | 0.81 | 0.00 | 0.027 | H 100% |
| 111 | 57.63 to 57.75 | 0.39 | 0.00 | 0.008 | H 99% |
| 112 | 57.70 to 57.84 | 0.38 | 0.01 | 0.008 | H 99% |
| 113 | 57.85 to 57.91 | 0.32 | 0.00 | 0.008 | H 98% |
| 114 | 57.89 to 58.00 | 0.32 | 0.00 | 0.008 | H 98% |
| 115 | 58.57 to 58.76 | 0.29 | 0.01 | 0.007 | H 99% |
| 116 | 58.67 to 58.82 | 0.30 | 0.01 | 0.007 | H 99% |
| 117 | 58.80 to 58.98 | 0.30 | 0.01 | 0.007 | H 99% |
| 118 | 58.86 to 59.04 | 0.31 | 0.01 | 0.007 | H 100% |
| 119 | 59.16 to 59.34 | 0.31 | 0.01 | 0.007 | H 99% |
| 120 | 59.25 to 59.39 | 0.29 | 0.01 | 0.007 | H 99% |
| 121 | 59.35 to 59.48 | 0.28 | 0.01 | 0.007 | H 100% |
| 122 | 59.41 to 59.59 | 0.28 | 0.01 | 0.007 | H 100% |
| 123 | 59.46 to 59.69 | 0.28 | 0.01 | 0.007 | H 100% |
| 124 | 59.56 to 59.78 | 0.28 | 0.01 | 0.007 | H 100% |
| 125 | 59.72 to 60.04 | 0.28 | 0.01 | 0.006 | H 100% |
| 126 | 59.76 to 60.13 | 0.30 | 0.02 | 0.006 | H 100% |
| 127 | 60.08 to 60.19 | 0.31 | 0.02 | 0.006 | H 100% |
| 128 | 60.13 to 60.27 | 0.32 | 0.01 | 0.006 | H 100% |
| 129 | 60.24 to 60.38 | 0.32 | 0.02 | 0.006 | H 100% |
| 130 | 60.29 to 60.46 | 0.33 | 0.02 | 0.006 | H 100% |
| 131 | 60.41 to 60.69 | 0.28 | 0.02 | 0.006 | H 100% |
| 132 | 60.68 to 60.91 | 0.23 | 0.03 | 0.006 | H 100% |
| 133 | 60.88 to 60.94 | 0.19 | 0.02 | 0.006 | H 100% |
| 134 | 60.91 to 61.00 | 0.18 | 0.04 | 0.006 | H 100% |
| 135 | 61.00 to 61.26 | 0.21 | 0.02 | 0.005 | H 100% |
| 136 | 61.15 to 61.33 | 0.19 | 0.02 | 0.005 | H 100% |
| 137 | 61.30 to 61.42 | 0.19 | 0.02 | 0.005 | H 100% |
| 138 | 61.36 to 61.49 | 0.18 | 0.01 | 0.005 | H 100% |

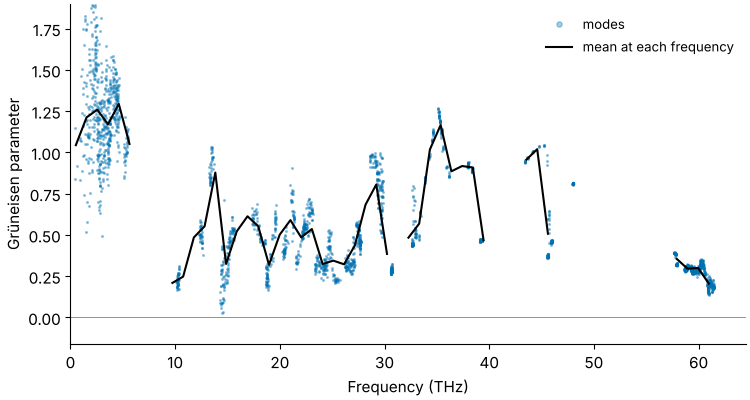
The volume Grüneisen parameters of 2,500 modes of S1 picked at random from the mesh, of which 5 lie outside the plot. A positive one softens as the crystal swells. Modes with a negative one hold 0.0% of the heat capacity at 300 K.

#### Expansion to first order

Warming at a fixed cell builds up a thermal pressure, positive in compression, whose slope with temperature is Σ c·γᵢ/V over the modes, where c is a mode's heat capacity. Letting the cell yield turns that into α = S·Σ c·γ/V. At 300 K, Cv = 1.1809 k per atom and V = 7.772 Å³ per atom, so Cv/V = 2.0977 MPa/K.

| Direction | γ, weighted by heat capacity | Thermal pressure's slope (MPa/K) | α (10⁻⁶/K) |
| --- | --- | --- | --- |
| xx | 0.785 | 1.646 | 3.48 |
| yy | 1.030 | 2.161 | 9.25 |
| zz | 0.830 | 1.741 | 10.19 |
| yz | 0.000 | 0.000 | 0.00 |
| xz | −0.199 | −0.416 | −3.60 |
| xy | 0.000 | 0.000 | 0.00 |

The first three add up to a volume coefficient of 22.9×10⁻⁶/K, and the shears are engineering strains. The tensor's principal values are 3.0, 9.3, 10.6×10⁻⁶/K. Zero-point motion alone swells the static cell by 2.20% in volume. The heat capacity at constant pressure adds T·V·α·C·α, which is 0.0076 k per atom at 300 K.

| T (K) | γ = αBV/Cv | α along a (10⁻⁶/K) | along b | along c | α volume | Volume over the static one (%) | Cp (J/(K mol of atoms)) |
| --- | --- | --- | --- | --- | --- | --- | --- |
| 30 | 1.182 | 1.85 | 1.16 | 1.20 | 4.48 | 2.200 | 1.283 |
| 40 | 1.163 | 2.44 | 2.09 | 2.25 | 7.10 | 2.206 | 2.069 |
| 50 | 1.150 | 2.90 | 2.92 | 3.16 | 9.31 | 2.214 | 2.744 |
| 75 | 1.126 | 3.64 | 4.34 | 4.67 | 12.94 | 2.242 | 3.899 |
| 100 | 1.096 | 3.99 | 5.19 | 5.51 | 14.95 | 2.277 | 4.627 |
| 125 | 1.056 | 4.09 | 5.82 | 6.16 | 16.27 | 2.316 | 5.228 |
| 150 | 1.010 | 4.04 | 6.37 | 6.79 | 17.32 | 2.358 | 5.824 |
| 200 | 0.919 | 3.78 | 7.39 | 8.10 | 19.22 | 2.450 | 7.115 |
| 250 | 0.844 | 3.56 | 8.36 | 9.41 | 21.08 | 2.551 | 8.499 |
| 300 | 0.791 | 3.48 | 9.25 | 10.62 | 22.92 | 2.661 | 9.882 |
| 350 | 0.752 | 3.52 | 10.06 | 11.69 | 24.68 | 2.780 | 11.204 |
| 400 | 0.724 | 3.65 | 10.78 | 12.63 | 26.34 | 2.907 | 12.440 |
| 450 | 0.702 | 3.83 | 11.41 | 13.44 | 27.87 | 3.043 | 13.583 |
| 500 | 0.686 | 4.04 | 11.95 | 14.15 | 29.26 | 3.186 | 14.632 |
| 600 | 0.661 | 4.49 | 12.84 | 15.27 | 31.63 | 3.491 | 16.463 |
| 700 | 0.644 | 4.92 | 13.50 | 16.10 | 33.53 | 3.817 | 17.973 |
| 800 | 0.631 | 5.30 | 14.01 | 16.72 | 35.03 | 4.160 | 19.210 |
| 900 | 0.621 | 5.63 | 14.40 | 17.20 | 36.22 | 4.516 | 20.225 |
| 1000 | 0.614 | 5.90 | 14.70 | 17.56 | 37.18 | 4.884 | 21.062 |

Under 30 K the mesh is too coarse for the few modes that count.

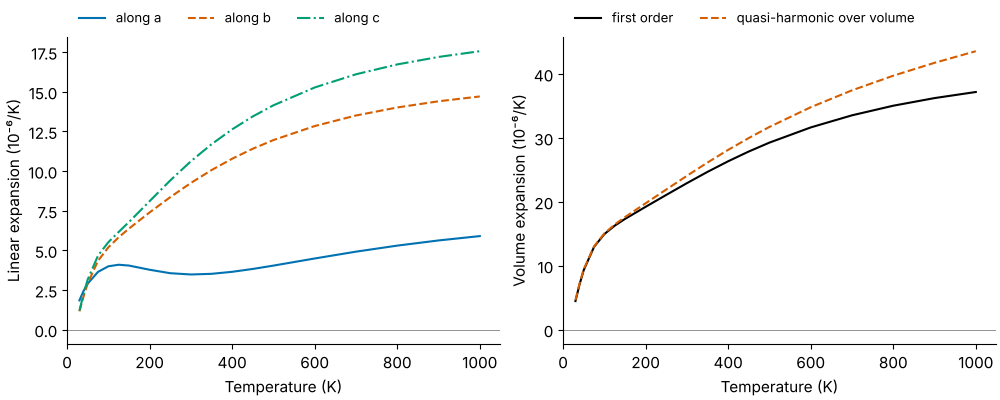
The coefficients of thermal expansion of S1, along the conventional cell's axes to first order (left) and of its volume (right). The quasi-harmonic curve ends where its least free energy leaves the volumes in the fit, or at 1,000 K.

#### The quasi-harmonic approximation over volume

At each of these volumes the cell's shape and the atoms were relaxed in the static potential, and the phonons were calculated again. Energies are in meV per atom, the static one being measured from the static minimum.

| Change (%) | Volume (Å³/atom) | Static energy | Static pressure (GPa) | Lowest mode (THz) | Mean (THz) | Phonons' free energy at 0 K | 300 K | 600 K | 900 K | In the fit |
| --- | --- | --- | --- | --- | --- | --- | --- | --- | --- | --- |
| −3.5 | 7.500 | 2.31 | 2.802 | 0.28 | 29.052 | 180.23 | 162.47 | 113.48 | 39.48 | yes |
| −2.0 | 7.617 | 0.73 | 1.537 | 0.28 | 28.853 | 178.99 | 161.04 | 111.66 | 37.17 | yes |
| −1.0 | 7.695 | 0.18 | 0.746 | 0.27 | 28.723 | 178.18 | 160.07 | 110.38 | 35.51 | yes |
| 0.0 | 7.772 | 0.00 | 0.001 | 0.27 | 28.597 | 177.40 | 159.12 | 109.15 | 33.92 | yes |
| 1.0 | 7.850 | 0.17 | −0.700 | 0.27 | 28.476 | 176.65 | 158.21 | 107.96 | 32.38 | yes |
| 2.0 | 7.928 | 0.67 | −1.363 | 0.27 | 28.360 | 175.93 | 157.35 | 106.84 | 30.94 | yes |
| 3.5 | 8.044 | 2.01 | −2.289 | 0.26 | 28.188 | 174.86 | 156.05 | 105.13 | 28.72 | yes |
| 5.0 | 8.161 | 3.99 | −3.138 | 0.26 | 28.017 | 173.81 | 154.75 | 103.39 | 26.44 | yes |
| 7.0 | 8.316 | 7.54 | −4.159 | 0.26 | 27.800 | 172.46 | 153.08 | 101.14 | 23.49 | yes |
| 9.5 | 8.511 | 13.28 | −5.283 | 0.25 | 27.540 | 170.85 | 151.07 | 98.41 | 19.90 | yes |

The static energy is fitted by a third-order Birch–Murnaghan curve, which gives the calculated pressures within 0.01 GPa, and the phonons' free energy by a parabola, which misses it at 300 K by at most 0.032 meV per atom. Their sum F is least at the equilibrium volume. There B = V·∂²F/∂V², α = (∂s/∂V)/B with s the entropy, and Cp = Cv + T·V·B·α².

| T (K) | Volume (Å³/atom) | B (GPa) | α volume (10⁻⁶/K) | The same to first order | Cp (J/(K mol of atoms)) |
| --- | --- | --- | --- | --- | --- |
| 0 | 7.9451 | 68.3 | 0.0 | 0.0 | 0.000 |
| 50 | 7.9466 | 68.2 | 9.4 | 9.3 | 2.814 |
| 75 | 7.9488 | 68.1 | 13.0 | 12.9 | 3.954 |
| 100 | 7.9516 | 68.0 | 15.1 | 14.9 | 4.671 |
| 125 | 7.9549 | 67.9 | 16.4 | 16.3 | 5.268 |
| 150 | 7.9582 | 67.7 | 17.6 | 17.3 | 5.866 |
| 200 | 7.9658 | 67.4 | 19.8 | 19.2 | 7.171 |
| 250 | 7.9741 | 67.0 | 21.9 | 21.1 | 8.571 |
| 300 | 7.9832 | 66.6 | 24.1 | 22.9 | 9.970 |
| 350 | 7.9933 | 66.2 | 26.1 | 24.7 | 11.304 |
| 400 | 8.0042 | 65.7 | 28.1 | 26.3 | 12.550 |
| 450 | 8.0158 | 65.2 | 30.0 | 27.9 | 13.699 |
| 500 | 8.0282 | 64.7 | 31.7 | 29.3 | 14.753 |
| 600 | 8.0549 | 63.6 | 34.8 | 31.6 | 16.588 |
| 700 | 8.0840 | 62.5 | 37.4 | 33.5 | 18.099 |
| 800 | 8.1153 | 61.4 | 39.7 | 35.0 | 19.337 |
| 900 | 8.1484 | 60.2 | 41.7 | 36.2 | 20.353 |
| 1000 | 8.1833 | 59.1 | 43.6 | 37.2 | 21.194 |

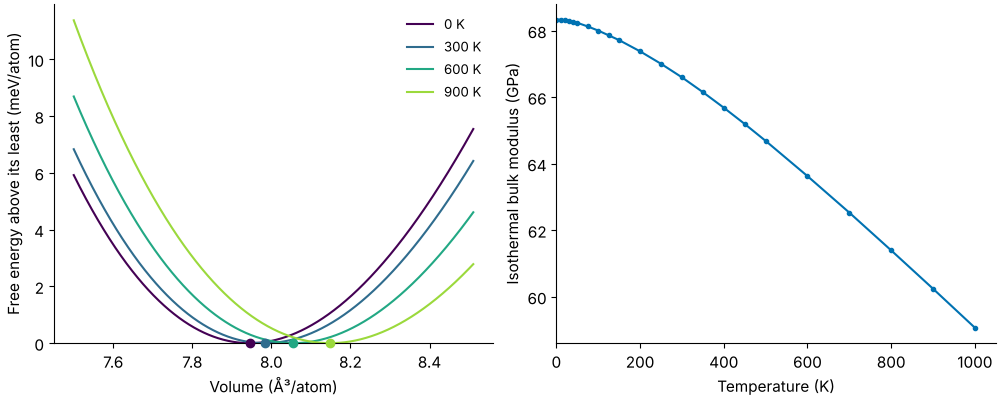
The fitted quasi-harmonic free energy of S1 against volume, each curve measured from its own lowest value, with a dot on each minimum that lies inside the range (left). The bulk modulus is the curvature at the minimum (right).

#### Error bars

The first-order calculation was repeated with a supercell of 368 atoms, a mesh of 6×6×4 and strains of ±1.0%. Its lowest mode is 0.38 THz. At 300 K the two runs give the following.

| Run | α along a (10⁻⁶/K) | along b | along c | α volume | γ = αBV/Cv | Static B (GPa) | Cp (J/(K mol of atoms)) | Entropy (J/(K mol of atoms)) |
| --- | --- | --- | --- | --- | --- | --- | --- | --- |
| Main | 3.48 | 9.25 | 10.62 | 22.92 | 0.79 | 72.37 | 9.88 | 11.45 |
| Repeated | 5.97 | 8.67 | 8.99 | 23.24 | 0.80 | 72.41 | 9.88 | 11.45 |

The fit over volume was repeated without an outer volume.

| Fit | B (GPa) | α volume (10⁻⁶/K) |
| --- | --- | --- |
| All volumes | 66.60 | 24.06 |
| Without the smallest | 66.47 | 24.19 |
| Without the largest | 66.91 | 23.97 |

The potential was tested against r²SCAN+rVV10 in a cell of 46 atoms of S1, at rest and with every atom moved at random by about 0.06 Å along each axis, one way and then the opposite way. The part of the forces that changes sign is harmonic, and the part that keeps its sign is anharmonic.

| Part | DFT's rms force (eV/Å) | The potential's over DFT's, by least squares | Rms miss |
| --- | --- | --- | --- |
| Harmonic | 0.9649 | 1.01 | 2% |
| Anharmonic | 0.1510 | 1.00 | 5% |

Scaling each set of constants to match DFT gives a further row. The expansion goes as the cubic constants over the square of the harmonic ones, γ as their plain ratio, B as the harmonic ones, and the entropy as −1.5R times their logarithm.

| Value | Source | Arithmetic | Change |
| --- | --- | --- | --- |
| Volume expansion, first order (10⁻⁶/K) | supercell, mesh and strain | 23.24 − 22.92 | 0.32 |
| Volume expansion, first order (10⁻⁶/K) | the two theories | 24.06 − 22.92 | 1.14 |
| Volume expansion, first order (10⁻⁶/K) | the potential against DFT | 22.92 × (1.01²/1.00 − 1) | 0.46 |
| Volume expansion, quasi-harmonic over volume (10⁻⁶/K) | the two theories | 22.92 − 24.06 | −1.14 |
| Volume expansion, quasi-harmonic over volume (10⁻⁶/K) | the fit's range | 24.19 − 24.06 | 0.13 |
| Volume expansion, quasi-harmonic over volume (10⁻⁶/K) | the potential against DFT | 24.06 × (1.01²/1.00 − 1) | 0.48 |
| Grüneisen parameter, αBV/Cv | supercell, mesh and strain | 0.80 − 0.79 | 0.01 |
| Grüneisen parameter, αBV/Cv | the two theories | 1.14 × 0.0345, which is BV/Cv in 10⁶ K | 0.04 |
| Grüneisen parameter, αBV/Cv | the potential against DFT | 0.79 × (1.01/1.00 − 1) | 0.01 |
| Cp (J/(K mol of atoms)) | supercell, mesh and strain | 9.88 − 9.88 | 0.00 |
| Cp (J/(K mol of atoms)) | the expansion's bar | 2 × 1.27/22.92 × 0.06, which is Cp − Cv | 0.01 |
| Vibrational entropy (J/(K mol of atoms)) | supercell, mesh and strain | 11.45 − 11.45 | 0.00 |
| Vibrational entropy (J/(K mol of atoms)) | the potential against DFT | 1.5R × ln 1.01 | 0.12 |
| Static bulk modulus (GPa) | supercell, mesh and strain | 72.41 − 72.37 | 0.04 |
| Static bulk modulus (GPa) | the potential against DFT | 72.37 × (1/1.01 − 1) | −0.72 |
| Bulk modulus, quasi-harmonic over volume (GPa) | the fit's range | 66.91 − 66.60 | 0.31 |
| Bulk modulus, quasi-harmonic over volume (GPa) | the potential against DFT | 66.60 × (1/1.01 − 1) | −0.66 |

A value's bar is the root of the sum of the squares of its changes, and at least one in the last place that is printed.

### The polymorph's values

| At 300 K | Value | Error bar | The bar covers |
| --- | --- | --- | --- |
| Volume expansion, first order (10⁻⁶/K) | 22.9 | ±1.3 | supercell, mesh and strain; the two theories; the potential against DFT |
| Volume expansion, quasi-harmonic over volume (10⁻⁶/K) | 24.1 | ±1.2 | the two theories; the fit's range; the potential against DFT |
| Grüneisen parameter, αBV/Cv | 0.79 | ±0.04 | supercell, mesh and strain; the two theories; the potential against DFT |
| Cp (J/(K mol of atoms)) | 9.88 | ±0.01 | supercell, mesh and strain; the expansion's bar |
| Vibrational entropy (J/(K mol of atoms)) | 11.45 | ±0.12 | supercell, mesh and strain; the potential against DFT |
| Static bulk modulus (GPa) | 72.4 | ±0.7 | supercell, mesh and strain; the potential against DFT |
| Bulk modulus, quasi-harmonic over volume (GPa) | 66.6 | ±0.7 | the fit's range; the potential against DFT |
| Cp (J/(g K)) | 0.251 | ±0.001 | supercell, mesh and strain; the expansion's bar |
| Debye temperature of the hot limit, from the mean square frequency (K) | 2156 | not calculated | nothing |

The linear expansion of S1 at 300 K, to first order and in 10⁻⁶/K, is:

| Run | Along a | Along b | Along c | Least principal value | Middle | Greatest |
| --- | --- | --- | --- | --- | --- | --- |
| Main | 3.5 | 9.3 | 10.6 | 3.0 | 9.3 | 10.6 |
| Repeated with other settings | 6.0 | 8.7 | 9.0 | 5.4 | 8.7 | 9.1 |

As a test, six supercells were drawn from the harmonic phonons' own distribution of displacements, with zero-point motion. This is the rms force that the harmonic constants miss in them, as a share of the whole, at the first of 100, 300 and 600 K where it passes 40%. A large share need not shift an element's mean frequency much.

| T (K) | All atoms of S1 | H | Ho | Re |
| --- | --- | --- | --- | --- |
| 100 | 35% | 34% | 43% | 35% |
| 600 | 41% | 41% | 51% | 39% |

No bar covers anharmonicity beyond the quasi-harmonic level or the functional's error. The test against DFT enters only as overall ratios of the forces in a fixed cell, and strains nothing, so the potential's error can be far over these bars, most of all in the bulk modulus. In S1 41% of the rms force at 600 K isn't harmonic, so its values at that temperature and above are rough. For Ho in S1 43% of the rms force isn't harmonic at 100 K, so that element's motion is rough from there. No separate long-range electric term is added to the phonons, so the splitting of longitudinal from transverse optical modes is missing at Γ and rough near it. Values above room temperature assume that the phase survives. The electrons' heat capacity is left out.

## Electron–phonon coupling and superconductivity of Ho2Re3H18 in polymorph S1

Structure: S1 (C2/c), 46 atoms

Phonons scatter a metal's electrons between states at the Fermi level, and the strength λ of that scattering sets their extra mass and whether they pair. It is λ = N Σ ⟨|∂H/∂q|²⟩/ω², summed over the modes of a supercell, where N is its density of states for one spin, q is a mode's mass-weighted amplitude, and the mean is over pairs of states at the Fermi level.

The modes are sorted by frequency into groups. A group's modes are displaced together, each by A/ω with a random sign, so that the mean square change ΔH of the Hamiltonian is A² times the group's sum, apart from cross terms that average out over patterns of signs. A is set so that no atom moves by more than 0.04 Å. VASP calculates each arrangement forward and reversed. Its Hamiltonian is rebuilt among the states at rest within 2 eV of the Fermi level, from its levels and the overlaps of the smooth orbitals, and ΔH is half the difference of the two.

Gaussians stand for the Fermi surface, and their width is their standard deviation. S is the weighted sum of |ΔH|² over pairs of different states, and P their weight. Pairs that lie too close in wave vector for the supercell to tell apart have the rest of the weight, n² − P, where n is the mesh's own density of states. They take D, the variance of the states' own shifts. So the mean square is [S + (n² − P) D]/n², or S/P where P exceeds n².

The modes are those of the learned potential PET-MAD. The same runs correct their stiffness: r is DFT's restoring work on a group, −Σ F·u over the atoms' forces and displacements, over the potential's, which is A² for each mode. A group's coupling is then λ = N × mean square/(A² r), and its frequency is the potential's times √r.

### The density of states

The electron density of the primitive cell of 46 atoms was converged on a mesh of 11×11×7, in r²SCAN+rVV10:

```
ENCUT = 500
EDIFF = 1.38e-06
NBANDS = 123
ISMEAR = 0
SIGMA = 0.15
METAGGA = R2SCAN
LUSE_VDW = True
BPARAM = 11.95
CPARAM = 0.0093
```

```
       N       E                     dE             d eps       ncg     rms          rms(c)
DAV:   1    -0.586612916270E+03   -0.58661E+03   -0.48137E+00101520   0.898E+00    0.274E+01
DAV:   2    -0.586458089782E+03    0.15483E+00   -0.76081E-01116310   0.244E+00    0.284E+01
DAV:   3    -0.586458984297E+03   -0.89451E-03   -0.75231E-02 83850   0.559E-01    0.269E+01
DAV:   4    -0.586456687715E+03    0.22966E-02   -0.20210E-01103920   0.126E+00    0.181E+01
DAV:   5    -0.586468360303E+03   -0.11673E-01   -0.20349E-01117690   0.138E+00    0.841E+00
DAV:   6    -0.586440241937E+03    0.28118E-01   -0.77873E-02115770   0.818E-01    0.693E+00
DAV:   7    -0.586441056213E+03   -0.81428E-03   -0.40722E-03 83790   0.191E-01    0.714E+00
DAV:   8    -0.586440936617E+03    0.11960E-03   -0.26699E-04104880   0.444E-02    0.664E+00
DAV:   9    -0.586440861664E+03    0.74953E-04   -0.50975E-05102180   0.245E-02    0.619E+00
DAV:  10    -0.586440819349E+03    0.42315E-04   -0.11575E-04 97200   0.364E-02    0.498E+00
DAV:  11    -0.586440805395E+03    0.13954E-04   -0.10469E-05101250   0.947E-03    0.481E+00
DAV:  12    -0.586440634738E+03    0.17066E-03   -0.10521E-04 84600   0.331E-02    0.387E+00
DAV:  13    -0.586440429973E+03    0.20477E-03   -0.29936E-04 96660   0.545E-02    0.243E+00
DAV:  14    -0.586440358622E+03    0.71351E-04   -0.14459E-04 84810   0.361E-02    0.150E+00
DAV:  15    -0.586440314665E+03    0.43957E-04   -0.98572E-05 98610   0.307E-02    0.562E-01
DAV:  16    -0.586440294814E+03    0.19852E-04   -0.22419E-05 91590   0.134E-02    0.159E-01
DAV:  17    -0.586440294559E+03    0.25439E-06   -0.85787E-07 61740   0.312E-03
   1 F= -.58644029E+03 E0= -.58642894E+03  d E =-.227145E-01
 E-fermi :   4.1998
```

| Gaussians' width (eV) | States per eV, spin and cell at the Fermi level |
| --- | --- |
| 0.05 | 0.1749 |
| 0.1 | 0.9712 |
| 0.15 | 1.1380 |
| 0.2 | 1.2329 |
| 0.3 | 1.4237 |

With Gaussians of 0.1 eV, from −1 to +1 eV about the Fermi level in steps of 0.05 eV, it is:

```
2.828 3.411 4.019 4.503 4.669 4.399 3.768 3.043 2.527 2.353 2.414 2.476 2.363 2.062 1.696 1.434 1.341 1.316 1.220 1.058 0.971 1.045 1.188 1.250 1.207 1.190 1.306 1.528 1.750 1.897 1.923 1.777 1.444 1.000 0.578 0.277 0.109 0.036 0.013 0.019 0.053
```

λ and the Sommerfeld coefficient take the density of states at 0.15 eV, 0.049 per eV and atom. The carriers' calculation, which interpolates the bands, has 0.077 at 300 K, a difference that isn't counted in the bars.

### The main supercell, of 138 atoms

Its vectors are 10.30, 10.68 and 12.11 Å long. The potential's phonons, in THz, are:

```
0.61 0.61 0.88 0.88 1.28 1.28 1.40 1.40 1.40 1.48 1.48 1.53 1.65 1.69 1.73 1.73
1.81 1.81 1.90 1.98 1.98 1.98 2.02 2.02 2.10 2.11 2.11 2.19 2.19 2.19 2.29 2.29
2.36 2.48 2.63 2.63 2.69 2.69 2.75 2.75 2.79 2.82 2.88 2.88 2.96 3.01 3.01 3.04
3.07 3.09 3.09 3.12 3.25 3.25 3.27 3.32 3.32 3.45 3.53 3.53 3.53 3.62 3.62 3.65
3.81 3.81 3.87 3.93 3.93 3.94 3.94 3.98 4.00 4.01 4.01 4.13 4.13 4.30 4.31 4.31
4.53 4.90 4.90 4.96 5.03 5.03 5.16 11.79 11.79 11.96 12.13 12.13 12.31 12.73 12.81 12.81
12.97 13.13 13.13 13.98 13.98 14.10 14.13 14.18 14.18 14.24 14.56 14.56 14.73 14.96 14.96 16.15
16.51 16.51 16.62 16.71 16.71 16.81 16.91 16.91 17.26 17.26 17.55 17.59 17.59 17.78 17.83 17.83
17.97 18.22 18.34 18.34 18.52 18.74 18.74 19.15 19.44 19.44 19.47 19.53 19.53 19.60 19.60 19.70
19.77 19.77 20.01 20.32 20.32 20.45 20.54 20.54 20.54 20.65 20.82 20.82 20.86 20.93 20.93 21.07
21.07 21.19 21.58 21.58 21.58 22.00 22.00 22.08 22.15 22.15 22.30 22.57 22.67 22.69 22.69 22.96
22.96 23.26 23.26 23.32 23.34 23.34 23.43 24.37 24.47 24.47 24.80 24.80 25.00 25.30 25.36 25.43
25.43 25.54 25.54 25.64 25.77 25.79 25.79 25.95 25.95 25.99 25.99 26.15 26.23 26.23 26.31 26.80
27.04 27.04 27.17 27.21 27.21 27.43 27.51 27.51 27.64 27.64 27.76 27.92 27.93 27.93 28.03 28.03
28.04 28.47 28.47 28.54 28.63 28.63 28.67 29.18 29.33 29.33 29.39 29.54 29.54 29.82 29.82 30.00
30.00 30.12 30.36 30.75 31.11 31.11 31.30 31.34 31.40 31.40 31.44 31.44 31.49 31.65 31.65 32.63
32.63 32.74 32.74 32.75 32.94 33.39 33.53 33.53 33.69 33.74 33.74 33.93 33.93 33.93 34.11 34.11
34.21 34.48 34.63 34.63 34.73 34.73 34.82 35.53 35.63 35.63 35.69 35.81 35.81 36.03 36.11 36.11
36.19 36.19 36.29 37.33 37.33 37.37 37.61 37.61 37.69 37.76 37.76 37.76 38.02 38.02 38.03 42.74
42.90 42.90 43.11 43.11 43.13 43.53 43.53 43.55 43.68 43.68 43.70 43.99 43.99 44.10 44.14 44.20
44.20 46.30 46.58 46.58 46.89 46.89 47.08 54.46 54.46 54.50 54.54 54.54 54.71 54.91 54.95 54.95
55.03 55.03 55.40 55.51 55.51 55.56 55.56 55.60 55.70 55.70 55.75 55.75 55.77 55.85 55.96 56.02
56.10 56.14 56.14 56.19 56.19 56.30 56.43 56.46 56.46 56.50 56.56 56.56 56.62 56.62 56.62 56.69
56.69 56.95 56.95 56.95 57.01 57.01 57.04 57.12 57.12 57.13 57.25 57.25 57.27 58.55 58.74 58.74
58.79 58.87 58.87 59.43 59.49 59.49 59.69 59.70 59.70 59.81 59.84 59.84 59.84 59.88 59.88 60.10
60.10 60.14 60.45 60.45 60.50 61.22 61.22 61.25 61.48 61.48 61.53
```

| Group | Modes | From (THz) | To (THz) | Geometric mean (THz) | Share on H | Share on Ho | Share on Re |
| --- | --- | --- | --- | --- | --- | --- | --- |
| 1 | 33 | 0.61 | 2.36 | 1.62 | 0.02 | 0.59 | 0.39 |
| 2 | 54 | 2.48 | 5.16 | 3.54 | 0.02 | 0.28 | 0.70 |
| 3 | 90 | 11.79 | 22.96 | 17.70 | 0.99 | 0.00 | 0.01 |
| 4 | 126 | 23.26 | 38.03 | 30.21 | 1.00 | 0.00 | 0.00 |
| 5 | 108 | 42.74 | 61.53 | 54.20 | 1.00 | 0.00 | 0.00 |

At rest, on a 4×4×3 mesh of 24 distinct wave vectors, VASP gave the lines below. Each batch of displaced runs had its own run at rest, so n and P can differ in their last digits from those shown.

```
       N       E                     dE             d eps       ncg     rms          rms(c)
DAV:   1    -0.176364802641E+04   -0.17636E+04   -0.32387E+01 29655   0.136E+01    0.313E+01
DAV:   2    -0.176301155947E+04    0.63647E+00   -0.13285E+01 30120   0.928E+00    0.378E+01
DAV:   3    -0.175913049181E+04    0.38811E+01   -0.30025E+00 28950   0.399E+00    0.405E+01
DAV:   4    -0.175952496383E+04   -0.39447E+00   -0.79374E-01 30585   0.170E+00    0.589E+01
DAV:   5    -0.175939766583E+04    0.12730E+00   -0.16095E+00 28170   0.267E+00    0.233E+01
DAV:   6    -0.175933865774E+04    0.59008E-01   -0.29407E-01 30075   0.979E-01    0.189E+01
DAV:   7    -0.175935660993E+04   -0.17952E-01   -0.49614E-02 29280   0.361E-01    0.170E+01
DAV:   8    -0.175932991462E+04    0.26695E-01   -0.15699E-01 29790   0.620E-01    0.938E+00
DAV:   9    -0.175932512052E+04    0.47941E-02   -0.69491E-02 29700   0.446E-01    0.686E+00
DAV:  10    -0.175932920697E+04   -0.40864E-02   -0.46209E-02 30075   0.308E-01    0.400E+00
DAV:  11    -0.175932174612E+04    0.74608E-02   -0.36651E-02 29070   0.286E-01    0.180E+00
DAV:  12    -0.175932188484E+04   -0.13872E-03   -0.50570E-03 28095   0.124E-01    0.155E+00
DAV:  13    -0.175932188768E+04   -0.28330E-05   -0.22600E-03 29895   0.898E-02    0.270E-01
DAV:  14    -0.175932165673E+04    0.23095E-03   -0.14395E-03 29460   0.672E-02    0.213E-01
DAV:  15    -0.175932177056E+04   -0.11383E-03   -0.57916E-04 30285   0.400E-02    0.393E-01
DAV:  16    -0.175932168672E+04    0.83838E-04   -0.16630E-04 26310   0.217E-02    0.104E-01
DAV:  17    -0.175932169349E+04   -0.67691E-05   -0.14803E-05 19380   0.874E-03    0.137E-01
DAV:  18    -0.175932171234E+04   -0.18852E-04   -0.12402E-05 11460   0.873E-03    0.246E-01
DAV:  19    -0.175932166991E+04    0.42431E-04   -0.11493E-04 16200   0.195E-02    0.651E-02
DAV:  20    -0.175932166862E+04    0.12914E-05   -0.11288E-05 19215   0.829E-03
   1 F= -.17593217E+04 E0= -.17592844E+04  d E =-.744871E-01
 E-fermi :   4.1996
```

The root mean square force is 0.006 eV/Å. The levels within 0.45 eV of the Fermi level, measured from it, are:

```
(0.125, −0.375, −0.333): −0.446 −0.038 0.014
(0.125, −0.375, 0): −0.344 −0.228 0.224 0.328
(0.125, −0.375, 0.333): −0.380 −0.186 0.151 0.408
(0.125, −0.125, −0.333): −0.289 −0.267 0.251 0.373
(0.125, −0.125, 0): −0.419 −0.073 0.067
(0.125, −0.125, 0.333): −0.412 −0.123 0.155 0.376
(0.125, 0.125, −0.333): −0.447 −0.004 0.056
(0.125, 0.125, 0): −0.337 −0.231 0.240 0.378
(0.125, 0.125, 0.333): −0.382 −0.154 0.229 0.392
(0.125, 0.375, −0.333): −0.317 −0.260 0.282 0.292
(0.125, 0.375, 0): −0.442 −0.075 0.066 0.433
(0.125, 0.375, 0.333): −0.394 −0.134 0.119
(0.375, −0.375, −0.333): −0.375 −0.177 0.165 0.404
(0.375, −0.375, 0): −0.343 −0.228 0.218 0.363
(0.375, −0.375, 0.333): −0.441 −0.036 0.014
(0.375, −0.125, −0.333): −0.368 −0.134 0.115 0.433
(0.375, −0.125, 0): −0.437 −0.406 −0.087 0.080 0.429
(0.375, −0.125, 0.333): −0.285 −0.275 0.277 0.284
(0.375, 0.125, −0.333): −0.376 −0.162 0.181 0.391
(0.375, 0.125, 0): −0.341 −0.218 0.221 0.369
(0.375, 0.125, 0.333): −0.437 −0.018 0.027
(0.375, 0.375, −0.333): −0.390 −0.118 0.124 0.423
(0.375, 0.375, 0): −0.411 −0.092 0.085
(0.375, 0.375, 0.333): −0.294 −0.269 0.276 0.339
```

With Gaussians of 0.15 eV this mesh has n = 3.4403 states per eV and spin, and its pairs of different states have the weight P = 7.3396 per eV².

As an example of the elements, these are the sizes in meV of pattern 2's ΔH among the levels nearest the Fermi level at (0.375, 0.125, 0.333), which lie at −0.456, −0.437, −0.018, 0.027, 0.477 and 0.516 eV:

```
Group 1
   1.46    3.42    3.44    1.58    3.64    0.66
   3.42    1.80    1.98    1.98    1.05    2.72
   3.44    1.98    2.00    0.79    2.77    2.31
   1.58    1.98    0.79    1.90    2.81    1.28
   3.64    1.05    2.77    2.81    2.11    2.54
   0.66    2.72    2.31    1.28    2.54    0.79
Group 2
   1.19    2.10    2.87    2.92    2.28    9.08
   2.10    1.92    1.42    3.11    8.38    3.40
   2.87    1.42    4.33   16.11    4.33   10.90
   2.92    3.11   16.11    2.39    8.40    5.51
   2.28    8.38    4.33    8.40    4.45   12.99
   9.08    3.40   10.90    5.51   12.99    7.07
Group 3
   0.65    0.49    1.06    0.53    1.04    2.04
   0.49    2.10    0.48    3.99    2.19    1.26
   1.06    0.48    0.06    4.52    1.87    0.60
   0.53    3.99    4.52    1.49    0.92    2.33
   1.04    2.19    1.87    0.92    2.90    1.66
   2.04    1.26    0.60    2.33    1.66    2.65
Group 4
   6.38    2.75    1.41    1.77    3.12    1.97
   2.75    5.48    0.65    1.17    2.60    1.87
   1.41    0.65    4.48    3.56    4.96    0.98
   1.77    1.17    3.56    5.68    2.48    5.47
   3.12    2.60    4.96    2.48    2.30    0.14
   1.97    1.87    0.98    5.47    0.14    3.45
Group 5
   3.26    2.83    1.16    1.30    0.85    1.10
   2.83    2.99    0.48    1.22    1.11    1.35
   1.16    0.48    1.59    2.78    1.51    2.37
   1.30    1.22    2.78    2.11    3.09    0.61
   0.85    1.11    1.51    3.09    0.06    3.75
   1.10    1.35    2.37    0.61    3.75    0.44
```

Pattern 2. VASP's last line for each group, forward and then reversed:

```
   1 F= -.17593070E+04 E0= -.17592696E+04  d E =-.747748E-01
   1 F= -.17593059E+04 E0= -.17592688E+04  d E =-.742631E-01
   1 F= -.17592806E+04 E0= -.17592438E+04  d E =-.734945E-01
   1 F= -.17592819E+04 E0= -.17592450E+04  d E =-.737959E-01
   1 F= -.17593019E+04 E0= -.17592646E+04  d E =-.747004E-01
   1 F= -.17593008E+04 E0= -.17592637E+04  d E =-.742457E-01
   1 F= -.17592579E+04 E0= -.17592205E+04  d E =-.748891E-01
   1 F= -.17592576E+04 E0= -.17592205E+04  d E =-.741518E-01
   1 F= -.17592101E+04 E0= -.17591729E+04  d E =-.742927E-01
   1 F= -.17592070E+04 E0= -.17591697E+04  d E =-.746847E-01
```

| Group | A² (meV) | DFT's work (meV) | S (meV²/eV²) | D (meV²) | Mean square (meV²) | Its λ |
| --- | --- | --- | --- | --- | --- | --- |
| 1 | 0.3980 | 31.92 | 16.572 | 0.504 | 1.592 | 0.0054 |
| 2 | 1.2152 | 81.55 | 1857.030 | 2.043 | 157.680 | 0.3473 |
| 3 | 0.4203 | 40.85 | 107.105 | 1.761 | 9.719 | 0.0730 |
| 4 | 1.0278 | 127.84 | 70.035 | 1.591 | 6.522 | 0.0219 |
| 5 | 1.9491 | 226.54 | 46.739 | 0.581 | 4.170 | 0.0068 |

Pattern 3. VASP's last line for each group, forward and then reversed:

```
   1 F= -.17593109E+04 E0= -.17592736E+04  d E =-.746220E-01
   1 F= -.17593102E+04 E0= -.17592730E+04  d E =-.743744E-01
   1 F= -.17592475E+04 E0= -.17592102E+04  d E =-.746515E-01
   1 F= -.17592431E+04 E0= -.17592068E+04  d E =-.725770E-01
   1 F= -.17592996E+04 E0= -.17592624E+04  d E =-.743922E-01
   1 F= -.17593000E+04 E0= -.17592627E+04  d E =-.746194E-01
   1 F= -.17592714E+04 E0= -.17592342E+04  d E =-.742692E-01
   1 F= -.17592724E+04 E0= -.17592351E+04  d E =-.745681E-01
   1 F= -.17591203E+04 E0= -.17590831E+04  d E =-.744518E-01
   1 F= -.17591223E+04 E0= -.17590849E+04  d E =-.747588E-01
```

| Group | A² (meV) | DFT's work (meV) | S (meV²/eV²) | D (meV²) | Mean square (meV²) | Its λ |
| --- | --- | --- | --- | --- | --- | --- |
| 1 | 0.2625 | 22.39 | 12.327 | 0.387 | 1.189 | 0.0062 |
| 2 | 2.1592 | 152.53 | 2465.550 | 11.972 | 212.867 | 0.2639 |
| 3 | 0.4498 | 43.80 | 75.817 | 1.279 | 6.892 | 0.0484 |
| 4 | 0.7956 | 99.59 | 211.033 | 0.956 | 18.194 | 0.0788 |
| 5 | 3.4464 | 401.01 | 36.749 | 0.688 | 3.366 | 0.0031 |

Here N = 3 × 1.1380 = 3.4141 per eV, which is kept at every width. Pattern 1 wasn't run to its end, and isn't used. Averaged over the patterns:

| Group | r | Frequency times √r (THz) | λ at 0.05 eV | λ at 0.1 eV | λ at 0.15 eV | λ at 0.2 eV | λ at 0.3 eV |
| --- | --- | --- | --- | --- | --- | --- | --- |
| 1 | 2.508 | 2.57 | 0.0067 | 0.0061 | 0.0058 | 0.0084 | 0.0130 |
| 2 | 1.275 | 3.99 | 0.5711 | 0.4817 | 0.3056 | 0.2162 | 0.1387 |
| 3 | 1.081 | 18.40 | 0.1087 | 0.0865 | 0.0607 | 0.0514 | 0.0410 |
| 4 | 0.990 | 30.07 | 0.0924 | 0.0763 | 0.0504 | 0.0391 | 0.0305 |
| 5 | 1.077 | 56.24 | 0.0073 | 0.0059 | 0.0049 | 0.0063 | 0.0078 |
| Sum |  |  | 0.7861 | 0.6565 | 0.4274 | 0.3215 | 0.2308 |

### The small supercell, of 46 atoms

Its vectors are 6.35, 6.35 and 9.58 Å long. The potential's phonons, in THz, are:

```
1.40 1.53 1.65 1.69 1.90 1.98 2.10 2.19 2.36 2.48 2.80 2.82 2.96 3.04 3.07 3.12
3.27 3.45 3.53 3.65 3.87 3.98 4.00 4.30 4.53 4.96 5.16 11.96 12.31 12.73 12.97 14.10
14.13 14.24 14.73 16.15 16.62 16.81 17.55 17.77 17.97 18.22 18.52 19.15 19.47 19.70 20.00 20.45
20.54 20.65 20.86 21.19 21.58 22.08 22.30 22.57 22.67 23.32 23.43 24.36 25.00 25.30 25.36 25.64
25.77 26.15 26.31 26.80 27.17 27.43 27.76 27.92 28.04 28.54 28.67 29.18 29.39 30.12 30.36 30.75
31.30 31.34 31.49 32.75 32.94 33.39 33.69 33.93 34.21 34.48 34.82 35.53 35.69 36.03 36.29 37.37
37.69 37.76 38.03 42.74 43.13 43.55 43.70 44.10 44.14 46.30 47.08 54.50 54.71 54.91 55.40 55.60
55.77 55.85 55.96 56.02 56.10 56.30 56.43 56.50 56.62 56.95 57.04 57.13 57.27 58.55 58.79 59.43
59.69 59.81 59.84 60.14 60.50 61.25 61.53
```

| Group | Modes | From (THz) | To (THz) | Geometric mean (THz) | Share on H | Share on Ho | Share on Re |
| --- | --- | --- | --- | --- | --- | --- | --- |
| 1 | 10 | 1.40 | 2.48 | 1.90 | 0.02 | 0.67 | 0.32 |
| 2 | 17 | 2.80 | 5.16 | 3.61 | 0.02 | 0.24 | 0.74 |
| 3 | 30 | 11.96 | 22.67 | 17.68 | 0.99 | 0.00 | 0.01 |
| 4 | 42 | 23.32 | 38.03 | 30.21 | 1.00 | 0.00 | 0.00 |
| 5 | 36 | 42.74 | 61.53 | 54.20 | 1.00 | 0.00 | 0.00 |

At rest, on a 6×6×4 mesh of 72 distinct wave vectors, VASP gave the lines below. Each batch of displaced runs had its own run at rest, so n and P can differ in their last digits from those shown.

```
       N       E                     dE             d eps       ncg     rms          rms(c)
DAV:   1    -0.587970085248E+03   -0.58797E+03   -0.52908E+00 29637   0.140E+01    0.172E+01
DAV:   2    -0.587689212114E+03    0.28087E+00   -0.22020E+00 29214   0.945E+00    0.219E+01
DAV:   3    -0.586388622535E+03    0.13006E+01   -0.53134E-01 29097   0.412E+00    0.241E+01
DAV:   4    -0.586515288553E+03   -0.12667E+00   -0.22930E-01 30222   0.176E+00    0.333E+01
DAV:   5    -0.586490710437E+03    0.24578E-01   -0.42452E-01 27747   0.257E+00    0.142E+01
DAV:   6    -0.586458577371E+03    0.32133E-01   -0.36907E-02 30123   0.102E+00    0.106E+01
DAV:   7    -0.586463060330E+03   -0.44830E-02   -0.87283E-03 27972   0.342E-01    0.950E+00
DAV:   8    -0.586453565301E+03    0.94950E-02   -0.17387E-02 28530   0.717E-01    0.563E+00
DAV:   9    -0.586448718090E+03    0.48472E-02   -0.96782E-03 27702   0.464E-01    0.210E+00
DAV:  10    -0.586449660595E+03   -0.94251E-03   -0.19311E-03 28278   0.146E-01    0.253E+00
DAV:  11    -0.586450714363E+03   -0.10538E-02   -0.93169E-04 27828   0.216E-01    0.469E+00
DAV:  12    -0.586449654328E+03    0.10600E-02   -0.13158E-03 25911   0.177E-01    0.883E-01
DAV:  13    -0.586449035722E+03    0.61861E-03   -0.88614E-04 28134   0.133E-01    0.834E-01
DAV:  14    -0.586449173086E+03   -0.13736E-03   -0.12878E-04 28008   0.464E-02    0.992E-01
DAV:  15    -0.586449132896E+03    0.40190E-04   -0.48398E-06 17145   0.142E-02    0.884E-01
DAV:  16    -0.586449015996E+03    0.11690E-03   -0.19510E-04 25902   0.657E-02    0.588E-01
DAV:  17    -0.586449041461E+03   -0.25465E-04   -0.38589E-05 28854   0.224E-02    0.469E-01
DAV:  18    -0.586449043738E+03   -0.22767E-05   -0.55114E-07 12132   0.562E-03    0.412E-01
DAV:  19    -0.586449024802E+03    0.18935E-04   -0.65130E-06 23733   0.168E-02    0.554E-01
DAV:  20    -0.586449045382E+03   -0.20580E-04   -0.15662E-05 26352   0.199E-02    0.243E-01
DAV:  21    -0.586449051053E+03   -0.56717E-05   -0.42459E-06 15588   0.806E-03    0.206E-01
DAV:  22    -0.586449051859E+03   -0.80574E-06   -0.54011E-07 10908   0.573E-03
   1 F= -.58644905E+03 E0= -.58644437E+03  d E =-.937091E-02
 E-fermi :   4.2018
```

The root mean square force is 0.004 eV/Å. The levels within 0.45 eV of the Fermi level, measured from it, are:

```
(0.083, −0.417, −0.375): −0.238 0.237
(0.083, −0.417, 0.375): −0.224 0.216
(0.083, −0.25, −0.375): −0.230 0.223
(0.083, −0.25, 0.375): −0.224 0.206
(0.083, −0.083, −0.375): −0.232 0.203
(0.083, −0.083, 0.375): −0.232 0.203
(0.083, 0.083, −0.375): −0.231 0.191
(0.083, 0.083, 0.375): −0.231 0.206
(0.083, 0.25, −0.375): −0.222 0.198
(0.083, 0.25, 0.375): −0.224 0.215
(0.083, 0.417, −0.375): −0.233 0.226
(0.083, 0.417, 0.375): −0.222 0.223
(0.25, −0.417, −0.375): −0.232 0.243
(0.25, −0.417, 0.375): −0.216 0.227
(0.25, −0.25, −0.375): −0.226 0.220
(0.25, −0.25, 0.375): −0.226 0.220
(0.25, −0.083, −0.375): −0.224 0.206
(0.25, −0.083, 0.375): −0.230 0.223
(0.25, 0.083, −0.375): −0.222 0.198
(0.25, 0.083, 0.375): −0.224 0.215
(0.25, 0.25, −0.375): −0.207 0.205
(0.25, 0.25, −0.125): −0.425
(0.25, 0.25, 0.125): −0.439
(0.25, 0.25, 0.375): −0.218 0.222
(0.25, 0.417, −0.375): −0.217 0.236
(0.25, 0.417, −0.125): −0.446
(0.25, 0.417, 0.375): −0.213 0.238
(0.417, −0.417, −0.375): −0.210 0.270
(0.417, −0.417, 0.375): −0.210 0.270
(0.417, −0.25, −0.375): −0.216 0.227
(0.417, −0.25, 0.375): −0.232 0.243
(0.417, −0.083, −0.375): −0.224 0.216
(0.417, −0.083, 0.375): −0.238 0.237
(0.417, 0.083, −0.375): −0.233 0.226
(0.417, 0.083, 0.375): −0.222 0.223
(0.417, 0.25, −0.375): −0.217 0.236
(0.417, 0.25, −0.125): −0.446
(0.417, 0.25, 0.375): −0.213 0.238
(0.417, 0.417, −0.375): −0.203 0.268
(0.417, 0.417, 0.375): −0.206 0.279
```

With Gaussians of 0.15 eV this mesh has n = 0.8880 states per eV and spin, and its pairs of different states have the weight P = 0.7591 per eV².

As an example of the elements, these are the sizes in meV of pattern 1's ΔH among the levels nearest the Fermi level at (0.25, 0.25, −0.375), which lie at −1.188, −0.925, −0.659, −0.207, 0.205 and 1.178 eV:

```
Group 1
   0.55    2.94    8.91    2.77    6.32   14.44
   2.94    9.81    6.45    6.45    2.69    6.55
   8.91    6.45    4.15    3.99    6.94    5.36
   2.77    6.45    3.99    2.55    1.83    1.48
   6.32    2.69    6.94    1.83    0.70    4.29
  14.44    6.55    5.36    1.48    4.29    2.50
Group 2
   9.29    3.82    2.11   10.64    6.82    9.99
   3.82   10.10    2.83    4.08    6.47    9.67
   2.11    2.83   12.33    6.59    0.63    9.07
  10.64    4.08    6.59    1.91    5.44    5.63
   6.82    6.47    0.63    5.44   16.21    7.57
   9.99    9.67    9.07    5.63    7.57   12.44
Group 3
   0.65    2.18    3.97    1.76    2.37    0.43
   2.18    0.45    1.11    2.36    5.34    1.67
   3.97    1.11    1.30    2.38    0.52    3.52
   1.76    2.36    2.38    4.30    3.99    1.82
   2.37    5.34    0.52    3.99    3.05    1.14
   0.43    1.67    3.52    1.82    1.14    1.30
Group 4
   0.95    2.23    5.80    1.04    5.88    3.35
   2.23    1.99    4.63    9.28    6.49    3.35
   5.80    4.63    3.66    5.22    8.60    6.70
   1.04    9.28    5.22    1.50    3.42    4.21
   5.88    6.49    8.60    3.42    2.15    4.79
   3.35    3.35    6.70    4.21    4.79    1.10
Group 5
   4.10    3.47    2.23    2.31    2.59    2.21
   3.47    7.80    7.69    6.75    3.59    4.30
   2.23    7.69    8.68    8.73    3.80    4.05
   2.31    6.75    8.73    5.94    6.69    7.76
   2.59    3.59    3.80    6.69    1.80   11.14
   2.21    4.30    4.05    7.76   11.14    8.12
```

Pattern 1. VASP's last line for each group, forward and then reversed:

```
   1 F= -.58644263E+03 E0= -.58643787E+03  d E =-.950686E-02
   1 F= -.58644264E+03 E0= -.58643800E+03  d E =-.927702E-02
   1 F= -.58643183E+03 E0= -.58642665E+03  d E =-.103433E-01
   1 F= -.58643095E+03 E0= -.58642669E+03  d E =-.852132E-02
   1 F= -.58644311E+03 E0= -.58643840E+03  d E =-.941840E-02
   1 F= -.58644284E+03 E0= -.58643818E+03  d E =-.932001E-02
   1 F= -.58642878E+03 E0= -.58642410E+03  d E =-.934496E-02
   1 F= -.58642860E+03 E0= -.58642389E+03  d E =-.942309E-02
   1 F= -.58635113E+03 E0= -.58634642E+03  d E =-.941604E-02
   1 F= -.58635388E+03 E0= -.58634921E+03  d E =-.933674E-02
```

| Group | A² (meV) | DFT's work (meV) | S (meV²/eV²) | D (meV²) | Mean square (meV²) | Its λ |
| --- | --- | --- | --- | --- | --- | --- |
| 1 | 0.7954 | 12.81 | 3.432 | 1.432 | 4.406 | 0.0036 |
| 2 | 1.5404 | 35.33 | 31.035 | 37.188 | 40.746 | 0.0213 |
| 3 | 0.3563 | 12.18 | 13.195 | 1.404 | 16.786 | 0.0498 |
| 4 | 0.9734 | 40.74 | 11.460 | 5.097 | 14.724 | 0.0171 |
| 5 | 4.9340 | 193.16 | 31.684 | 5.436 | 40.382 | 0.0086 |

Pattern 2. VASP's last line for each group, forward and then reversed:

```
   1 F= -.58643904E+03 E0= -.58643450E+03  d E =-.907526E-02
   1 F= -.58643915E+03 E0= -.58643429E+03  d E =-.971774E-02
   1 F= -.58642215E+03 E0= -.58641722E+03  d E =-.986334E-02
   1 F= -.58642097E+03 E0= -.58641665E+03  d E =-.865345E-02
   1 F= -.58643885E+03 E0= -.58643419E+03  d E =-.931861E-02
   1 F= -.58643894E+03 E0= -.58643422E+03  d E =-.944118E-02
   1 F= -.58642983E+03 E0= -.58642489E+03  d E =-.988100E-02
   1 F= -.58642887E+03 E0= -.58642441E+03  d E =-.891794E-02
   1 F= -.58634935E+03 E0= -.58634483E+03  d E =-.903661E-02
   1 F= -.58634964E+03 E0= -.58634488E+03  d E =-.951766E-02
```

| Group | A² (meV) | DFT's work (meV) | S (meV²/eV²) | D (meV²) | Mean square (meV²) | Its λ |
| --- | --- | --- | --- | --- | --- | --- |
| 1 | 1.1403 | 20.07 | 23.030 | 4.263 | 29.364 | 0.0167 |
| 2 | 2.1643 | 54.79 | 391.295 | 27.670 | 497.242 | 0.1848 |
| 3 | 0.5972 | 20.29 | 2.566 | 1.436 | 3.308 | 0.0059 |
| 4 | 0.9004 | 39.42 | 10.231 | 11.924 | 13.419 | 0.0169 |
| 5 | 5.1597 | 199.34 | 206.149 | 4.643 | 261.594 | 0.0534 |

Pattern 3. VASP's last line for each group, forward and then reversed:

```
   1 F= -.58644081E+03 E0= -.58643602E+03  d E =-.956317E-02
   1 F= -.58644017E+03 E0= -.58643556E+03  d E =-.921338E-02
   1 F= -.58642505E+03 E0= -.58641990E+03  d E =-.103006E-01
   1 F= -.58642314E+03 E0= -.58641885E+03  d E =-.859014E-02
   1 F= -.58644250E+03 E0= -.58643779E+03  d E =-.942053E-02
   1 F= -.58644224E+03 E0= -.58643757E+03  d E =-.934602E-02
   1 F= -.58641861E+03 E0= -.58641380E+03  d E =-.962240E-02
   1 F= -.58641805E+03 E0= -.58641348E+03  d E =-.913666E-02
   1 F= -.58637189E+03 E0= -.58636707E+03  d E =-.965000E-02
   1 F= -.58637523E+03 E0= -.58637069E+03  d E =-.908481E-02
```

| Group | A² (meV) | DFT's work (meV) | S (meV²/eV²) | D (meV²) | Mean square (meV²) | Its λ |
| --- | --- | --- | --- | --- | --- | --- |
| 1 | 0.9129 | 17.35 | 18.577 | 4.952 | 23.742 | 0.0168 |
| 2 | 2.0952 | 50.08 | 113.923 | 40.881 | 145.996 | 0.0561 |
| 3 | 0.4667 | 13.37 | 21.778 | 7.670 | 27.903 | 0.0632 |
| 4 | 1.5002 | 61.44 | 64.039 | 8.700 | 81.534 | 0.0616 |
| 5 | 3.8774 | 151.20 | 55.154 | 4.337 | 70.104 | 0.0190 |

Here N = 1 × 1.1380 = 1.1380 per eV, which is kept at every width. Averaged over the patterns:

| Group | r | Frequency times √r (THz) | λ at 0.05 eV | λ at 0.1 eV | λ at 0.15 eV | λ at 0.2 eV | λ at 0.3 eV |
| --- | --- | --- | --- | --- | --- | --- | --- |
| 1 | 1.757 | 2.51 | 0.0084 | 0.0124 | 0.0124 | 0.0113 | 0.0110 |
| 2 | 1.415 | 4.30 | 0.0664 | 0.0878 | 0.0874 | 0.0785 | 0.0600 |
| 3 | 1.076 | 18.34 | 0.0226 | 0.0373 | 0.0396 | 0.0365 | 0.0270 |
| 4 | 1.005 | 30.28 | 0.0272 | 0.0323 | 0.0319 | 0.0294 | 0.0290 |
| 5 | 1.081 | 56.36 | 0.0191 | 0.0272 | 0.0270 | 0.0237 | 0.0156 |
| Sum |  |  | 0.1437 | 0.1969 | 0.1983 | 0.1793 | 0.1425 |

### The coupling and the temperature

| Gaussians' width (eV) | States per eV and atom at the Fermi level | λ in 138 atoms, at a fixed density of states | λ in 46 atoms, at a fixed density of states |
| --- | --- | --- | --- |
| 0.05, too narrow for the density's mesh | 0.0076 | 0.786 | 0.144 |
| 0.1 | 0.0422 | 0.656 | 0.197 |
| 0.15 | 0.0495 | 0.427 | 0.198 |
| 0.2 | 0.0536 | 0.321 | 0.179 |
| 0.3 | 0.0619 | 0.231 | 0.142 |

The main supercell's patterns give 0.454 and 0.400 at 0.15 eV, and their mean is λ = 0.427. Each group's standard deviation over the patterns, as a share of its mean and pooled over the supercells, is 0.50, 0.81, 0.64, 0.80 and 0.77. Times its part of λ and over √2, these give 0.0021, 0.1756, 0.0275, 0.0287 and 0.0027, which in quadrature are the sampling error. The other errors are the difference from the smaller supercell, the average's largest change over the widths at which its mesh keeps half its density of states, and the density of states' largest change with the width:

| Sampling | Difference from the smaller cell, its sampling included | Gaussians' width in the average | In the density of states | In quadrature |
| --- | --- | --- | --- | --- |
| 0.180 | 0.229 | 0.359 | 0.107 | 0.474 |

At 47.99 K for each THz the groups' frequencies are 123, 192, 883, 1443 and 2699 K. Weighted by their parts of λ, their logarithmic mean is ω_log = 310 K and their root mean square is ω₂ = 683 K.

Allen and Dynes's formula is Tc = f₁ f₂ (ω_log/1.2) exp[−1.04 (1 + λ)/(λ − μ* (1 + 0.62 λ))], with f₁ = [1 + (λ/(2.46 (1 + 3.8 μ*)))^(3/2)]^(1/3) and f₂ = 1 + (ω₂/ω_log − 1) λ²/(λ² + (1.82 (1 + 6.3 μ*) ω₂/ω_log)²). It is zero where the denominator isn't positive. For μ* = 0.1 the denominator is 0.301, f₁ = 1.015 and f₂ = 1.005. In K, at λ and at the two ends of its bar:

| Coulomb repulsion μ*, a setting | At λ = 0.43 | At λ = 0.00 | At λ = 0.90 |
| --- | --- | --- | --- |
| 0 | 8.3 | under 0.01 | 32.6 |
| 0.1 | 1.9 | under 0.01 | 19.4 |
| 0.13 | 0.93 | under 0.01 | 16.1 |
| 0.16 | 0.36 | under 0.01 | 13.1 |

The electrons' heat capacity is γT, with γ = (π²k²/3) × 0.0495 per eV and atom × (1 + λ) = 0.166 mJ/K² for a mole of atoms.

The density's relative error, 0.251, moves both factors, and λ's other errors come to 0.462, so γ's bar is 0.117 × √(0.462² + [0.251 × (1 + 2λ)]²) = 0.077 mJ/K². The smaller supercell has ω_log = 518 K.

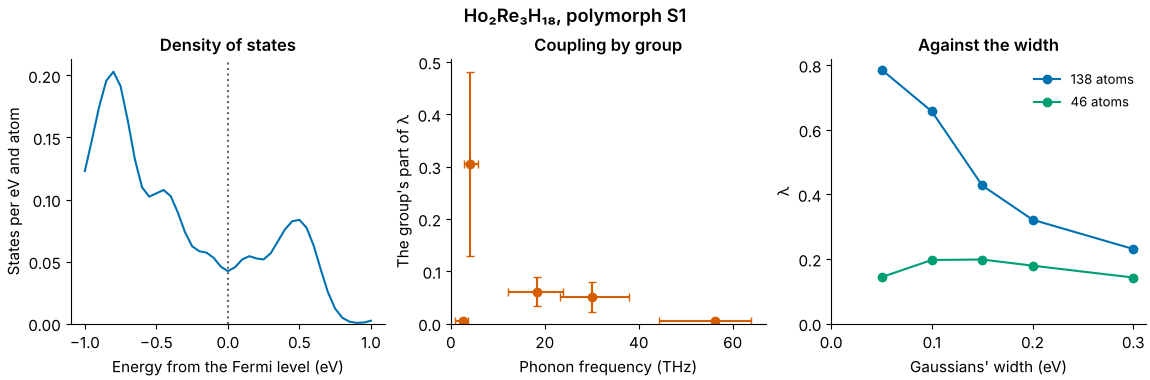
The density of states of both spins, with Gaussians of 0.1 eV (left). Each group of phonons' part of the coupling λ in the main supercell, with its range of frequencies and its sampling error (middle). The whole of λ against the width of the Gaussians that stand for the Fermi surface, at a fixed density of states (right). The mesh's levels straddle the Fermi level, which lowers the curve on the left there.

### Limits

A DFT relaxation on meshes that are fine along the Re chains makes their bonds alternate and opens a narrow gap. So at 0 K the crystal is a semiconductor, and the temperatures above don't apply to it.

DFT's calculation of the vibrations finds an imaginary mode at Γ. A group's mean stiffness can't show one such mode, so it is taken as stable here.

The carriers' calculation finds plasma energies of 0.09, 0.11 and 2.47 eV, so the Fermi surface is nearly flat sheets, which nest. Such a metal's coupling can drive a distortion in place of pairing, its λ need not converge as the Gaussians narrow, and the isotropic theory doesn't hold for it.

So λ, the mean phonon, the Sommerfeld coefficient and the temperatures are all formal, for an undistorted metal without moments.

The strongest group's part scatters by 81% between patterns, pooled over the 5 patterns of both supercells. The main supercell's 2 can't average that out. So λ may be well off in either direction.

λ changes by over a quarter among the Gaussians' widths that were tried, on a mesh of 24 wave vectors. Its bar holds that change, and no finer mesh was tried.

The main supercell holds 3 of the phonons' wave vectors, and the smaller one Γ alone. In the smaller one, pairs of different states have 96% of the weight, against 62% in the main one, and the states' own shifts stand in for the rest. The smaller one's mesh has no level within 0.19 eV of the Fermi level.

With Gaussians of 0.05 eV the density of states is 6.5 times less than with 0.15. The carriers' calculation, which interpolates the bands, has no such dip, so the mesh's levels merely straddle the Fermi level, and that density is left out of the bars.

The Coulomb repulsion μ* wasn't calculated, so the temperature is given for several settings, and always with the same mean phonon.

Every mode takes its group's mean correction to the stiffness, though the coupling itself softens the modes that couple most. Using the mean therefore tends to underestimate λ, which no bar covers.

The theory is isotropic and harmonic. Spin polarisation, spin fluctuations and spin–orbit coupling are left out, and no bar covers those or the functional's error.

The 4f electrons are held in the core, so their moments' breaking of pairs is left out.

Relaxed in PET-MAD the atoms moved by up to 0.30 Å, so its curvatures were taken at DFT's positions.

### Wall time and hardware

Phonons by finite displacements in PET-MAD, supercells of 138 and 46 atoms: 180 s of wall time on 16 virtual x86-64 CPUs (AMD EPYC), loading included
VASP, r²SCAN+rVV10, 46 atoms on 234 wave vectors: 2678 s of wall time on 60 virtual x86-64 CPUs
VASP, r²SCAN+rVV10, displaced supercell of 138 atoms on 24 wave vectors: a median of 1412 s of wall time each over 20 runs, on 60 virtual x86-64 CPUs
VASP, r²SCAN+rVV10, displaced supercell of 46 atoms on 72 wave vectors: a median of 232 s of wall time each over 30 runs, on 60 virtual x86-64 CPUs

## Molecular dynamics of Ho2Re3H18, polymorph S1

Classical molecular dynamics in a learned interatomic potential, by velocity Verlet with stochastic rescaling of the velocities and of the cell, which sample the constant-temperature, constant-pressure ensemble. It asks whether the structure survives heat, where it melts, and how its atoms move. The nuclei are classical, which overstates the heat capacity and the expansion of light or stiffly bound atoms near room temperature, and understates their motion. The potential has no explicit electrons. The runs last tens of picoseconds in small boxes, so surviving them shows that nothing happens quickly, and says nothing of slow decomposition.

### The box

Relaxed again in the learned potential, the cell has 46 atoms, with a = 6.309, b = 6.309 and c = 9.629 Å, α = 98.9°, β = 98.9° and γ = 71.9°. Its volume is 7.772 Å³ per atom, 0.6% less than in r²SCAN+rVV10. This is the smallest cell with its shortest edges, and all directions below refer to it.

| Atom | Element | x | y | z |
| --- | --- | --- | --- | --- |
| 1 | H | 0.8794 | 0.9570 | 0.9368 |
| 2 | H | 0.2542 | 0.8537 | 0.8678 |
| 3 | H | 0.1493 | 0.2243 | 0.7651 |
| 4 | H | 0.0898 | 0.3312 | 0.4437 |
| 5 | H | 0.9570 | 0.8794 | 0.4368 |
| 6 | H | 0.3523 | 0.3777 | 0.6710 |
| 7 | H | 0.3343 | 0.7990 | 0.4094 |
| 8 | H | 0.1887 | 0.5481 | 0.3174 |
| 9 | H | 0.8507 | 0.7757 | 0.2349 |
| 10 | H | 0.0430 | 0.1206 | 0.5632 |
| 11 | H | 0.4967 | 0.4601 | 0.3904 |
| 12 | H | 0.3427 | 0.1103 | 0.4818 |
| 13 | H | 0.6477 | 0.6223 | 0.3290 |
| 14 | H | 0.2243 | 0.1493 | 0.2651 |
| 15 | H | 0.1463 | 0.7458 | 0.6322 |
| 16 | H | 0.7458 | 0.1463 | 0.1322 |
| 17 | H | 0.8537 | 0.2542 | 0.3678 |
| 18 | H | 0.9102 | 0.6688 | 0.5563 |
| 19 | H | 0.8897 | 0.6573 | 0.0182 |
| 20 | H | 0.5399 | 0.5033 | 0.1096 |
| 21 | H | 0.4601 | 0.4967 | 0.8904 |
| 22 | H | 0.6573 | 0.8897 | 0.5182 |
| 23 | H | 0.4519 | 0.8113 | 0.1826 |
| 24 | H | 0.1103 | 0.3427 | 0.9818 |
| 25 | H | 0.7757 | 0.8507 | 0.7349 |
| 26 | H | 0.5033 | 0.5399 | 0.6096 |
| 27 | H | 0.8113 | 0.4519 | 0.6826 |
| 28 | H | 0.6688 | 0.9102 | 0.0563 |
| 29 | H | 0.3777 | 0.3523 | 0.1710 |
| 30 | H | 0.1206 | 0.0430 | 0.0632 |
| 31 | H | 0.6657 | 0.2010 | 0.5906 |
| 32 | H | 0.6223 | 0.6477 | 0.8290 |
| 33 | H | 0.2010 | 0.6657 | 0.0906 |
| 34 | H | 0.5481 | 0.1887 | 0.8174 |
| 35 | H | 0.3312 | 0.0898 | 0.9437 |
| 36 | H | 0.7990 | 0.3343 | 0.9094 |
| 37 | Ho | 0.5930 | 0.0754 | 0.3210 |
| 38 | Ho | 0.9246 | 0.4070 | 0.1790 |
| 39 | Ho | 0.0754 | 0.5930 | 0.8210 |
| 40 | Ho | 0.4070 | 0.9246 | 0.6790 |
| 41 | Re | 0.3952 | 0.6048 | 0.2500 |
| 42 | Re | 0.1099 | 0.0645 | 0.3861 |
| 43 | Re | 0.8901 | 0.9355 | 0.6139 |
| 44 | Re | 0.0645 | 0.1099 | 0.8861 |
| 45 | Re | 0.9355 | 0.8901 | 0.1139 |
| 46 | Re | 0.6048 | 0.3952 | 0.7500 |

It was repeated 2×2×2 times, which gives 368 atoms and a box 11.9 Å wide at its narrowest. The time step was 0.8 fs, set by the lightest atom.

### Heating until it flows

Three independent runs began at 100 K and were heated at 20 K/ps at zero pressure, with the cell free to change size and shape. The first run's table has every element. Each row is a mean over 2 ps. An element's order is the projection of its 20 strongest Bragg amplitudes on those of the crystal at rest, Re Σ F(hkl) F₀(hkl)* / Σ |F₀(hkl)|². Vibration lowers it gently, and melting takes it to 0. Its move is the mean squared shift, in Å², of its atoms' mean positions since two rows before. The order counts as lost from where its mean over the atoms stays under 0.25, which sliding layers or turning groups can bring about too. The box flows from where every element's move stays over 1.5 Å².

| T (K) | Enthalpy (meV/atom) | V (Å³/atom) | H order | Ho order | Re order | Mean order | H move | Ho move | Re move |
| --- | --- | --- | --- | --- | --- | --- | --- | --- | --- |
| 120 | 0.0 | 7.794 | 0.96 | 0.99 | 0.99 | 0.97 | 0.00 | 0.00 | 0.00 |
| 159 | 9.6 | 7.820 | 0.95 | 0.99 | 0.99 | 0.96 | 0.00 | 0.00 | 0.00 |
| 199 | 20.9 | 7.830 | 0.93 | 0.99 | 0.99 | 0.94 | 0.00 | 0.00 | 0.00 |
| 239 | 31.1 | 7.838 | 0.91 | 0.98 | 0.99 | 0.93 | 0.00 | 0.00 | 0.00 |
| 278 | 43.4 | 7.843 | 0.91 | 0.98 | 0.99 | 0.92 | 0.00 | 0.00 | 0.00 |
| 318 | 55.1 | 7.860 | 0.88 | 0.98 | 0.99 | 0.91 | 0.00 | 0.00 | 0.00 |
| 358 | 62.2 | 7.883 | 0.88 | 0.98 | 0.98 | 0.90 | 0.00 | 0.00 | 0.00 |
| 397 | 73.3 | 7.894 | 0.86 | 0.97 | 0.98 | 0.89 | 0.00 | 0.00 | 0.00 |
| 437 | 85.9 | 7.908 | 0.83 | 0.97 | 0.98 | 0.86 | 0.00 | 0.00 | 0.00 |
| 477 | 94.9 | 7.912 | 0.81 | 0.97 | 0.98 | 0.85 | 0.00 | 0.00 | 0.00 |
| 516 | 102.9 | 7.940 | 0.81 | 0.96 | 0.97 | 0.84 | 0.00 | 0.00 | 0.00 |
| 556 | 121.1 | 7.932 | 0.79 | 0.96 | 0.97 | 0.83 | 0.00 | 0.00 | 0.00 |
| 596 | 137.4 | 7.963 | 0.74 | 0.95 | 0.96 | 0.79 | 0.04 | 0.00 | 0.00 |
| 636 | 143.2 | 8.028 | 0.72 | 0.94 | 0.96 | 0.77 | 0.29 | 0.00 | 0.00 |
| 675 | 153.7 | 8.039 | 0.70 | 0.94 | 0.96 | 0.75 | 0.35 | 0.01 | 0.00 |
| 715 | 168.4 | 7.993 | 0.67 | 0.93 | 0.96 | 0.73 | 0.38 | 0.01 | 0.00 |
| 755 | 176.5 | 8.086 | 0.63 | 0.92 | 0.95 | 0.70 | 0.84 | 0.01 | 0.00 |
| 794 | 185.2 | 8.002 | 0.61 | 0.90 | 0.95 | 0.68 | 1.08 | 0.01 | 0.00 |
| 834 | 204.2 | 7.996 | 0.52 | 0.86 | 0.94 | 0.61 | 1.06 | 0.05 | 0.01 |
| 874 | 231.1 | 8.036 | 0.34 | 0.71 | 0.90 | 0.44 | 2.43 | 0.21 | 0.04 |
| 913 | 242.9 | 8.147 | 0.27 | 0.68 | 0.88 | 0.39 | 4.24 | 0.19 | 0.05 |
| 953 | 249.4 | 8.196 | 0.23 | 0.65 | 0.85 | 0.35 | 5.09 | 0.24 | 0.07 |
| 993 | 273.8 | 8.344 | 0.19 | 0.60 | 0.84 | 0.31 | 5.43 | 0.25 | 0.10 |
| 1032 | 282.9 | 8.291 | 0.20 | 0.59 | 0.82 | 0.32 | 6.12 | 0.42 | 0.12 |
| 1072 | 294.8 | 8.191 | 0.21 | 0.58 | 0.84 | 0.32 | 6.69 | 0.19 | 0.07 |
| 1112 | 313.8 | 8.241 | 0.22 | 0.63 | 0.84 | 0.34 | 6.61 | 0.35 | 0.10 |
| 1151 | 325.7 | 8.292 | 0.18 | 0.53 | 0.80 | 0.29 | 7.59 | 0.54 | 0.08 |
| 1191 | 333.8 | 8.343 | 0.16 | 0.54 | 0.80 | 0.28 | 7.77 | 0.65 | 0.13 |
| 1231 | 349.8 | 8.453 | 0.13 | 0.48 | 0.77 | 0.24 | 7.77 | 0.23 | 0.11 |
| 1270 | 347.1 | 8.497 | 0.11 | 0.45 | 0.72 | 0.22 | 8.24 | 0.70 | 0.10 |
| 1310 | 367.9 | 8.434 | 0.11 | 0.34 | 0.68 | 0.20 | 9.09 | 0.68 | 0.11 |
| 1350 | 392.4 | 8.622 | 0.09 | 0.30 | 0.67 | 0.18 | 9.80 | 1.23 | 0.14 |
| 1389 | 392.2 | 8.605 | 0.08 | 0.32 | 0.66 | 0.17 | 10.15 | 0.56 | 0.14 |
| 1429 | 421.9 | 8.729 | 0.08 | 0.34 | 0.67 | 0.18 | 9.78 | 0.81 | 0.26 |
| 1469 | 439.2 | 9.035 | 0.05 | 0.28 | 0.60 | 0.14 | 12.10 | 0.93 | 0.26 |
| 1508 | 448.4 | 8.879 | 0.05 | 0.29 | 0.55 | 0.14 | 11.54 | 1.22 | 0.17 |
| 1548 | 472.0 | 8.877 | 0.05 | 0.23 | 0.48 | 0.12 | 12.44 | 1.87 | 0.69 |
| 1588 | 483.6 | 9.020 | 0.03 | 0.22 | 0.36 | 0.09 | 14.17 | 2.05 | 1.14 |
| 1628 | 500.4 | 9.210 | 0.01 | 0.17 | 0.26 | 0.06 | 14.89 | 1.75 | 1.19 |
| 1667 | 508.9 | 9.663 | 0.01 | 0.07 | 0.18 | 0.03 | 16.28 | 2.74 | 1.51 |
| 1707 | 540.4 | 9.864 | 0.00 | 0.07 | 0.06 | 0.01 | 17.09 | 4.23 | 2.17 |
| 1747 | 566.2 | 10.109 | 0.01 | 0.01 | 0.00 | 0.00 | 24.29 | 5.76 | 5.94 |
| 1786 | 583.4 | 10.196 | 0.00 | 0.06 | -0.02 | 0.00 | 34.11 | 5.47 | 5.83 |
| 1826 | 559.9 | 10.501 | 0.00 | 0.00 | 0.01 | 0.00 | 46.35 | 6.86 | 3.84 |

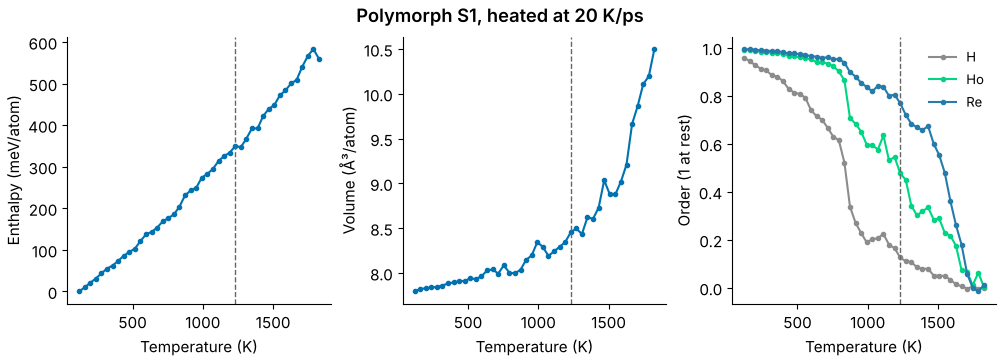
The enthalpy (from the first point), volume and each element's order as polymorph S1 is heated at 20 K/ps in the learned potential. The dashed line, at 1231 K, is where the order's mean over the atoms falls under 0.25 for good.

Heated at 20 K/ps, the crystal lost its order at about 1231 K, and all its atoms flowed from about 1667 K.

Another run, with the order's mean over the atoms, and the least move among the elements:

| T (K) | Enthalpy (meV/atom) | V (Å³/atom) | Mean order | Move |
| --- | --- | --- | --- | --- |
| 120 | 0.0 | 7.817 | 0.97 | 0.00 |
| 159 | 10.0 | 7.813 | 0.96 | 0.00 |
| 199 | 19.1 | 7.823 | 0.95 | 0.00 |
| 239 | 29.4 | 7.845 | 0.93 | 0.00 |
| 278 | 41.0 | 7.868 | 0.92 | 0.00 |
| 318 | 51.4 | 7.879 | 0.91 | 0.00 |
| 358 | 62.4 | 7.913 | 0.89 | 0.00 |
| 397 | 76.5 | 7.899 | 0.88 | 0.00 |
| 437 | 85.7 | 7.918 | 0.87 | 0.00 |
| 477 | 95.4 | 7.951 | 0.86 | 0.00 |
| 516 | 106.3 | 7.969 | 0.84 | 0.00 |
| 556 | 115.1 | 7.959 | 0.82 | 0.00 |
| 596 | 128.1 | 8.010 | 0.79 | 0.00 |
| 636 | 142.3 | 7.983 | 0.77 | 0.00 |
| 675 | 148.0 | 8.009 | 0.78 | 0.00 |
| 715 | 169.2 | 8.027 | 0.70 | 0.00 |
| 755 | 185.3 | 8.062 | 0.63 | 0.01 |
| 794 | 202.8 | 8.131 | 0.60 | 0.02 |
| 834 | 216.5 | 8.230 | 0.53 | 0.03 |
| 874 | 223.4 | 8.091 | 0.41 | 0.05 |
| 913 | 243.8 | 8.097 | 0.37 | 0.08 |
| 953 | 254.5 | 8.186 | 0.33 | 0.05 |
| 993 | 274.6 | 8.168 | 0.35 | 0.07 |
| 1032 | 286.3 | 8.209 | 0.30 | 0.10 |
| 1072 | 293.8 | 8.276 | 0.29 | 0.05 |
| 1112 | 302.4 | 8.263 | 0.26 | 0.09 |
| 1151 | 321.0 | 8.291 | 0.25 | 0.10 |
| 1191 | 324.7 | 8.232 | 0.28 | 0.10 |
| 1231 | 341.1 | 8.296 | 0.30 | 0.05 |
| 1270 | 367.5 | 8.380 | 0.27 | 0.09 |
| 1310 | 375.1 | 8.466 | 0.24 | 0.09 |
| 1350 | 391.4 | 8.363 | 0.25 | 0.14 |
| 1389 | 397.8 | 8.534 | 0.22 | 0.15 |
| 1429 | 414.7 | 8.685 | 0.14 | 0.29 |
| 1469 | 448.2 | 9.029 | 0.11 | 0.63 |
| 1508 | 442.2 | 9.039 | 0.10 | 0.72 |
| 1548 | 467.5 | 9.140 | 0.05 | 0.76 |
| 1588 | 495.1 | 9.316 | 0.06 | 1.06 |
| 1628 | 516.2 | 9.518 | 0.02 | 3.21 |
| 1667 | 516.9 | 9.956 | 0.01 | 3.08 |
| 1707 | 516.4 | 10.414 | 0.00 | 2.49 |
| 1747 | 531.0 | 10.373 | 0.00 | 1.97 |
| 1786 | 547.6 | 10.992 | 0.00 | 2.80 |

Another run, with the order's mean over the atoms, and the least move among the elements:

| T (K) | Enthalpy (meV/atom) | V (Å³/atom) | Mean order | Move |
| --- | --- | --- | --- | --- |
| 120 | 0.0 | 7.813 | 0.97 | 0.00 |
| 159 | 10.5 | 7.831 | 0.95 | 0.00 |
| 199 | 19.4 | 7.831 | 0.94 | 0.00 |
| 239 | 30.0 | 7.844 | 0.93 | 0.00 |
| 278 | 41.6 | 7.855 | 0.91 | 0.00 |
| 318 | 49.0 | 7.852 | 0.92 | 0.00 |
| 358 | 63.6 | 7.897 | 0.89 | 0.00 |
| 397 | 70.5 | 7.908 | 0.89 | 0.00 |
| 437 | 81.4 | 7.908 | 0.87 | 0.00 |
| 477 | 92.4 | 7.900 | 0.86 | 0.00 |
| 516 | 104.6 | 7.975 | 0.84 | 0.00 |
| 556 | 118.8 | 7.958 | 0.81 | 0.00 |
| 596 | 130.1 | 7.929 | 0.80 | 0.00 |
| 636 | 145.3 | 7.979 | 0.78 | 0.00 |
| 675 | 155.6 | 8.045 | 0.77 | 0.00 |
| 715 | 168.9 | 8.076 | 0.70 | 0.00 |
| 755 | 184.4 | 8.150 | 0.64 | 0.01 |
| 794 | 199.7 | 8.130 | 0.67 | 0.00 |
| 834 | 207.1 | 8.091 | 0.58 | 0.03 |
| 874 | 221.0 | 8.105 | 0.52 | 0.01 |
| 913 | 243.0 | 8.131 | 0.42 | 0.05 |
| 953 | 258.9 | 8.242 | 0.33 | 0.04 |
| 993 | 277.2 | 8.306 | 0.29 | 0.08 |
| 1032 | 266.2 | 8.262 | 0.30 | 0.07 |
| 1072 | 287.8 | 8.302 | 0.30 | 0.05 |
| 1112 | 310.5 | 8.259 | 0.29 | 0.10 |
| 1151 | 319.8 | 8.296 | 0.27 | 0.04 |
| 1191 | 321.1 | 8.307 | 0.28 | 0.07 |
| 1231 | 337.5 | 8.323 | 0.28 | 0.06 |
| 1270 | 353.9 | 8.397 | 0.25 | 0.10 |
| 1310 | 367.9 | 8.412 | 0.21 | 0.17 |
| 1350 | 379.2 | 8.445 | 0.23 | 0.08 |
| 1389 | 394.8 | 8.395 | 0.22 | 0.31 |
| 1429 | 418.7 | 8.651 | 0.16 | 0.62 |
| 1469 | 439.7 | 8.798 | 0.12 | 0.76 |
| 1508 | 466.8 | 8.936 | 0.11 | 0.87 |
| 1548 | 472.7 | 9.125 | 0.08 | 1.54 |
| 1588 | 485.8 | 9.064 | 0.06 | 2.41 |
| 1628 | 482.4 | 9.342 | 0.06 | 1.34 |
| 1667 | 486.1 | 9.589 | 0.05 | 1.11 |
| 1707 | 516.8 | 9.742 | 0.05 | 0.94 |
| 1747 | 529.1 | 10.077 | 0.01 | 2.36 |
| 1786 | 551.2 | 10.645 | -0.01 | 3.51 |
| 1826 | 567.7 | 10.877 | 0.01 | 4.30 |
| 1866 | 569.5 | 11.473 | 0.01 | 7.29 |
| 1905 | 561.8 | 12.161 | 0.01 | 4.47 |

Read in the same way, the runs give:

| Run | Order lost (K) | Flows (K) |
| --- | --- | --- |
| 1 | 1231 | 1667 |
| 2 | 1389 | 1628 |
| 3 | 1310 | 1747 |

Over 3 independent heating runs the order was lost at 1310 ± 46 K. That error is the runs' scatter, and leaves out the potential's own. It is the standard error of the mean, or half the step between rows if that is larger.

### The crystal beside its own melt

A second copy of the box was melted, and cooled to 1150 K. That melt and the crystal were each followed there for 4 ps at zero pressure. The enthalpy is from the crystal at rest. Errors are from five blocks, and are doubled, since blocks so short are correlated.

|  | Enthalpy (meV/atom) | V (Å³/atom) |
| --- | --- | --- |
| Crystal | 349.7 ± 8.3 | 8.309 ± 0.086 |
| Melt | 378.6 ± 5.8 | 10.263 ± 0.033 |

So the difference in enthalpy at that temperature is 378.6 − 349.7 = 29 ± 10 meV per atom, and the volume changes by 10.263/8.309 − 1 = 24%. A melt that is thick at that temperature may not have had time to settle, which those errors leave out. This is not given as a heat of melting, since a separate melt at 1600 K boiled.

That separate melt had volumes of 35.91, 37.94, 43.09, 47.45, 52.80, 58.02, 63.33, 65.97, 69.15 and 75.30 Å³ per atom in successive tenths of its run.

A surface takes away the barrier to melting, so such a melt was stacked on a slab of the crystal 24.2 Å thick, cut across the b axis where that leaves the least dipole. That gave 1104 atoms, 40.5 Å long, with two interfaces of 252 Å². Copies settled for 2 ps at each temperature and then ran for 20 ps at zero pressure. Melting takes up heat and freezing gives it out, so the enthalpy shows which side grows. The table has it in meV per atom, from the mean of each run's first three values.

| Time (ps) | 930 K | 1050 K | 1170 K | 1280 K | 1400 K | 1520 K |
| --- | --- | --- | --- | --- | --- | --- |
| 0.5 | 1.1 | -1.3 | -1.8 | -1.2 | 2.3 | 3.0 |
| 1.5 | -1.0 | 4.0 | -0.2 | 0.9 | 0.4 | 2.3 |
| 2.5 | -0.1 | -2.8 | 2.0 | 0.3 | -2.7 | -5.3 |
| 3.5 | 2.3 | -6.3 | -2.0 | -7.8 | -12.2 | -1.8 |
| 4.5 | 3.7 | -10.6 | 2.2 | -0.4 | -12.9 | -6.8 |
| 5.5 | 2.8 | -13.4 | 1.3 | -1.4 | -10.0 | -10.0 |
| 6.5 | -1.8 | -14.2 | 5.2 | 0.8 | -5.2 | -1.7 |
| 7.5 | -3.8 | -14.9 | -1.2 | 2.2 | -6.7 | -3.2 |
| 8.5 | 0.9 | -12.1 | -7.9 | 0.6 | -3.6 | 6.3 |
| 9.5 | -3.1 | -7.9 | 0.2 | 3.5 | -6.6 | 0.7 |
| 10.5 | -4.0 | -10.3 | 3.8 | 16.1 | -5.7 | -9.9 |
| 11.5 | -4.6 | -8.8 | -11.0 | 1.3 | 7.9 | -15.9 |
| 12.5 | -3.4 | -5.9 | -6.0 | -8.4 | 11.9 | -4.1 |
| 13.5 | -4.2 | -10.7 | -2.1 | -2.3 | 5.1 | -1.2 |
| 14.5 | -6.3 | -18.6 | -7.4 | 3.5 | -13.9 | -13.5 |
| 15.5 | -11.2 | -23.7 | -3.9 | -2.9 | -9.6 | -8.1 |
| 16.5 | -3.5 | -24.8 | -10.6 | -3.8 | -2.1 | -14.1 |
| 17.5 | -13.0 | -15.5 | -5.1 | -13.8 | -9.0 | -13.2 |
| 18.5 | -9.6 | -12.5 | -2.9 | -3.3 | -3.2 | -20.2 |
| 19.5 | -5.4 | -16.9 | -6.3 | -6.2 | -9.2 | -15.5 |

The mean of the last three values, over the melt's excess enthalpy of 29 meV per atom, is the run's rise. It misses what melted sooner, so it can be small in a hot run whose slab has gone. Its error is from the scatter between successive values, taken 1.6 times since they are correlated. The table also gives the share of each element's atoms in the slab that ended within 1.5 Å of where they began, and the share of the melt's atoms within 0.7 Å of the crystal's lattice, carried on beyond its faces, at the start and at the end. A run melts if its rise is over 6% and over twice its error. If instead no element kept 30% of its places, its slab counts as gone, by melting while it settled, provided that a colder run melted. Otherwise it has only left its places, as sliding would do too. It grows if half the melt ends on the lattice, or if the enthalpy fell by 6% and the share on the lattice rose by 10 points, since a cold melt also gives out heat by relaxing.

| T (K) | Rise (%) | H kept (%) | Ho kept (%) | Re kept (%) | Melt on the lattice (%) | Verdict |
| --- | --- | --- | --- | --- | --- | --- |
| 930 | -32 ± 12 | 10 | 84 | 96 | 12 to 11 | steady |
| 1050 | -52 ± 14 | 8 | 78 | 89 | 10 to 13 | steady |
| 1170 | -17 ± 18 | 5 | 70 | 83 | 10 to 13 | steady |
| 1280 | -27 ± 23 | 5 | 59 | 72 | 10 to 10 | steady |
| 1400 | -25 ± 23 | 4 | 45 | 54 | 8 to 9 | steady |
| 1520 | -57 ± 22 | 1 | 16 | 17 | 13 to 11 | left its places |

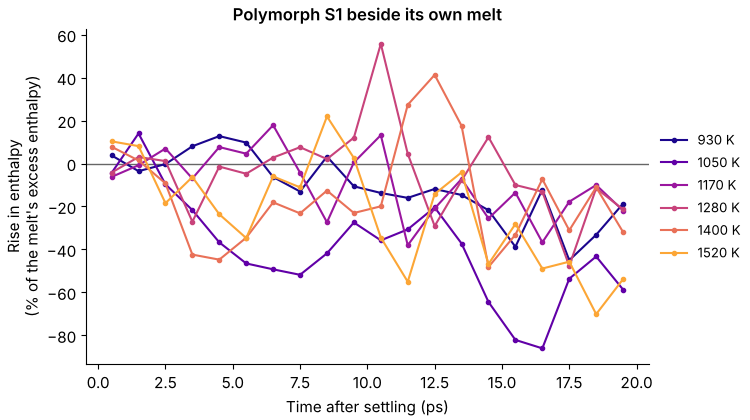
The enthalpy of a box of polymorph S1 and its melt against time, at 6 temperatures, from each run's start and as a share of the melt's excess enthalpy. A rising line is melting, and a falling one is growth or a relaxing melt. A level line is a slab that neither melts nor grows, or one that has already gone.

Beside its own melt the slab's atoms left their places from 1520 K, but with no clear rise in the enthalpy. That may be melting, sliding or a change of structure, so the test gave no firm bound. A complex crystal grows far more slowly than it melts, and a slab this thin can melt a little below the bulk. This is melting to a liquid of the same composition, and a real sample may first split into other compounds, which takes longer than any of these runs.

### Runs at fixed temperatures

Independent runs began from the crystal at rest. Each settled for 5 ps and was measured for 10 ps at zero pressure, and then ran for 10 ps in its mean cell with a weak thermostat, so that the vibrations are undisturbed. The temperatures were chosen from the runs above. The enthalpy is measured from the crystal at rest, and errors are from five blocks, taken 1.5 times since blocks so short are correlated.

| T set (K) | T found (K) | Enthalpy (meV/atom) | V (Å³/atom) | a (Å) | b (Å) | c (Å) | α (°) | β (°) | γ (°) |
| --- | --- | --- | --- | --- | --- | --- | --- | --- | --- |
| 300 | 302 | 79.6 ± 1.0 | 7.894 ± 0.009 | 6.333 ± 0.010 | 6.343 ± 0.012 | 9.684 ± 0.014 | 98.91 ± 0.18 | 98.61 ± 0.15 | 71.89 ± 0.18 |
| 575 | 568 | 154.0 ± 2.3 | 7.974 ± 0.017 | 6.341 ± 0.011 | 6.365 ± 0.010 | 9.759 ± 0.019 | 99.38 ± 0.24 | 99.70 ± 0.17 | 72.11 ± 0.22 |
| 850 | 842 | 253.6 ± 3.6 | 8.153 ± 0.044 | 6.427 ± 0.076 | 6.589 ± 0.085 | 9.736 ± 0.050 | 100.92 ± 1.10 | 97.65 ± 0.54 | 68.38 ± 0.33 |
| 1125 | 1125 | 343.1 ± 4.6 | 8.265 ± 0.028 | 6.828 ± 0.015 | 6.373 ± 0.019 | 9.594 ± 0.026 | 96.72 ± 0.45 | 100.75 ± 0.34 | 68.22 ± 0.64 |
| 1400 | 1392 | 431.3 ± 2.7 | 8.525 ± 0.036 | 6.681 ± 0.025 | 6.519 ± 0.058 | 9.831 ± 0.081 | 98.36 ± 1.11 | 98.60 ± 0.78 | 68.73 ± 0.35 |

A run that is still changing shows a drift. These are successive tenths of each measured stretch, as the enthalpy in meV per atom and V in Å³ per atom.

| Tenth | 300 K | 575 K | 850 K | 1125 K | 1400 K |
| --- | --- | --- | --- | --- | --- |
| 1 | 78.9, 7.898 | 160.1, 8.023 | 257.1, 8.182 | 346.4, 8.304 | 423.6, 8.379 |
| 2 | 79.4, 7.883 | 159.2, 7.991 | 252.9, 8.168 | 348.4, 8.366 | 448.1, 8.532 |
| 3 | 80.1, 7.920 | 157.9, 7.994 | 261.9, 8.286 | 343.9, 8.229 | 437.3, 8.476 |
| 4 | 78.5, 7.915 | 151.5, 7.925 | 259.2, 8.149 | 350.5, 8.297 | 428.3, 8.515 |
| 5 | 77.9, 7.888 | 155.4, 7.925 | 255.2, 8.175 | 349.5, 8.264 | 428.7, 8.525 |
| 6 | 78.0, 7.897 | 149.1, 7.952 | 256.8, 8.228 | 340.7, 8.218 | 436.6, 8.570 |
| 7 | 79.7, 7.866 | 148.8, 8.002 | 250.4, 8.061 | 346.3, 8.298 | 437.7, 8.631 |
| 8 | 79.8, 7.904 | 153.5, 7.956 | 244.1, 8.059 | 343.7, 8.227 | 422.8, 8.561 |
| 9 | 83.1, 7.854 | 152.0, 7.994 | 245.7, 8.130 | 333.8, 8.249 | 415.8, 8.531 |
| 10 | 80.6, 7.916 | 152.9, 7.979 | 253.0, 8.093 | 328.3, 8.199 | 434.6, 8.529 |

Straight lines were put through the runs at 300 and 575 K. They take the two coldest runs, and further ones for as long as the framework stands, no element diffuses and the relaxed frame stays within 3 meV per atom of the coldest's (below). A line's slope is Σ (T − T̄) y / Σ (T − T̄)², where T is the temperature found and Σ (T − T̄)² = 35378 K². With y = ln V, the volume's expansion is 1.343/35378 = 38 ± 9 × 10⁻⁶/K. The same for a, b and c gives 5 ± 9, 13 ± 9 and 29 ± 9 × 10⁻⁶/K. With y the enthalpy in meV, the heat capacity is 9902/35378 = 0.2799 meV/K per atom, or 3.25 ± 0.11 k. The errors are from the blocks' errors, or from the points' scatter about the line where that is larger. These are means over that range with classical nuclei, and a classical harmonic crystal has exactly 3 k.

### Whether it survives

The last frame of each run was relaxed at 0 K, cell and all. A crystal that only vibrated returns to its starting energy, one that gathered defects ends above it, and an end below it is a lower structure or distortion that this box can hold. The framework counts as standing if the order's mean over the atoms is over 0.2 and some element's is over 0.3.

| T (K) | H order | Ho order | Re order | Mean order | Relaxed energy (meV/atom) | Relaxed V (Å³/atom) | Atoms off their sites |
| --- | --- | --- | --- | --- | --- | --- | --- |
| 300 | 0.89 | 0.98 | 0.99 | 0.91 | 0.0 | 7.772 | 0 |
| 575 | 0.75 | 0.95 | 0.97 | 0.80 | 0.0 | 7.772 | 0 |
| 850 | 0.26 | 0.64 | 0.86 | 0.37 | 22.4 | 7.825 | 113 H, 13 Ho, 2 Re |
| 1125 | 0.17 | 0.55 | 0.82 | 0.29 | 21.0 | 7.829 | 130 H, 14 Ho, 1 Re |
| 1400 | 0.08 | 0.26 | 0.57 | 0.16 | 33.0 | 7.948 | 186 H, 19 Ho, 14 Re |

The framework stood for 25 ps at 300, 575, 850 and 1125 K. It lost most or all of its order at 1400 K, whether by melting, by groups that turn or slide, or by a change of structure. Relaxed at 0 K, the last frame from 300 and 575 K returned to the starting structure. That from 1400 K ended 33.0 meV per atom above the starting structure, with 219 atoms more than 0.7 Å from any starting site of their element, and 850 and 1125 K gave a higher state too. H diffused through the standing framework at 850 and 1125 K, with D = 2.2 × 10⁻⁵ cm²/s at 1125 K. H changed place at 575 K without travelling far, whether by hops, by groups that turn or by a part that slid. Most Ho atoms were at some time over 1 Å from their first site at 850 and 1125 K, though no D was resolved. Wide swings, groups that turn or tilt, and a few hops can each do that.

Lost order needn't be melting: an element whose atoms stay, or that keeps a reflection well above chance (2/√atoms), is still ordered, as when groups turn or layers or chains slide. Its size is the Bragg amplitude per atom, at most 1, over three frames from the last fifth of the run, and only reflections over chance or 0.5 at rest are searched.

| T (K) | element | atoms | beyond 2 Å | beyond 6 Å | its strongest reflection | at rest | at the end | chance can give |
| --- | --- | --- | --- | --- | --- | --- | --- | --- |
| 1400 | H | 288 | 263 | 96 | 1 -2 2 | 0.19 | 0.12 | 0.12 |
| 1400 | Ho | 32 | 11 | 0 | 1 1 -2 | 0.99 | 0.65 | 0.35 |
| 1400 | Re | 48 | 1 | 0 | 1 1 -2 | 0.88 | 0.67 | 0.29 |

### Thermal motion

The atoms' paths were followed over the last 20 ps of each run.

The mean squared displacement of H, in Å²:

| Time (ps) | 300 K | 575 K | 850 K | 1125 K | 1400 K |
| --- | --- | --- | --- | --- | --- |
| 0.05 | 0.083 | 0.194 | 0.438 | 0.684 | 0.973 |
| 0.10 | 0.094 | 0.209 | 0.621 | 1.061 | 1.574 |
| 0.15 | 0.113 | 0.258 | 0.811 | 1.422 | 2.133 |
| 0.20 | 0.114 | 0.277 | 0.968 | 1.748 | 2.637 |
| 0.30 | 0.110 | 0.288 | 1.218 | 2.292 | 3.507 |
| 0.50 | 0.096 | 0.269 | 1.634 | 3.206 | 4.921 |
| 0.79 | 0.104 | 0.280 | 2.194 | 4.362 | 6.628 |
| 1.24 | 0.097 | 0.287 | 2.942 | 5.771 | 8.604 |
| 1.98 | 0.106 | 0.313 | 4.014 | 7.681 | 11.298 |
| 3.03 | 0.105 | 0.334 | 5.204 | 9.763 | 14.224 |
| 4.02 | 0.101 | 0.366 | 6.173 | 11.245 | 16.432 |
| 5.01 | 0.105 | 0.377 | 6.964 | 12.576 | 18.339 |
| 6.00 | 0.107 | 0.421 | 7.675 | 13.685 | 20.403 |
| 6.99 | 0.100 | 0.457 | 8.327 | 14.845 | 22.517 |
| 8.04 | 0.103 | 0.473 | 8.907 | 15.907 | 24.181 |

The mean squared displacement of Ho, in Å²:

| Time (ps) | 300 K | 575 K | 850 K | 1125 K | 1400 K |
| --- | --- | --- | --- | --- | --- |
| 0.05 | 0.010 | 0.020 | 0.031 | 0.042 | 0.054 |
| 0.10 | 0.034 | 0.064 | 0.102 | 0.138 | 0.175 |
| 0.15 | 0.055 | 0.109 | 0.181 | 0.249 | 0.319 |
| 0.20 | 0.065 | 0.135 | 0.245 | 0.343 | 0.445 |
| 0.30 | 0.056 | 0.137 | 0.311 | 0.449 | 0.603 |
| 0.50 | 0.044 | 0.111 | 0.371 | 0.538 | 0.748 |
| 0.79 | 0.039 | 0.097 | 0.437 | 0.622 | 0.890 |
| 1.24 | 0.039 | 0.097 | 0.504 | 0.712 | 1.047 |
| 1.98 | 0.046 | 0.099 | 0.544 | 0.840 | 1.222 |
| 3.03 | 0.048 | 0.090 | 0.590 | 0.898 | 1.486 |
| 4.02 | 0.048 | 0.097 | 0.645 | 0.892 | 1.690 |
| 5.01 | 0.042 | 0.091 | 0.651 | 0.915 | 1.866 |
| 6.00 | 0.047 | 0.092 | 0.700 | 0.968 | 2.158 |
| 6.99 | 0.042 | 0.098 | 0.684 | 1.012 | 2.089 |
| 8.04 | 0.048 | 0.096 | 0.672 | 0.993 | 2.254 |

The mean squared displacement of Re, in Å²:

| Time (ps) | 300 K | 575 K | 850 K | 1125 K | 1400 K |
| --- | --- | --- | --- | --- | --- |
| 0.05 | 0.009 | 0.016 | 0.027 | 0.036 | 0.046 |
| 0.10 | 0.027 | 0.048 | 0.079 | 0.108 | 0.136 |
| 0.15 | 0.037 | 0.070 | 0.123 | 0.173 | 0.224 |
| 0.20 | 0.037 | 0.075 | 0.143 | 0.208 | 0.281 |
| 0.30 | 0.035 | 0.073 | 0.156 | 0.228 | 0.331 |
| 0.50 | 0.025 | 0.058 | 0.173 | 0.248 | 0.390 |
| 0.79 | 0.030 | 0.063 | 0.185 | 0.263 | 0.425 |
| 1.24 | 0.024 | 0.053 | 0.201 | 0.271 | 0.478 |
| 1.98 | 0.032 | 0.060 | 0.207 | 0.280 | 0.496 |
| 3.03 | 0.029 | 0.055 | 0.219 | 0.306 | 0.552 |
| 4.02 | 0.028 | 0.060 | 0.231 | 0.294 | 0.572 |
| 5.01 | 0.029 | 0.058 | 0.213 | 0.314 | 0.579 |
| 6.00 | 0.029 | 0.060 | 0.228 | 0.325 | 0.635 |
| 6.99 | 0.025 | 0.057 | 0.229 | 0.320 | 0.647 |
| 8.04 | 0.030 | 0.057 | 0.222 | 0.332 | 0.703 |

U is the variance of an atom's position along one direction, for the atoms that kept to one site, with their mean position over each picosecond within 1 Å of it, and B = 8π²U is the thermal factor that diffraction would measure. Their errors are from the scatter among copies of one site, and from how far the run was off its temperature, and are doubled, since the copies don't move independently. The counts and the furthest move compare an atom's mean position in the last picosecond with that in the first, so they leave out vibration and fast turning. D is a sixth of the slope of the mean squared displacement, between a tenth and four tenths of the run. It is resolved if it's over three times its error, from resampling the atoms, and ten atoms went beyond 2 Å, or if it's over twice its error and five went beyond 6 Å. The element then diffuses if two went beyond 6 Å, and otherwise D is an upper limit. Short of that, it changes place if any atom went beyond 2 Å, and strays if over a quarter of its atoms didn't keep to one site. Otherwise it vibrates, off its site if half its atoms ended over 0.5 Å from any. A run that lost its order gets no D, which would not be this crystal's.

| T (K) | Element | Atoms | Kept one site | Median from a site (Å) | U (Å²) | B (Å²) | Over 2 Å | Over 6 Å | Furthest (Å) | D (cm²/s) | Verdict |
| --- | --- | --- | --- | --- | --- | --- | --- | --- | --- | --- | --- |
| 300 | H | 288 | 288 | 0.04 | 0.0171 ± 0.0002 | 1.35 ± 0.02 | 0 | 0 | 0.2 | not resolved | vibrates |
| 300 | Ho | 32 | 32 | 0.02 | 0.0073 ± 0.0002 | 0.58 ± 0.02 | 0 | 0 | 0.1 | not resolved | vibrates |
| 300 | Re | 48 | 48 | 0.02 | 0.0047 ± 0.0001 | 0.37 ± 0.01 | 0 | 0 | 0.0 | not resolved | vibrates |
| 575 | H | 288 | 248 | 0.08 | 0.0407 ± 0.0012 | 3.21 ± 0.09 | 18 | 0 | 3.3 | at most 4.64e-7 ± 9.77e-8 | changes place |
| 575 | Ho | 32 | 32 | 0.05 | 0.0172 ± 0.0007 | 1.36 ± 0.06 | 0 | 0 | 0.2 | not resolved | vibrates |
| 575 | Re | 48 | 48 | 0.04 | 0.0099 ± 0.0003 | 0.78 ± 0.03 | 0 | 0 | 0.1 | not resolved | vibrates |
| 850 | H | 288 | 0 | 0.58 | none | none | 226 | 9 | 7.5 | 1.33e-5 ± 6.83e-7 | diffuses |
| 850 | Ho | 32 | 14 | 0.42 | 0.0803 ± 0.0106 | 6.34 ± 0.84 | 0 | 0 | 1.5 | not resolved | strays |
| 850 | Re | 48 | 48 | 0.26 | 0.0376 ± 0.0023 | 2.97 ± 0.18 | 0 | 0 | 0.4 | not resolved | vibrates |
| 1125 | H | 288 | 0 | 0.74 | none | none | 251 | 45 | 10.6 | 2.21e-5 ± 1.11e-6 | diffuses |
| 1125 | Ho | 32 | 1 | 0.56 | none | none | 1 | 0 | 2.3 | not resolved | changes place |
| 1125 | Re | 48 | 45 | 0.24 | 0.0473 ± 0.0023 | 3.73 ± 0.18 | 0 | 0 | 1.3 | not resolved | vibrates |
| 1400 | H | 288 | 0 | 0.91 | none | none | 263 | 96 | 16.7 | not given | order lost |
| 1400 | Ho | 32 | 2 | 1.14 | none | none | 11 | 0 | 3.6 | not given | order lost |
| 1400 | Re | 48 | 33 | 0.59 | 0.0810 ± 0.0098 | 6.40 ± 0.78 | 1 | 0 | 2.1 | not given | order lost |

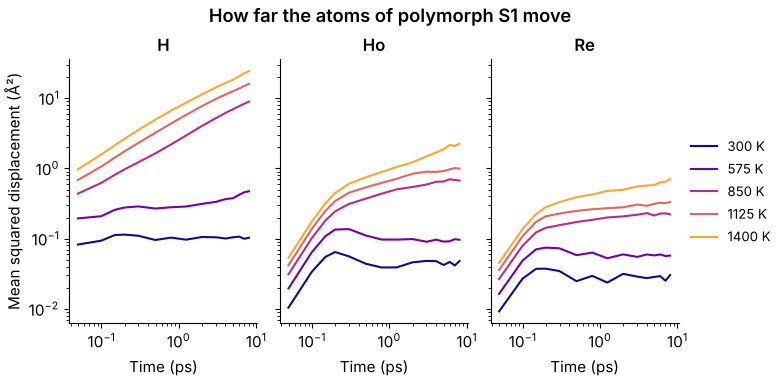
Each element's mean squared displacement against time in polymorph S1, with no defects put in. A level line is bounded motion, such as vibration or a group's turning, and one that keeps rising is hopping, diffusion or the sliding of layers or chains, or, in a run that lost its order, flow.

### Radial distributions

g(r) is the density of one element's atoms at a distance r from another's, over their mean density. It was gathered in the mean cell in steps of 0.05 Å, and is printed in steps of 0.1 Å from the first that isn't empty.

At 300 K:

| r (Å) | H–H | H–Ho | H–Re | Ho–Ho | Ho–Re | Re–Re |
| --- | --- | --- | --- | --- | --- | --- |
| 1.45 | 0.03 | 0 | 0 | 0 | 0 | 0 |
| 1.55 | 0.13 | 0 | 0.28 | 0 | 0 | 0 |
| 1.65 | 0.41 | 0 | 8.22 | 0 | 0 | 0 |
| 1.75 | 0.74 | 0 | 6.63 | 0 | 0 | 0 |
| 1.85 | 1.12 | 0 | 3.08 | 0 | 0 | 0 |
| 1.95 | 1.52 | 0.01 | 1.03 | 0 | 0 | 0 |
| 2.05 | 1.83 | 0.42 | 0.21 | 0 | 0 | 0 |
| 2.15 | 1.89 | 2.41 | 0.03 | 0 | 0 | 0 |
| 2.25 | 1.62 | 4.57 | 0 | 0 | 0 | 0 |
| 2.35 | 1.27 | 4.04 | 0 | 0 | 0 | 0 |
| 2.45 | 0.98 | 2.54 | 0 | 0 | 0 | 0 |
| 2.55 | 0.83 | 1.59 | 0.02 | 0 | 0 | 0 |
| 2.65 | 0.68 | 1.10 | 0.04 | 0 | 0 | 0.01 |
| 2.75 | 0.57 | 0.79 | 0.15 | 0 | 0.01 | 0.48 |
| 2.85 | 0.60 | 0.59 | 0.31 | 0 | 0.25 | 1.76 |
| 2.95 | 0.81 | 0.47 | 0.55 | 0 | 1.74 | 1.87 |
| 3.05 | 1.06 | 0.41 | 0.81 | 0 | 3.08 | 3.81 |
| 3.15 | 1.20 | 0.43 | 1.03 | 0 | 5.41 | 4.64 |
| 3.25 | 1.22 | 0.56 | 1.21 | 0 | 7.40 | 1.15 |
| 3.35 | 1.13 | 0.77 | 1.37 | 0 | 4.66 | 0.06 |
| 3.45 | 0.99 | 0.94 | 1.52 | 0 | 2.29 | 0 |
| 3.55 | 0.84 | 1.04 | 1.32 | 0 | 1.53 | 0 |
| 3.65 | 0.82 | 1.02 | 1.20 | 0.08 | 0.72 | 0 |
| 3.75 | 0.86 | 0.97 | 1.25 | 0.70 | 0.20 | 0 |
| 3.85 | 0.94 | 0.93 | 1.19 | 1.33 | 0.02 | 0 |
| 3.95 | 1.03 | 0.85 | 0.95 | 2.08 | 0.01 | 0 |
| 4.05 | 1.08 | 0.79 | 0.80 | 2.79 | 0.11 | 0 |
| 4.15 | 1.07 | 0.95 | 0.74 | 4.32 | 0.34 | 0 |
| 4.25 | 1.10 | 1.30 | 0.82 | 3.74 | 0.64 | 0 |
| 4.35 | 1.10 | 1.49 | 0.99 | 1.61 | 0.76 | 0 |
| 4.45 | 1.07 | 1.30 | 1.19 | 0.35 | 0.50 | 0 |
| 4.55 | 1.04 | 1.01 | 1.27 | 0.03 | 0.34 | 0.11 |
| 4.65 | 1.00 | 0.78 | 1.23 | 0 | 0.59 | 0.74 |
| 4.75 | 1.01 | 0.83 | 1.14 | 0 | 1.01 | 2.56 |
| 4.85 | 1.03 | 1.03 | 1.15 | 0 | 0.92 | 4.64 |
| 4.95 | 1.03 | 1.07 | 1.13 | 0 | 0.92 | 4.21 |
| 5.05 | 1.03 | 1.01 | 1.08 | 0 | 1.09 | 2.47 |
| 5.15 | 1.01 | 0.97 | 1.04 | 0 | 0.93 | 1.00 |
| 5.25 | 1.01 | 1.01 | 0.95 | 0 | 0.31 | 0.32 |
| 5.35 | 0.97 | 1.09 | 0.87 | 0 | 0.07 | 0.31 |
| 5.45 | 0.91 | 1.08 | 0.88 | 0.15 | 0.18 | 0.42 |
| 5.55 | 0.86 | 1.09 | 1.01 | 0.63 | 0.56 | 0.35 |
| 5.65 | 0.87 | 1.01 | 1.10 | 1.10 | 0.76 | 0.42 |
| 5.75 | 0.93 | 1.00 | 1.07 | 1.22 | 0.76 | 0.85 |
| 5.85 | 0.96 | 0.92 | 1.02 | 1.19 | 1.27 | 1.32 |

At 575 K:

| r (Å) | H–H | H–Ho | H–Re | Ho–Ho | Ho–Re | Re–Re |
| --- | --- | --- | --- | --- | --- | --- |
| 1.15 | 0.01 | 0 | 0 | 0 | 0 | 0 |
| 1.25 | 0.01 | 0 | 0 | 0 | 0 | 0 |
| 1.35 | 0.06 | 0 | 0 | 0 | 0 | 0 |
| 1.45 | 0.10 | 0 | 0 | 0 | 0 | 0 |
| 1.55 | 0.27 | 0 | 0.89 | 0 | 0 | 0 |
| 1.65 | 0.51 | 0 | 7.28 | 0 | 0 | 0 |
| 1.75 | 0.84 | 0 | 6.89 | 0 | 0 | 0 |
| 1.85 | 1.19 | 0 | 2.76 | 0 | 0 | 0 |
| 1.95 | 1.47 | 0.13 | 1.13 | 0 | 0 | 0 |
| 2.05 | 1.67 | 0.85 | 0.40 | 0 | 0 | 0 |
| 2.15 | 1.58 | 2.47 | 0.13 | 0 | 0 | 0 |
| 2.25 | 1.45 | 3.72 | 0.06 | 0 | 0 | 0 |
| 2.35 | 1.22 | 3.41 | 0.05 | 0 | 0 | 0 |
| 2.45 | 1.02 | 2.57 | 0.05 | 0 | 0 | 0 |
| 2.55 | 0.85 | 1.77 | 0.06 | 0 | 0 | 0.04 |
| 2.65 | 0.78 | 1.24 | 0.12 | 0 | 0 | 0.15 |
| 2.75 | 0.77 | 0.92 | 0.20 | 0 | 0.01 | 0.70 |
| 2.85 | 0.76 | 0.64 | 0.31 | 0 | 0.41 | 1.48 |
| 2.95 | 0.87 | 0.62 | 0.50 | 0 | 1.29 | 1.50 |
| 3.05 | 0.99 | 0.60 | 0.67 | 0 | 3.26 | 3.41 |
| 3.15 | 1.08 | 0.57 | 0.91 | 0 | 5.36 | 4.33 |
| 3.25 | 1.10 | 0.65 | 1.21 | 0 | 6.31 | 1.89 |
| 3.35 | 1.05 | 0.77 | 1.42 | 0 | 4.90 | 0.27 |
| 3.45 | 0.97 | 0.91 | 1.47 | 0 | 2.79 | 0.03 |
| 3.55 | 0.90 | 0.92 | 1.40 | 0 | 1.70 | 0 |
| 3.65 | 0.88 | 0.98 | 1.22 | 0.13 | 0.78 | 0 |
| 3.75 | 0.91 | 0.91 | 1.17 | 0.62 | 0.36 | 0 |
| 3.85 | 0.95 | 0.91 | 1.00 | 1.03 | 0.13 | 0 |
| 3.95 | 1.00 | 0.90 | 0.95 | 2.00 | 0.16 | 0 |
| 4.05 | 1.07 | 0.94 | 0.85 | 2.85 | 0.29 | 0 |
| 4.15 | 1.09 | 1.01 | 0.87 | 3.58 | 0.49 | 0 |
| 4.25 | 1.10 | 1.14 | 0.92 | 3.36 | 0.46 | 0 |
| 4.35 | 1.09 | 1.24 | 1.05 | 2.09 | 0.54 | 0 |
| 4.45 | 1.07 | 1.22 | 1.17 | 0.91 | 0.48 | 0.04 |
| 4.55 | 1.02 | 1.09 | 1.18 | 0.26 | 0.56 | 0.27 |
| 4.65 | 1.01 | 0.99 | 1.16 | 0.11 | 0.73 | 0.86 |
| 4.75 | 0.98 | 0.92 | 1.11 | 0.03 | 0.94 | 2.23 |
| 4.85 | 1.01 | 0.99 | 1.16 | 0 | 0.81 | 3.73 |
| 4.95 | 1.03 | 1.00 | 1.11 | 0 | 0.81 | 4.19 |
| 5.05 | 1.02 | 0.97 | 1.09 | 0 | 0.80 | 2.80 |
| 5.15 | 1.01 | 0.95 | 1.03 | 0.01 | 0.77 | 1.32 |
| 5.25 | 0.98 | 1.00 | 0.96 | 0.03 | 0.53 | 0.62 |
| 5.35 | 0.95 | 1.05 | 0.94 | 0.18 | 0.26 | 0.40 |
| 5.45 | 0.93 | 1.07 | 0.97 | 0.40 | 0.21 | 0.37 |
| 5.55 | 0.93 | 1.07 | 1.03 | 0.73 | 0.39 | 0.31 |
| 5.65 | 0.93 | 1.01 | 1.05 | 0.98 | 0.70 | 0.38 |
| 5.75 | 0.96 | 1.01 | 1.01 | 1.05 | 0.89 | 0.69 |
| 5.85 | 0.96 | 0.97 | 0.99 | 1.42 | 1.20 | 1.15 |

At 850 K:

| r (Å) | H–H | H–Ho | H–Re | Ho–Ho | Ho–Re | Re–Re |
| --- | --- | --- | --- | --- | --- | --- |
| 0.95 | 0.03 | 0 | 0 | 0 | 0 | 0 |
| 1.05 | 0.02 | 0 | 0 | 0 | 0 | 0 |
| 1.15 | 0.02 | 0 | 0 | 0 | 0 | 0 |
| 1.25 | 0.05 | 0 | 0 | 0 | 0 | 0 |
| 1.35 | 0.10 | 0 | 0 | 0 | 0 | 0 |
| 1.45 | 0.20 | 0 | 0.03 | 0 | 0 | 0 |
| 1.55 | 0.36 | 0 | 1.43 | 0 | 0 | 0 |
| 1.65 | 0.66 | 0 | 6.84 | 0 | 0 | 0 |
| 1.75 | 0.88 | 0 | 6.75 | 0 | 0 | 0 |
| 1.85 | 1.24 | 0.03 | 3.08 | 0 | 0 | 0 |
| 1.95 | 1.35 | 0.29 | 1.24 | 0 | 0 | 0 |
| 2.05 | 1.46 | 1.00 | 0.57 | 0 | 0 | 0 |
| 2.15 | 1.37 | 2.08 | 0.24 | 0 | 0 | 0 |
| 2.25 | 1.30 | 2.96 | 0.12 | 0 | 0 | 0 |
| 2.35 | 1.22 | 2.95 | 0.09 | 0 | 0 | 0.01 |
| 2.45 | 1.07 | 2.61 | 0.08 | 0 | 0 | 0.01 |
| 2.55 | 0.96 | 1.99 | 0.11 | 0 | 0 | 0.12 |
| 2.65 | 0.88 | 1.54 | 0.13 | 0 | 0 | 0.16 |
| 2.75 | 0.86 | 1.19 | 0.17 | 0 | 0.10 | 0.51 |
| 2.85 | 0.87 | 0.94 | 0.26 | 0 | 0.55 | 1.01 |
| 2.95 | 0.91 | 0.83 | 0.40 | 0 | 1.96 | 1.77 |
| 3.05 | 0.96 | 0.78 | 0.58 | 0 | 3.73 | 2.79 |
| 3.15 | 1.01 | 0.66 | 0.83 | 0 | 4.53 | 2.64 |
| 3.25 | 1.00 | 0.66 | 1.04 | 0 | 4.59 | 1.93 |
| 3.35 | 0.99 | 0.65 | 1.25 | 0 | 3.81 | 0.97 |
| 3.45 | 0.99 | 0.72 | 1.35 | 0.01 | 2.94 | 0.64 |
| 3.55 | 0.95 | 0.70 | 1.39 | 0.07 | 1.84 | 0.51 |
| 3.65 | 0.94 | 0.77 | 1.37 | 0.30 | 1.26 | 0.24 |
| 3.75 | 0.94 | 0.83 | 1.24 | 0.64 | 0.95 | 0.10 |
| 3.85 | 0.96 | 0.90 | 1.14 | 0.94 | 0.69 | 0.05 |
| 3.95 | 0.97 | 0.99 | 1.08 | 1.84 | 0.52 | 0.01 |
| 4.05 | 1.01 | 1.10 | 1.00 | 2.34 | 0.52 | 0.01 |
| 4.15 | 1.02 | 1.14 | 0.96 | 2.49 | 0.42 | 0.01 |
| 4.25 | 1.03 | 1.15 | 0.94 | 2.36 | 0.41 | 0.04 |
| 4.35 | 1.05 | 1.20 | 0.97 | 2.18 | 0.39 | 0.11 |
| 4.45 | 1.05 | 1.16 | 1.00 | 1.52 | 0.38 | 0.39 |
| 4.55 | 1.06 | 1.12 | 1.05 | 1.12 | 0.38 | 0.86 |
| 4.65 | 1.07 | 1.12 | 1.08 | 0.99 | 0.42 | 1.47 |
| 4.75 | 1.05 | 1.05 | 1.08 | 0.64 | 0.45 | 2.26 |
| 4.85 | 1.05 | 1.01 | 1.08 | 0.66 | 0.55 | 2.83 |
| 4.95 | 1.05 | 0.94 | 1.05 | 0.60 | 0.58 | 2.84 |
| 5.05 | 1.02 | 0.90 | 1.05 | 0.52 | 0.74 | 2.26 |
| 5.15 | 1.01 | 0.89 | 1.07 | 0.53 | 0.86 | 1.64 |
| 5.25 | 0.99 | 0.85 | 1.07 | 0.60 | 0.96 | 1.26 |
| 5.35 | 0.97 | 0.84 | 1.03 | 0.71 | 1.00 | 0.94 |
| 5.45 | 0.95 | 0.87 | 1.01 | 0.80 | 0.95 | 0.67 |
| 5.55 | 0.94 | 0.89 | 0.98 | 0.77 | 1.07 | 0.52 |
| 5.65 | 0.95 | 0.96 | 0.97 | 0.92 | 1.04 | 0.53 |
| 5.75 | 0.98 | 0.98 | 0.96 | 0.91 | 1.15 | 0.52 |
| 5.85 | 0.97 | 1.04 | 0.95 | 1.09 | 1.13 | 0.59 |

At 1125 K:

| r (Å) | H–H | H–Ho | H–Re | Ho–Ho | Ho–Re | Re–Re |
| --- | --- | --- | --- | --- | --- | --- |
| 0.65 | 0.03 | 0 | 0 | 0 | 0 | 0 |
| 0.75 | 0.06 | 0 | 0 | 0 | 0 | 0 |
| 0.85 | 0.03 | 0 | 0 | 0 | 0 | 0 |
| 0.95 | 0.04 | 0 | 0 | 0 | 0 | 0 |
| 1.05 | 0.06 | 0 | 0 | 0 | 0 | 0 |
| 1.15 | 0.06 | 0 | 0 | 0 | 0 | 0 |
| 1.25 | 0.09 | 0 | 0 | 0 | 0 | 0 |
| 1.35 | 0.17 | 0 | 0 | 0 | 0 | 0 |
| 1.45 | 0.29 | 0 | 0.07 | 0 | 0 | 0 |
| 1.55 | 0.42 | 0 | 1.64 | 0 | 0 | 0 |
| 1.65 | 0.62 | 0 | 6.15 | 0 | 0 | 0 |
| 1.75 | 0.88 | 0.01 | 6.41 | 0 | 0 | 0 |
| 1.85 | 1.10 | 0.10 | 3.30 | 0 | 0 | 0 |
| 1.95 | 1.29 | 0.46 | 1.48 | 0 | 0 | 0 |
| 2.05 | 1.34 | 1.30 | 0.65 | 0 | 0 | 0 |
| 2.15 | 1.41 | 2.14 | 0.33 | 0 | 0 | 0 |
| 2.25 | 1.30 | 2.66 | 0.20 | 0 | 0 | 0 |
| 2.35 | 1.16 | 2.63 | 0.15 | 0 | 0 | 0.03 |
| 2.45 | 1.10 | 2.29 | 0.13 | 0 | 0 | 0.04 |
| 2.55 | 1.01 | 1.90 | 0.13 | 0 | 0 | 0.11 |
| 2.65 | 0.91 | 1.52 | 0.15 | 0 | 0.01 | 0.23 |
| 2.75 | 0.89 | 1.29 | 0.20 | 0 | 0.14 | 0.48 |
| 2.85 | 0.91 | 0.97 | 0.33 | 0 | 0.85 | 1.07 |
| 2.95 | 0.90 | 0.82 | 0.39 | 0 | 1.96 | 1.47 |
| 3.05 | 0.99 | 0.75 | 0.63 | 0 | 3.47 | 2.50 |
| 3.15 | 0.99 | 0.75 | 0.75 | 0 | 4.47 | 2.52 |
| 3.25 | 1.02 | 0.71 | 0.98 | 0.02 | 4.39 | 2.18 |
| 3.35 | 1.00 | 0.67 | 1.15 | 0.03 | 3.54 | 1.33 |
| 3.45 | 1.00 | 0.80 | 1.28 | 0.09 | 2.58 | 0.78 |
| 3.55 | 0.96 | 0.76 | 1.36 | 0.16 | 1.88 | 0.54 |
| 3.65 | 0.94 | 0.81 | 1.32 | 0.26 | 1.55 | 0.25 |
| 3.75 | 0.93 | 0.82 | 1.28 | 0.86 | 1.06 | 0.11 |
| 3.85 | 0.93 | 0.94 | 1.21 | 1.16 | 0.78 | 0.06 |
| 3.95 | 0.95 | 0.97 | 1.09 | 1.78 | 0.57 | 0.03 |
| 4.05 | 0.98 | 1.03 | 1.06 | 2.39 | 0.44 | 0.03 |
| 4.15 | 0.99 | 1.09 | 0.96 | 2.33 | 0.42 | 0.04 |
| 4.25 | 1.03 | 1.16 | 0.95 | 2.31 | 0.47 | 0.13 |
| 4.35 | 1.04 | 1.16 | 0.96 | 1.90 | 0.42 | 0.26 |
| 4.45 | 1.05 | 1.23 | 0.99 | 1.65 | 0.37 | 0.46 |
| 4.55 | 1.05 | 1.13 | 1.06 | 1.18 | 0.42 | 0.90 |
| 4.65 | 1.07 | 1.08 | 1.05 | 1.15 | 0.42 | 1.51 |
| 4.75 | 1.06 | 1.03 | 1.07 | 0.97 | 0.48 | 2.09 |
| 4.85 | 1.05 | 0.98 | 1.07 | 0.78 | 0.60 | 2.35 |
| 4.95 | 1.03 | 0.93 | 1.06 | 0.69 | 0.60 | 2.35 |
| 5.05 | 1.04 | 0.92 | 1.05 | 0.58 | 0.71 | 2.04 |
| 5.15 | 1.02 | 0.86 | 1.03 | 0.67 | 0.77 | 1.82 |
| 5.25 | 1.01 | 0.88 | 1.02 | 0.63 | 0.86 | 1.49 |
| 5.35 | 0.97 | 0.89 | 0.99 | 0.73 | 0.94 | 1.08 |
| 5.45 | 0.96 | 0.92 | 0.99 | 0.66 | 1.11 | 0.82 |
| 5.55 | 0.97 | 0.88 | 0.96 | 0.77 | 1.16 | 0.72 |
| 5.65 | 0.95 | 0.94 | 0.95 | 0.90 | 1.14 | 0.56 |
| 5.75 | 0.95 | 0.93 | 0.97 | 0.85 | 1.27 | 0.43 |
| 5.85 | 0.97 | 1.03 | 0.95 | 0.96 | 1.25 | 0.56 |

At 1400 K:

| r (Å) | H–H | H–Ho | H–Re | Ho–Ho | Ho–Re | Re–Re |
| --- | --- | --- | --- | --- | --- | --- |
| 0.55 | 0.01 | 0 | 0 | 0 | 0 | 0 |
| 0.65 | 0.09 | 0 | 0 | 0 | 0 | 0 |
| 0.75 | 0.38 | 0 | 0 | 0 | 0 | 0 |
| 0.85 | 0.21 | 0 | 0 | 0 | 0 | 0 |
| 0.95 | 0.07 | 0 | 0 | 0 | 0 | 0 |
| 1.05 | 0.07 | 0 | 0 | 0 | 0 | 0 |
| 1.15 | 0.10 | 0 | 0 | 0 | 0 | 0 |
| 1.25 | 0.12 | 0 | 0 | 0 | 0 | 0 |
| 1.35 | 0.21 | 0 | 0 | 0 | 0 | 0 |
| 1.45 | 0.29 | 0 | 0.12 | 0 | 0 | 0 |
| 1.55 | 0.46 | 0 | 1.90 | 0 | 0 | 0 |
| 1.65 | 0.66 | 0 | 5.40 | 0 | 0 | 0 |
| 1.75 | 0.80 | 0.02 | 5.83 | 0 | 0 | 0 |
| 1.85 | 1.06 | 0.14 | 3.55 | 0 | 0 | 0 |
| 1.95 | 1.20 | 0.70 | 1.66 | 0 | 0 | 0 |
| 2.05 | 1.26 | 1.55 | 0.74 | 0 | 0 | 0 |
| 2.15 | 1.33 | 2.22 | 0.47 | 0 | 0 | 0.02 |
| 2.25 | 1.26 | 2.49 | 0.26 | 0 | 0 | 0.03 |
| 2.35 | 1.19 | 2.31 | 0.19 | 0 | 0 | 0.13 |
| 2.45 | 1.07 | 2.13 | 0.19 | 0 | 0 | 0.28 |
| 2.55 | 1.03 | 1.71 | 0.20 | 0 | 0.01 | 0.45 |
| 2.65 | 0.97 | 1.41 | 0.21 | 0 | 0.05 | 0.80 |
| 2.75 | 0.98 | 1.21 | 0.30 | 0 | 0.25 | 1.01 |
| 2.85 | 0.96 | 0.99 | 0.34 | 0 | 1.02 | 1.42 |
| 2.95 | 0.94 | 0.91 | 0.47 | 0 | 2.10 | 1.91 |
| 3.05 | 0.96 | 0.85 | 0.66 | 0 | 3.12 | 2.07 |
| 3.15 | 0.99 | 0.73 | 0.78 | 0 | 3.87 | 2.15 |
| 3.25 | 1.00 | 0.74 | 0.97 | 0 | 3.84 | 1.47 |
| 3.35 | 1.00 | 0.76 | 1.07 | 0.08 | 3.34 | 1.13 |
| 3.45 | 1.00 | 0.79 | 1.15 | 0.11 | 2.85 | 0.64 |
| 3.55 | 0.97 | 0.78 | 1.29 | 0.13 | 2.12 | 0.40 |
| 3.65 | 0.93 | 0.81 | 1.25 | 0.48 | 1.57 | 0.28 |
| 3.75 | 0.94 | 0.88 | 1.18 | 0.67 | 1.23 | 0.14 |
| 3.85 | 0.95 | 0.94 | 1.20 | 1.23 | 0.99 | 0.07 |
| 3.95 | 0.96 | 1.00 | 1.11 | 1.45 | 0.70 | 0.08 |
| 4.05 | 0.97 | 1.09 | 1.07 | 2.06 | 0.65 | 0.05 |
| 4.15 | 1.01 | 1.08 | 1.03 | 2.05 | 0.42 | 0.08 |
| 4.25 | 1.01 | 1.11 | 1.02 | 1.93 | 0.42 | 0.18 |
| 4.35 | 1.02 | 1.15 | 1.00 | 1.99 | 0.37 | 0.33 |
| 4.45 | 1.04 | 1.13 | 0.99 | 1.89 | 0.41 | 0.52 |
| 4.55 | 1.04 | 1.11 | 1.02 | 1.66 | 0.42 | 0.83 |
| 4.65 | 1.03 | 1.09 | 1.06 | 1.22 | 0.44 | 1.27 |
| 4.75 | 1.03 | 1.03 | 1.03 | 1.23 | 0.50 | 1.63 |
| 4.85 | 1.01 | 1.02 | 1.00 | 0.83 | 0.54 | 1.74 |
| 4.95 | 1.05 | 0.95 | 1.00 | 0.93 | 0.61 | 2.09 |
| 5.05 | 1.06 | 0.92 | 1.01 | 0.88 | 0.70 | 1.86 |
| 5.15 | 1.01 | 0.91 | 1.03 | 0.95 | 0.88 | 1.73 |
| 5.25 | 1.01 | 0.86 | 1.00 | 0.82 | 0.95 | 1.49 |
| 5.35 | 0.98 | 0.86 | 1.02 | 0.78 | 1.13 | 1.29 |
| 5.45 | 1.00 | 0.85 | 1.02 | 0.83 | 1.15 | 0.94 |
| 5.55 | 0.97 | 0.90 | 1.00 | 0.91 | 1.14 | 0.86 |
| 5.65 | 0.98 | 0.93 | 0.98 | 0.85 | 1.27 | 0.87 |
| 5.75 | 0.97 | 0.96 | 0.99 | 0.87 | 1.17 | 0.73 |
| 5.85 | 0.98 | 0.98 | 0.96 | 0.97 | 1.13 | 0.72 |
| 5.95 | 0.98 | 1.02 | 0.97 | 1.13 | 1.18 | 0.75 |

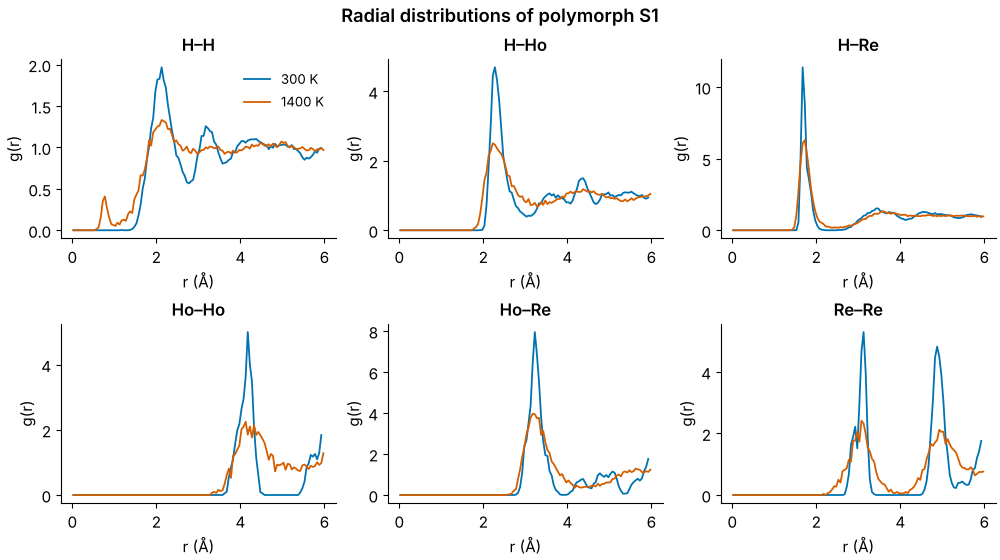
The radial distribution of each pair of elements in polymorph S1, at 300 and 1400 K.

The number of neighbours is the integral of 4πr²ρ g(r) out to the minimum after the first peak, on the finer steps. A peak under 0.8 doesn't count, and a pair is left out unless g(r), smoothed, then falls to under 1 and under 0.6 of the peak within the range gathered.

| T (K) | Pair | Peak (Å) | Height | Minimum (Å) | Of the second round the first | Of the first round the second |
| --- | --- | --- | --- | --- | --- | --- |
| 300 | H–H | 2.12 | 2.0 | 2.80 | 8.15 | 8.15 |
| 575 | H–H | 2.08 | 1.7 | 2.80 | 8.14 | 8.14 |
| 300 | H–Ho | 2.27 | 4.7 | 3.10 | 1.53 | 13.75 |
| 575 | H–Ho | 2.27 | 3.8 | 3.15 | 1.57 | 14.10 |
| 850 | H–Ho | 2.33 | 3.1 | 3.30 | 1.75 | 15.72 |
| 1125 | H–Ho | 2.33 | 2.7 | 3.30 | 1.70 | 15.32 |
| 1400 | H–Ho | 2.23 | 2.5 | 3.30 | 1.63 | 14.67 |
| 300 | H–Re | 1.68 | 11.4 | 2.40 | 1.22 | 7.33 |
| 575 | H–Re | 1.68 | 9.1 | 2.35 | 1.22 | 7.34 |
| 850 | H–Re | 1.68 | 8.0 | 2.40 | 1.26 | 7.54 |
| 1125 | H–Re | 1.73 | 7.2 | 2.50 | 1.27 | 7.65 |
| 1400 | H–Re | 1.73 | 6.3 | 2.45 | 1.23 | 7.39 |
| 300 | Ho–Ho | 4.17 | 5.0 | 4.70 | 4.00 | 4.00 |
| 575 | Ho–Ho | 4.17 | 3.8 | 4.95 | 4.00 | 4.00 |
| 850 | Ho–Ho | 4.12 | 2.7 | 5.15 | 4.85 | 4.85 |
| 1125 | Ho–Ho | 4.23 | 2.6 | 5.05 | 4.86 | 4.86 |
| 1400 | Ho–Ho | 4.12 | 2.2 | 5.40 | 5.93 | 5.93 |
| 300 | Ho–Re | 3.23 | 7.9 | 3.95 | 6.00 | 4.00 |
| 575 | Ho–Re | 3.23 | 6.5 | 3.90 | 5.99 | 4.00 |
| 850 | Ho–Re | 3.23 | 4.7 | 4.50 | 6.78 | 4.52 |
| 1125 | Ho–Re | 3.18 | 4.8 | 4.50 | 6.67 | 4.44 |
| 1400 | Ho–Re | 3.18 | 4.0 | 4.40 | 6.37 | 4.25 |
| 300 | Re–Re | 3.12 | 5.3 | 3.55 | 2.67 | 2.67 |
| 575 | Re–Re | 3.12 | 4.9 | 3.60 | 2.67 | 2.67 |
| 850 | Re–Re | 3.08 | 2.8 | 4.10 | 2.66 | 2.66 |
| 1125 | Re–Re | 3.08 | 2.8 | 4.05 | 2.71 | 2.71 |
| 1400 | Re–Re | 3.08 | 2.4 | 4.05 | 2.63 | 2.63 |

### Vibrational spectra

Each element's spectrum is the power of the Fourier transform of its velocities, in overlapping windows of 4 ps, with the frequencies corrected for the time step. For comparison the 1104 harmonic modes of the same box were found at 0 K by finite displacements, up to 61.5 THz, and none is imaginary beyond 0.3i THz. The difference between the two is from expansion and anharmonic motion.

The spectrum of H in 1/THz, smoothed by a Gaussian of σ = 0.75 THz, up to 70.6 THz and without the empty rows:

| THz | Harmonic | 300 K | 575 K | 850 K | 1125 K | 1400 K |
| --- | --- | --- | --- | --- | --- | --- |
| 0.62 | 0.000 | 0.000 | 0.001 | 0.003 | 0.004 | 0.005 |
| 1.88 | 0.001 | 0.001 | 0.002 | 0.005 | 0.007 | 0.008 |
| 3.12 | 0.001 | 0.002 | 0.002 | 0.006 | 0.008 | 0.009 |
| 4.38 | 0.001 | 0.001 | 0.002 | 0.006 | 0.008 | 0.010 |
| 5.62 | 0.000 | 0.001 | 0.002 | 0.007 | 0.009 | 0.011 |
| 6.88 | 0.000 | 0.001 | 0.003 | 0.009 | 0.011 | 0.012 |
| 8.12 | 0.000 | 0.002 | 0.006 | 0.011 | 0.012 | 0.014 |
| 9.38 | 0.005 | 0.008 | 0.010 | 0.013 | 0.014 | 0.016 |
| 10.62 | 0.009 | 0.009 | 0.014 | 0.015 | 0.016 | 0.018 |
| 11.88 | 0.010 | 0.014 | 0.018 | 0.017 | 0.017 | 0.019 |
| 13.12 | 0.018 | 0.018 | 0.020 | 0.018 | 0.018 | 0.020 |
| 14.38 | 0.026 | 0.023 | 0.019 | 0.019 | 0.019 | 0.021 |
| 15.62 | 0.019 | 0.017 | 0.019 | 0.020 | 0.020 | 0.022 |
| 16.88 | 0.010 | 0.020 | 0.020 | 0.021 | 0.022 | 0.023 |
| 18.12 | 0.026 | 0.022 | 0.022 | 0.022 | 0.023 | 0.025 |
| 19.38 | 0.025 | 0.022 | 0.024 | 0.024 | 0.025 | 0.026 |
| 20.62 | 0.023 | 0.025 | 0.027 | 0.025 | 0.026 | 0.026 |
| 21.88 | 0.030 | 0.029 | 0.029 | 0.027 | 0.028 | 0.027 |
| 23.12 | 0.030 | 0.033 | 0.030 | 0.028 | 0.028 | 0.027 |
| 24.38 | 0.032 | 0.031 | 0.030 | 0.029 | 0.028 | 0.026 |
| 25.62 | 0.023 | 0.031 | 0.032 | 0.030 | 0.028 | 0.026 |
| 26.88 | 0.033 | 0.032 | 0.030 | 0.030 | 0.026 | 0.024 |
| 28.12 | 0.027 | 0.026 | 0.028 | 0.028 | 0.024 | 0.022 |
| 29.38 | 0.032 | 0.030 | 0.028 | 0.025 | 0.021 | 0.019 |
| 30.62 | 0.029 | 0.026 | 0.025 | 0.021 | 0.019 | 0.017 |
| 31.88 | 0.016 | 0.024 | 0.021 | 0.017 | 0.016 | 0.015 |
| 33.12 | 0.023 | 0.018 | 0.017 | 0.014 | 0.013 | 0.013 |
| 34.38 | 0.018 | 0.017 | 0.015 | 0.012 | 0.012 | 0.011 |
| 35.62 | 0.019 | 0.016 | 0.013 | 0.010 | 0.010 | 0.010 |
| 36.88 | 0.009 | 0.015 | 0.011 | 0.009 | 0.009 | 0.009 |
| 38.12 | 0.023 | 0.011 | 0.009 | 0.008 | 0.008 | 0.009 |
| 39.38 | 0.015 | 0.007 | 0.008 | 0.007 | 0.008 | 0.008 |
| 40.62 | 0.002 | 0.006 | 0.007 | 0.007 | 0.007 | 0.008 |
| 41.88 | 0.000 | 0.006 | 0.007 | 0.007 | 0.007 | 0.008 |
| 43.12 | 0.004 | 0.008 | 0.008 | 0.007 | 0.007 | 0.008 |
| 44.38 | 0.011 | 0.012 | 0.009 | 0.007 | 0.008 | 0.008 |
| 45.62 | 0.023 | 0.012 | 0.008 | 0.007 | 0.008 | 0.009 |
| 46.88 | 0.010 | 0.008 | 0.007 | 0.007 | 0.008 | 0.009 |
| 48.12 | 0.010 | 0.006 | 0.006 | 0.008 | 0.009 | 0.010 |
| 49.38 | 0.002 | 0.004 | 0.005 | 0.008 | 0.009 | 0.011 |
| 50.62 | 0.000 | 0.003 | 0.005 | 0.009 | 0.011 | 0.013 |
| 51.88 | 0.000 | 0.002 | 0.005 | 0.010 | 0.012 | 0.014 |
| 53.12 | 0.000 | 0.002 | 0.006 | 0.012 | 0.015 | 0.016 |
| 54.38 | 0.000 | 0.004 | 0.008 | 0.015 | 0.018 | 0.018 |
| 55.62 | 0.000 | 0.009 | 0.015 | 0.019 | 0.021 | 0.019 |
| 56.88 | 0.010 | 0.023 | 0.026 | 0.024 | 0.024 | 0.019 |
| 58.12 | 0.038 | 0.041 | 0.039 | 0.027 | 0.024 | 0.017 |
| 59.38 | 0.068 | 0.055 | 0.046 | 0.027 | 0.021 | 0.014 |
| 60.62 | 0.065 | 0.043 | 0.031 | 0.023 | 0.016 | 0.010 |
| 61.88 | 0.024 | 0.013 | 0.012 | 0.016 | 0.010 | 0.007 |
| 63.12 | 0.001 | 0.003 | 0.005 | 0.008 | 0.006 | 0.005 |
| 64.38 | 0.000 | 0.002 | 0.002 | 0.004 | 0.004 | 0.003 |
| 65.62 | 0.000 | 0.001 | 0.001 | 0.002 | 0.002 | 0.002 |
| 66.88 | 0.000 | 0.000 | 0.001 | 0.002 | 0.002 | 0.002 |
| 68.12 | 0.000 | 0.000 | 0.001 | 0.001 | 0.001 | 0.001 |
| 69.38 | 0.000 | 0.000 | 0.001 | 0.001 | 0.001 | 0.001 |
| 70.62 | 0.000 | 0.000 | 0.000 | 0.001 | 0.001 | 0.001 |

The spectrum of Ho in 1/THz, smoothed by a Gaussian of σ = 0.75 THz, up to 70.6 THz and without the empty rows:

| THz | Harmonic | 300 K | 575 K | 850 K | 1125 K | 1400 K |
| --- | --- | --- | --- | --- | --- | --- |
| 0.62 | 0.066 | 0.058 | 0.092 | 0.147 | 0.158 | 0.171 |
| 1.88 | 0.256 | 0.267 | 0.286 | 0.291 | 0.298 | 0.300 |
| 3.12 | 0.301 | 0.312 | 0.280 | 0.229 | 0.215 | 0.203 |
| 4.38 | 0.140 | 0.131 | 0.109 | 0.080 | 0.073 | 0.064 |
| 5.62 | 0.023 | 0.021 | 0.017 | 0.017 | 0.017 | 0.017 |
| 6.88 | 0.001 | 0.002 | 0.003 | 0.005 | 0.006 | 0.006 |
| 8.12 | 0.000 | 0.001 | 0.001 | 0.002 | 0.003 | 0.003 |
| 9.38 | 0.000 | 0.000 | 0.001 | 0.001 | 0.002 | 0.002 |
| 10.62 | 0.000 | 0.000 | 0.001 | 0.001 | 0.001 | 0.001 |
| 11.88 | 0.000 | 0.001 | 0.001 | 0.001 | 0.001 | 0.001 |
| 13.12 | 0.001 | 0.001 | 0.001 | 0.001 | 0.001 | 0.001 |
| 14.38 | 0.001 | 0.000 | 0.000 | 0.000 | 0.001 | 0.001 |

The spectrum of Re in 1/THz, smoothed by a Gaussian of σ = 0.75 THz, up to 70.6 THz and without the empty rows:

| THz | Harmonic | 300 K | 575 K | 850 K | 1125 K | 1400 K |
| --- | --- | --- | --- | --- | --- | --- |
| 0.62 | 0.039 | 0.031 | 0.050 | 0.076 | 0.085 | 0.107 |
| 1.88 | 0.150 | 0.149 | 0.172 | 0.204 | 0.218 | 0.231 |
| 3.12 | 0.248 | 0.255 | 0.261 | 0.262 | 0.261 | 0.238 |
| 4.38 | 0.241 | 0.254 | 0.224 | 0.163 | 0.147 | 0.126 |
| 5.62 | 0.086 | 0.078 | 0.054 | 0.044 | 0.037 | 0.038 |
| 6.88 | 0.007 | 0.007 | 0.007 | 0.010 | 0.010 | 0.012 |
| 8.12 | 0.000 | 0.001 | 0.003 | 0.005 | 0.005 | 0.006 |
| 9.38 | 0.001 | 0.002 | 0.002 | 0.003 | 0.003 | 0.004 |
| 10.62 | 0.002 | 0.001 | 0.002 | 0.002 | 0.002 | 0.003 |
| 11.88 | 0.001 | 0.001 | 0.001 | 0.002 | 0.002 | 0.002 |
| 13.12 | 0.001 | 0.001 | 0.001 | 0.002 | 0.001 | 0.002 |
| 14.38 | 0.001 | 0.001 | 0.001 | 0.001 | 0.001 | 0.001 |
| 15.62 | 0.001 | 0.001 | 0.001 | 0.001 | 0.001 | 0.001 |
| 16.88 | 0.000 | 0.001 | 0.001 | 0.001 | 0.001 | 0.001 |
| 18.12 | 0.001 | 0.001 | 0.001 | 0.001 | 0.001 | 0.001 |
| 19.38 | 0.001 | 0.001 | 0.001 | 0.001 | 0.001 | 0.001 |
| 20.62 | 0.001 | 0.001 | 0.001 | 0.001 | 0.001 | 0.001 |
| 21.88 | 0.001 | 0.001 | 0.001 | 0.001 | 0.001 | 0.001 |
| 23.12 | 0.001 | 0.001 | 0.001 | 0.001 | 0.001 | 0.001 |
| 24.38 | 0.000 | 0.000 | 0.001 | 0.001 | 0.001 | 0.001 |
| 25.62 | 0.000 | 0.000 | 0.001 | 0.001 | 0.001 | 0.000 |
| 38.12 | 0.001 | 0.000 | 0.000 | 0.000 | 0.000 | 0.000 |
| 45.62 | 0.001 | 0.000 | 0.000 | 0.000 | 0.000 | 0.000 |
| 54.38 | 0.000 | 0.000 | 0.000 | 0.000 | 0.001 | 0.000 |
| 55.62 | 0.000 | 0.000 | 0.001 | 0.001 | 0.001 | 0.001 |
| 56.88 | 0.001 | 0.001 | 0.001 | 0.001 | 0.001 | 0.000 |
| 58.12 | 0.002 | 0.001 | 0.001 | 0.001 | 0.001 | 0.000 |
| 59.38 | 0.002 | 0.001 | 0.001 | 0.001 | 0.000 | 0.000 |
| 60.62 | 0.001 | 0.001 | 0.001 | 0.000 | 0.000 | 0.000 |

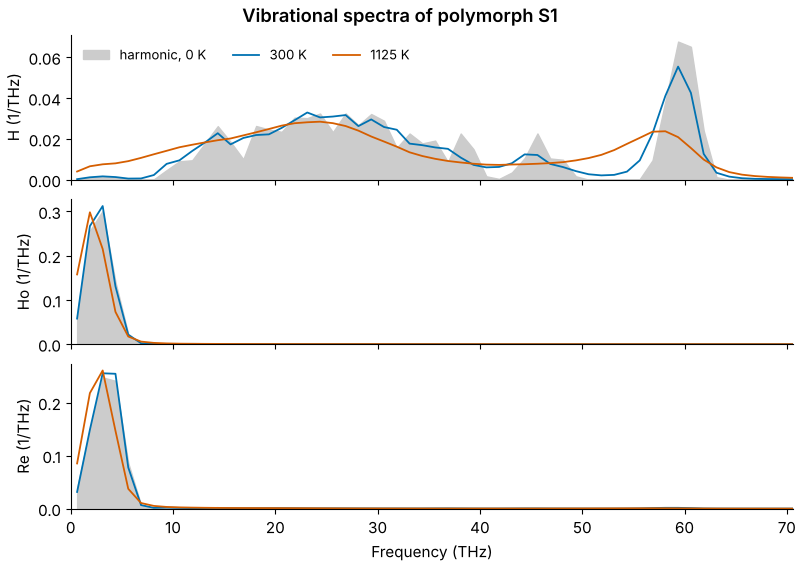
Each element's vibrational spectrum in polymorph S1, from its velocities at 300 and 1125 K, over the harmonic spectrum of the same box at 0 K (grey). Each curve has an area of 1.

Each element's mean frequency is the first moment of its spectrum before smoothing, from 0.2 THz to a quarter above the highest harmonic mode. Broad tails count in it, so it can rise while the peaks fall. The table has it in THz, with the error from the scatter between parts of the run, as a root mean square over the temperatures, and its change from the harmonic one.

| Element | Harmonic | 300 K | 575 K | 850 K | 1125 K | 1400 K |
| --- | --- | --- | --- | --- | --- | --- |
| H | 35.50 | 34.63 ± 0.22 (−2.4%) | 33.90 ± 0.22 (−4.5%) | 32.72 ± 0.22 (−7.8%) | 31.75 ± 0.22 (−10.6%) | 30.49 ± 0.22 (−14.1%) |
| Ho | 2.90 | 2.93 ± 0.05 (+1.0%) | 2.75 ± 0.05 (−5.1%) | 2.49 ± 0.05 (−14.1%) | 2.45 ± 0.05 (−15.5%) | 2.40 ± 0.05 (−17.2%) |
| Re | 4.26 | 4.27 ± 0.07 (+0.3%) | 4.11 ± 0.07 (−3.6%) | 3.81 ± 0.07 (−10.6%) | 3.69 ± 0.07 (−13.3%) | 3.53 ± 0.07 (−17.1%) |

## Ion migration in Ho2Re3H18, polymorph S1

Barriers to a vacancy's hops by the climbing-image nudged elastic band, and its diffusion by molecular dynamics, in a learned interatomic potential that is given the cell's charge. It asks whether any ion moves easily enough to conduct. Only single vacancies are followed. Interstitials, the cost of making a vacancy, its trapping by dopants, grain boundaries and electronic conduction are left out, and the nuclei are classical. In the r²SCAN+rVV10 relaxation this structure had no gap, though a hybrid functional may open one. In a true metal the charges are only nominal, and a real vacancy would be screened. Runs with vacancies were made only for H, which needn't be the most mobile ion. No barrier was checked in DFT.

### The cell

The hops below are between the numbered atoms of the cell as the potential relaxed it.

Relaxed again in the learned potential, the cell has 46 atoms, with a = 6.309, b = 6.309 and c = 9.629 Å, α = 98.9°, β = 98.9° and γ = 71.9°. Its volume is 7.772 Å³ per atom, 0.6% less than in r²SCAN+rVV10. This is the smallest cell with its shortest edges, and all directions below refer to it.

(This table is printed above, under “Molecular dynamics of Ho2Re3H18, polymorph S1”.)

### Hops of an H vacancy

Taking out one H ion leaves a cell of charge +1, by the nominal charges, and that was given to the potential. The box was 2×2×2 cells, with 368 sites and a width of 11.9 Å. All energies are differences at one charge. In C2/c the cell's 36 H sites are of 9 kinds, with 556 distinct hops of up to 6.5 Å. The shortest, and any others needed to join the sites, were calculated, 35 in all. A longer hop, or a way through another element's sites, can be easier, so the barriers below are upper bounds in that respect.

For each hop both ends were relaxed, and a band of seven images between them was relaxed with its highest image climbing to the saddle, until no nudged force was over 0.03 eV/Å. Each band follows, with the moving ion's fractional coordinates. Energies are measured from the lowest point of all the bands, which is the vacancy's lowest form and can lie between two sites. A band can settle on a ridge or fail to converge, so those that failed, and those within 0.25 eV of the highest crossing, were tried twice more from other starts. The lowest is kept.

In hops 1, 2, 3, 4, 6 and 12 the ends merged: once they were relaxed, no atom differed by 0.5 Å between them. There is then no real hop, since the two sites share one split vacancy, and such a pair counts as joined.

Hop 5 takes the ion from the site of atom 10 in cell [1 1 0] to that of atom 5. At the highest image its neighbours are Re at 1.71, Re at 1.74, H at 1.88, H at 2.05, H at 2.13, Ho at 2.18 Å. The tries that converged had saddles at 0.583, 0.583 and 0.583 eV.

| Path (Å) | x | y | z | Energy (eV) |
| --- | --- | --- | --- | --- |
| 0.00 | 1.037 | 1.133 | 0.558 | 0.285 |
| 0.33 | 1.013 | 1.139 | 0.550 | 0.306 |
| 0.66 | 0.975 | 1.148 | 0.536 | 0.362 |
| 0.99 | 0.937 | 1.144 | 0.519 | 0.432 |
| 1.34 | 0.907 | 1.125 | 0.500 | 0.496 |
| 1.70 | 0.892 | 1.089 | 0.481 | 0.551 |
| 2.07 | 0.895 | 1.039 | 0.466 | 0.583 |
| 2.76 | 0.929 | 0.935 | 0.445 | 0.408 |
| 3.45 | 0.963 | 0.867 | 0.442 | 0.285 |

Hop 7 takes the ion from the site of atom 28 in cell [0 0 1] to that of atom 1. At the highest image its neighbours are Re at 1.66, H at 1.69, H at 1.79, H at 2.22, H at 2.28, H at 2.45 Å. The tries that converged had saddles at 0.293, 0.294 and 0.294 eV.

| Path (Å) | x | y | z | Energy (eV) |
| --- | --- | --- | --- | --- |
| 0.00 | 0.723 | 0.942 | 0.999 | 0.285 |
| 0.21 | 0.739 | 0.951 | 0.989 | 0.287 |
| 0.43 | 0.760 | 0.960 | 0.980 | 0.293 |
| 0.64 | 0.782 | 0.967 | 0.972 | 0.279 |
| 0.86 | 0.807 | 0.973 | 0.964 | 0.226 |
| 1.08 | 0.833 | 0.977 | 0.957 | 0.135 |
| 1.31 | 0.856 | 0.974 | 0.950 | 0.056 |
| 1.55 | 0.874 | 0.966 | 0.945 | 0.013 |
| 1.79 | 0.885 | 0.959 | 0.941 | 0.001 |

Hop 8 takes the ion from the site of atom 34 in cell [0 0 0] to that of atom 6. At the highest image its neighbours are Re at 1.71, H at 1.98, H at 2.01, H at 2.08, H at 2.14, H at 2.24 Å. The tries that converged had saddles at 0.305, 0.306 and 0.305 eV.

| Path (Å) | x | y | z | Energy (eV) |
| --- | --- | --- | --- | --- |
| 0.00 | 0.489 | 0.222 | 0.796 | 0.226 |
| 0.53 | 0.451 | 0.245 | 0.767 | 0.241 |
| 1.08 | 0.418 | 0.271 | 0.731 | 0.278 |
| 1.63 | 0.393 | 0.294 | 0.697 | 0.305 |
| 2.06 | 0.381 | 0.306 | 0.682 | 0.305 |
| 2.51 | 0.371 | 0.316 | 0.674 | 0.288 |
| 2.96 | 0.365 | 0.321 | 0.668 | 0.271 |
| 3.41 | 0.361 | 0.326 | 0.662 | 0.250 |
| 3.87 | 0.355 | 0.335 | 0.658 | 0.224 |

Hop 9 takes the ion from the site of atom 25 in cell [0 0 0] to that of atom 1. At the highest image its neighbours are Re at 1.74, H at 1.97, Re at 2.22, H at 2.22, H at 2.22, Ho at 2.24 Å. The tries that converged had saddles at 0.588, 0.588 and 0.589 eV.

| Path (Å) | x | y | z | Energy (eV) |
| --- | --- | --- | --- | --- |
| 0.00 | 0.788 | 0.879 | 0.754 | 0.285 |
| 0.55 | 0.817 | 0.917 | 0.779 | 0.324 |
| 1.11 | 0.852 | 0.943 | 0.799 | 0.387 |
| 1.68 | 0.869 | 0.954 | 0.810 | 0.479 |
| 2.25 | 0.884 | 0.957 | 0.847 | 0.588 |
| 2.60 | 0.888 | 0.954 | 0.880 | 0.466 |
| 2.95 | 0.890 | 0.950 | 0.912 | 0.181 |
| 3.30 | 0.882 | 0.952 | 0.930 | 0.031 |
| 3.64 | 0.874 | 0.956 | 0.937 | 0.002 |

Hop 10 takes the ion from the site of atom 24 in cell [1 0 −1] to that of atom 19. At the highest image its neighbours are H at 2.00, H at 2.00, Ho at 2.12, Ho at 2.12, H at 2.25, H at 2.26 Å. The tries that converged had saddles at 1.053, 1.051 and 1.050 eV.

| Path (Å) | x | y | z | Energy (eV) |
| --- | --- | --- | --- | --- |
| 0.00 | 1.108 | 0.346 | -0.018 | 0.001 |
| 0.44 | 1.074 | 0.365 | -0.021 | 0.035 |
| 0.89 | 1.041 | 0.388 | -0.024 | 0.151 |
| 1.34 | 1.016 | 0.432 | -0.017 | 0.520 |
| 1.81 | 1.001 | 0.500 | 0.000 | 1.050 |
| 2.25 | 0.987 | 0.565 | 0.017 | 0.543 |
| 2.71 | 0.961 | 0.611 | 0.023 | 0.159 |
| 3.17 | 0.928 | 0.634 | 0.021 | 0.039 |
| 3.63 | 0.892 | 0.654 | 0.018 | 0.001 |

Hop 11 takes the ion from the site of atom 11 in cell [0 0 0] to that of atom 7. At the highest image its neighbours are H at 1.55, Re at 1.66, H at 1.87, H at 1.92, H at 1.95, H at 2.56 Å. The tries that converged had saddles at 0.473, 0.473 and 0.472 eV.

| Path (Å) | x | y | z | Energy (eV) |
| --- | --- | --- | --- | --- |
| 0.00 | 0.498 | 0.458 | 0.390 | 0.001 |
| 0.50 | 0.477 | 0.466 | 0.398 | 0.039 |
| 1.01 | 0.463 | 0.490 | 0.408 | 0.167 |
| 1.52 | 0.465 | 0.529 | 0.417 | 0.393 |
| 2.03 | 0.474 | 0.571 | 0.419 | 0.472 |
| 2.68 | 0.482 | 0.625 | 0.416 | 0.429 |
| 3.34 | 0.462 | 0.683 | 0.413 | 0.401 |
| 3.99 | 0.385 | 0.750 | 0.405 | 0.322 |
| 4.64 | 0.344 | 0.786 | 0.400 | 0.224 |

Hop 13 takes the ion from the site of atom 8 in cell [0 0 0] to that of atom 7. At the highest image its neighbours are Re at 1.73, H at 1.85, H at 1.98, Re at 2.03, H at 2.31, H at 2.33 Å. The tries that converged had saddles at 0.325, 0.329 and 0.326 eV.

| Path (Å) | x | y | z | Energy (eV) |
| --- | --- | --- | --- | --- |
| 0.00 | 0.191 | 0.545 | 0.317 | 0.001 |
| 0.69 | 0.184 | 0.574 | 0.326 | 0.089 |
| 1.37 | 0.181 | 0.615 | 0.335 | 0.259 |
| 2.03 | 0.197 | 0.684 | 0.359 | 0.325 |
| 2.85 | 0.249 | 0.717 | 0.394 | 0.277 |
| 3.64 | 0.292 | 0.758 | 0.414 | 0.295 |
| 4.41 | 0.322 | 0.782 | 0.410 | 0.297 |
| 5.17 | 0.338 | 0.788 | 0.404 | 0.266 |
| 5.92 | 0.343 | 0.784 | 0.402 | 0.223 |

Hop 14 takes the ion from the site of atom 26 in cell [0 0 0] to that of atom 11. At the highest image its neighbours are H at 2.07, H at 2.08, H at 2.14, H at 2.14, Re at 2.26, Re at 2.26 Å.

| Path (Å) | x | y | z | Energy (eV) |
| --- | --- | --- | --- | --- |
| 0.00 | 0.508 | 0.537 | 0.603 | 0.224 |
| 0.51 | 0.518 | 0.531 | 0.591 | 0.270 |
| 1.05 | 0.520 | 0.517 | 0.576 | 0.454 |
| 1.59 | 0.517 | 0.500 | 0.550 | 0.857 |
| 2.15 | 0.499 | 0.500 | 0.500 | 1.528 |
| 2.71 | 0.480 | 0.499 | 0.450 | 0.860 |
| 3.25 | 0.476 | 0.483 | 0.425 | 0.465 |
| 3.80 | 0.480 | 0.470 | 0.410 | 0.275 |
| 4.34 | 0.493 | 0.462 | 0.397 | 0.225 |

Hop 15 takes the ion from the site of atom 19 in cell [0 0 0] to that of atom 9. At the highest image its neighbours are H at 1.56, Re at 1.66, Ho at 2.08, H at 2.24, H at 2.48, H at 2.49 Å. The tries that converged had saddles at 0.786, 0.786 and 0.787 eV.

| Path (Å) | x | y | z | Energy (eV) |
| --- | --- | --- | --- | --- |
| 0.00 | 0.817 | 0.725 | 0.017 | 0.003 |
| 0.59 | 0.860 | 0.698 | 0.007 | 0.087 |
| 1.17 | 0.892 | 0.677 | 0.010 | 0.275 |
| 1.76 | 0.895 | 0.665 | 0.022 | 0.432 |
| 2.35 | 0.865 | 0.673 | 0.048 | 0.624 |
| 2.94 | 0.831 | 0.698 | 0.094 | 0.786 |
| 3.66 | 0.817 | 0.745 | 0.158 | 0.489 |
| 4.39 | 0.833 | 0.775 | 0.206 | 0.131 |
| 5.13 | 0.849 | 0.783 | 0.228 | 0.002 |

Hop 16 takes the ion from the site of atom 30 in cell [0 0 1] to that of atom 24. At the highest image its neighbours are Re at 1.67, H at 1.70, Ho at 2.04, H at 2.09, H at 2.09, H at 2.38 Å. The tries that converged had saddles at 0.778, 0.783 and 0.778 eV.

| Path (Å) | x | y | z | Energy (eV) |
| --- | --- | --- | --- | --- |
| 0.00 | 0.116 | 0.041 | 1.059 | 0.002 |
| 0.48 | 0.109 | 0.056 | 1.062 | 0.046 |
| 0.96 | 0.096 | 0.085 | 1.064 | 0.190 |
| 1.46 | 0.083 | 0.142 | 1.059 | 0.543 |
| 1.94 | 0.080 | 0.208 | 1.048 | 0.778 |
| 2.33 | 0.081 | 0.255 | 1.033 | 0.653 |
| 2.71 | 0.085 | 0.295 | 1.015 | 0.456 |
| 3.10 | 0.092 | 0.322 | 0.998 | 0.323 |
| 3.51 | 0.094 | 0.333 | 0.989 | 0.285 |

Hop 17 takes the ion from the site of atom 31 in cell [0 0 0] to that of atom 6. At the highest image its neighbours are H at 1.67, Re at 1.67, H at 1.93, H at 2.02, H at 2.14, H at 2.36 Å. The tries that converged had saddles at 0.436, 0.435 and 0.436 eV.

| Path (Å) | x | y | z | Energy (eV) |
| --- | --- | --- | --- | --- |
| 0.00 | 0.658 | 0.216 | 0.598 | 0.224 |
| 0.55 | 0.616 | 0.242 | 0.599 | 0.309 |
| 1.09 | 0.547 | 0.293 | 0.594 | 0.402 |
| 1.64 | 0.488 | 0.320 | 0.604 | 0.421 |
| 2.18 | 0.442 | 0.314 | 0.625 | 0.435 |
| 2.79 | 0.405 | 0.322 | 0.647 | 0.397 |
| 3.40 | 0.375 | 0.342 | 0.664 | 0.254 |
| 4.02 | 0.356 | 0.367 | 0.671 | 0.078 |
| 4.65 | 0.349 | 0.385 | 0.673 | 0.001 |

Hop 18 takes the ion from the site of atom 29 in cell [0 0 0] to that of atom 14. At the highest image its neighbours are H at 1.88, H at 2.00, H at 2.12, Ho at 2.14, Ho at 2.15, Re at 2.27 Å.

| Path (Å) | x | y | z | Energy (eV) |
| --- | --- | --- | --- | --- |
| 0.00 | 0.370 | 0.350 | 0.175 | 0.003 |
| 0.65 | 0.353 | 0.350 | 0.181 | 0.105 |
| 1.29 | 0.339 | 0.350 | 0.190 | 0.311 |
| 1.94 | 0.323 | 0.346 | 0.206 | 0.512 |
| 2.60 | 0.296 | 0.338 | 0.241 | 0.853 |
| 3.26 | 0.260 | 0.285 | 0.272 | 1.566 |
| 3.92 | 0.230 | 0.214 | 0.283 | 0.654 |
| 4.59 | 0.222 | 0.163 | 0.268 | 0.284 |
| 5.27 | 0.217 | 0.142 | 0.260 | 0.224 |

Hop 19 takes the ion from the site of atom 15 in cell [1 0 0] to that of atom 5. At the highest image its neighbours are H at 1.61, Re at 1.66, H at 2.07, H at 2.16, Ho at 2.21, H at 2.35 Å. The tries that converged had saddles at 0.575, 0.575 and 0.575 eV.

| Path (Å) | x | y | z | Energy (eV) |
| --- | --- | --- | --- | --- |
| 0.00 | 1.138 | 0.745 | 0.635 | 0.285 |
| 0.49 | 1.146 | 0.753 | 0.627 | 0.331 |
| 1.00 | 1.151 | 0.769 | 0.598 | 0.474 |
| 1.53 | 1.140 | 0.796 | 0.558 | 0.575 |
| 1.98 | 1.117 | 0.825 | 0.525 | 0.486 |
| 2.42 | 1.086 | 0.839 | 0.498 | 0.339 |
| 2.86 | 1.047 | 0.845 | 0.476 | 0.197 |
| 3.30 | 1.000 | 0.859 | 0.456 | 0.058 |
| 3.72 | 0.957 | 0.884 | 0.441 | 0.002 |

Hop 20 takes the ion from the site of atom 21 in cell [0 0 0] to that of atom 6. At the highest image its neighbours are Re at 1.68, H at 1.88, H at 1.99, H at 1.99, Ho at 2.14, H at 2.25 Å. The tries that converged had saddles at 0.625, 0.619 and 0.620 eV.

| Path (Å) | x | y | z | Energy (eV) |
| --- | --- | --- | --- | --- |
| 0.00 | 0.466 | 0.523 | 0.895 | 0.226 |
| 0.58 | 0.454 | 0.542 | 0.874 | 0.268 |
| 1.14 | 0.433 | 0.556 | 0.845 | 0.351 |
| 1.68 | 0.408 | 0.553 | 0.813 | 0.474 |
| 2.20 | 0.382 | 0.534 | 0.775 | 0.586 |
| 2.72 | 0.363 | 0.500 | 0.736 | 0.619 |
| 3.43 | 0.350 | 0.439 | 0.692 | 0.517 |
| 4.14 | 0.348 | 0.383 | 0.667 | 0.321 |
| 4.86 | 0.352 | 0.340 | 0.658 | 0.224 |

Hop 21 takes the ion from the site of atom 8 in cell [0 0 0] to that of atom 4. At the highest image its neighbours are H at 1.95, H at 1.97, H at 2.17, H at 2.18, Ho at 2.24, Re at 2.30 Å.

| Path (Å) | x | y | z | Energy (eV) |
| --- | --- | --- | --- | --- |
| 0.00 | 0.190 | 0.544 | 0.323 | 0.003 |
| 0.43 | 0.186 | 0.537 | 0.329 | 0.025 |
| 0.89 | 0.197 | 0.502 | 0.335 | 0.201 |
| 1.36 | 0.201 | 0.453 | 0.345 | 0.810 |
| 1.82 | 0.185 | 0.405 | 0.360 | 1.531 |
| 2.51 | 0.145 | 0.346 | 0.389 | 0.600 |
| 3.20 | 0.104 | 0.337 | 0.424 | 0.307 |
| 3.90 | 0.093 | 0.331 | 0.437 | 0.264 |
| 4.59 | 0.092 | 0.325 | 0.443 | 0.223 |

Hop 22 takes the ion from the site of atom 21 in cell [0 0 0] to that of atom 2. At the highest image its neighbours are H at 1.87, H at 1.93, Ho at 2.15, Ho at 2.22, H at 2.27, Re at 2.35 Å.

| Path (Å) | x | y | z | Energy (eV) |
| --- | --- | --- | --- | --- |
| 0.00 | 0.469 | 0.500 | 0.892 | 0.002 |
| 0.53 | 0.465 | 0.541 | 0.882 | 0.043 |
| 1.06 | 0.447 | 0.584 | 0.865 | 0.205 |
| 1.59 | 0.426 | 0.623 | 0.844 | 0.431 |
| 2.12 | 0.399 | 0.671 | 0.835 | 0.806 |
| 2.64 | 0.349 | 0.743 | 0.847 | 1.463 |
| 3.37 | 0.277 | 0.829 | 0.863 | 0.549 |
| 4.10 | 0.261 | 0.854 | 0.872 | 0.292 |
| 4.81 | 0.258 | 0.862 | 0.877 | 0.223 |

Hop 23 takes the ion from the site of atom 18 in cell [−1 0 0] to that of atom 4. At the highest image its neighbours are H at 2.06, H at 2.07, H at 2.39, H at 2.40, H at 2.48, H at 2.48 Å.

| Path (Å) | x | y | z | Energy (eV) |
| --- | --- | --- | --- | --- |
| 0.00 | -0.088 | 0.668 | 0.556 | 0.003 |
| 0.45 | -0.072 | 0.654 | 0.548 | 0.043 |
| 0.90 | -0.046 | 0.626 | 0.535 | 0.253 |
| 1.34 | -0.020 | 0.563 | 0.517 | 1.154 |
| 1.78 | -0.001 | 0.500 | 0.500 | 1.884 |
| 2.23 | 0.018 | 0.436 | 0.482 | 1.149 |
| 2.67 | 0.044 | 0.374 | 0.465 | 0.256 |
| 3.12 | 0.070 | 0.345 | 0.452 | 0.044 |
| 3.57 | 0.088 | 0.332 | 0.444 | 0.003 |

Hop 24 takes the ion from the site of atom 9 in cell [−1 0 0] to that of atom 8. At the highest image its neighbours are Re at 1.72, H at 1.85, Ho at 2.26, H at 2.27, H at 2.28, Re at 2.37 Å. The tries that converged had saddles at 0.401, 0.402 and 0.404 eV.

| Path (Å) | x | y | z | Energy (eV) |
| --- | --- | --- | --- | --- |
| 0.00 | -0.145 | 0.780 | 0.232 | 0.223 |
| 0.72 | -0.106 | 0.767 | 0.245 | 0.282 |
| 1.43 | -0.007 | 0.734 | 0.258 | 0.401 |
| 1.96 | 0.069 | 0.696 | 0.256 | 0.242 |
| 2.49 | 0.094 | 0.680 | 0.255 | 0.210 |
| 3.03 | 0.105 | 0.676 | 0.256 | 0.211 |
| 3.58 | 0.134 | 0.625 | 0.282 | 0.201 |
| 4.14 | 0.163 | 0.579 | 0.307 | 0.064 |
| 4.69 | 0.192 | 0.546 | 0.318 | 0.003 |

Hop 25 takes the ion from the site of atom 32 in cell [0 0 −1] to that of atom 19. At the highest image its neighbours are H at 1.83, H at 2.14, H at 2.22, H at 2.24, Ho at 2.32, Re at 2.32 Å.

| Path (Å) | x | y | z | Energy (eV) |
| --- | --- | --- | --- | --- |
| 0.00 | 0.618 | 0.649 | -0.172 | 0.001 |
| 0.51 | 0.639 | 0.646 | -0.167 | 0.047 |
| 1.02 | 0.663 | 0.637 | -0.154 | 0.159 |
| 1.54 | 0.694 | 0.623 | -0.133 | 0.362 |
| 2.06 | 0.732 | 0.620 | -0.098 | 0.810 |
| 2.57 | 0.772 | 0.651 | -0.058 | 1.459 |
| 3.23 | 0.822 | 0.676 | -0.014 | 0.708 |
| 3.90 | 0.861 | 0.666 | 0.007 | 0.323 |
| 4.56 | 0.882 | 0.660 | 0.014 | 0.226 |

Hop 26 takes the ion from the site of atom 7 in cell [1 0 0] to that of atom 5. At the highest image its neighbours are Re at 1.68, H at 1.86, H at 1.95, H at 1.99, H at 2.22, H at 2.27 Å. The tries that converged had saddles at 0.712, 0.714 and 0.711 eV.

| Path (Å) | x | y | z | Energy (eV) |
| --- | --- | --- | --- | --- |
| 0.00 | 1.327 | 0.792 | 0.416 | 0.286 |
| 0.50 | 1.305 | 0.774 | 0.415 | 0.328 |
| 1.00 | 1.273 | 0.761 | 0.416 | 0.443 |
| 1.48 | 1.233 | 0.763 | 0.427 | 0.617 |
| 1.96 | 1.189 | 0.782 | 0.450 | 0.711 |
| 2.49 | 1.121 | 0.807 | 0.468 | 0.505 |
| 3.01 | 1.063 | 0.818 | 0.466 | 0.220 |
| 3.52 | 1.015 | 0.827 | 0.454 | 0.050 |
| 4.03 | 0.971 | 0.843 | 0.443 | 0.001 |

Hop 27 takes the ion from the site of atom 15 in cell [0 0 0] to that of atom 2. At the highest image its neighbours are Re at 1.68, H at 2.02, H at 2.02, Ho at 2.10, Re at 2.15, Ho at 2.16 Å. The tries that converged had saddles at 0.359, 0.359 and 0.359 eV.

| Path (Å) | x | y | z | Energy (eV) |
| --- | --- | --- | --- | --- |
| 0.00 | 0.148 | 0.751 | 0.633 | 0.001 |
| 0.57 | 0.152 | 0.781 | 0.665 | 0.112 |
| 1.12 | 0.139 | 0.829 | 0.705 | 0.341 |
| 1.66 | 0.118 | 0.877 | 0.740 | 0.265 |
| 2.20 | 0.117 | 0.886 | 0.754 | 0.244 |
| 2.75 | 0.152 | 0.870 | 0.783 | 0.359 |
| 3.16 | 0.194 | 0.854 | 0.814 | 0.239 |
| 3.58 | 0.227 | 0.848 | 0.844 | 0.065 |
| 4.01 | 0.248 | 0.852 | 0.867 | 0.002 |

Hop 28 takes the ion from the site of atom 36 in cell [0 0 −1] to that of atom 19. At the highest image its neighbours are H at 1.85, H at 1.88, H at 2.11, H at 2.26, Re at 2.31, Ho at 2.32 Å.

| Path (Å) | x | y | z | Energy (eV) |
| --- | --- | --- | --- | --- |
| 0.00 | 0.798 | 0.340 | -0.091 | 0.001 |
| 0.74 | 0.812 | 0.370 | -0.090 | 0.100 |
| 1.46 | 0.796 | 0.444 | -0.086 | 0.470 |
| 2.18 | 0.768 | 0.533 | -0.079 | 0.824 |
| 2.90 | 0.798 | 0.612 | -0.041 | 1.621 |
| 3.79 | 0.852 | 0.665 | 0.007 | 0.623 |
| 4.67 | 0.868 | 0.668 | 0.020 | 0.332 |
| 5.54 | 0.880 | 0.662 | 0.020 | 0.124 |
| 6.40 | 0.892 | 0.655 | 0.018 | 0.001 |

Hop 29 takes the ion from the site of atom 17 in cell [0 0 0] to that of atom 13. At the highest image its neighbours are H at 1.83, H at 1.90, Ho at 2.19, Ho at 2.20, H at 2.29, Re at 2.30 Å.

| Path (Å) | x | y | z | Energy (eV) |
| --- | --- | --- | --- | --- |
| 0.00 | 0.859 | 0.256 | 0.377 | 0.225 |
| 0.65 | 0.853 | 0.256 | 0.372 | 0.255 |
| 1.28 | 0.845 | 0.261 | 0.366 | 0.307 |
| 1.92 | 0.817 | 0.285 | 0.358 | 0.589 |
| 2.54 | 0.743 | 0.350 | 0.345 | 1.407 |
| 3.30 | 0.665 | 0.431 | 0.332 | 0.556 |
| 4.05 | 0.654 | 0.494 | 0.339 | 0.260 |
| 4.81 | 0.651 | 0.567 | 0.339 | 0.066 |
| 5.58 | 0.648 | 0.631 | 0.328 | 0.001 |

Hop 30 takes the ion from the site of atom 8 in cell [1 0 0] to that of atom 5. At the highest image its neighbours are Re at 1.79, H at 1.91, H at 2.11, Re at 2.20, H at 2.21, H at 2.23 Å. The tries that converged had saddles at 1.225, 1.226 and 1.220 eV.

| Path (Å) | x | y | z | Energy (eV) |
| --- | --- | --- | --- | --- |
| 0.00 | 1.197 | 0.541 | 0.321 | 0.286 |
| 0.61 | 1.174 | 0.576 | 0.328 | 0.335 |
| 1.21 | 1.160 | 0.631 | 0.336 | 0.509 |
| 1.82 | 1.151 | 0.704 | 0.355 | 0.817 |
| 2.44 | 1.116 | 0.778 | 0.393 | 1.220 |
| 3.05 | 1.057 | 0.823 | 0.433 | 0.717 |
| 3.67 | 0.993 | 0.854 | 0.442 | 0.326 |
| 4.30 | 0.969 | 0.866 | 0.439 | 0.261 |
| 4.91 | 0.963 | 0.868 | 0.438 | 0.223 |

Hop 31 takes the ion from the site of atom 30 in cell [1 0 0] to that of atom 16. At the highest image its neighbours are Re at 1.68, H at 1.79, H at 1.89, H at 2.09, Ho at 2.12, Re at 2.20 Å. The tries that converged had saddles at 0.572, 0.571 and 0.569 eV.

| Path (Å) | x | y | z | Energy (eV) |
| --- | --- | --- | --- | --- |
| 0.00 | 1.157 | 0.029 | 0.057 | 0.002 |
| 0.50 | 1.115 | 0.059 | 0.065 | 0.077 |
| 1.01 | 1.057 | 0.094 | 0.067 | 0.291 |
| 1.54 | 0.986 | 0.125 | 0.062 | 0.476 |
| 2.08 | 0.916 | 0.144 | 0.055 | 0.531 |
| 2.61 | 0.853 | 0.153 | 0.066 | 0.569 |
| 3.07 | 0.805 | 0.160 | 0.092 | 0.471 |
| 3.52 | 0.770 | 0.158 | 0.118 | 0.334 |
| 3.98 | 0.752 | 0.148 | 0.133 | 0.285 |

Hop 32 takes the ion from the site of atom 36 in cell [0 0 0] to that of atom 27. At the highest image its neighbours are Re at 1.75, Re at 1.79, H at 1.91, H at 1.97, H at 2.10, Ho at 2.18 Å. The tries that converged had saddles at 0.737, 0.736 and 0.736 eV.

| Path (Å) | x | y | z | Energy (eV) |
| --- | --- | --- | --- | --- |
| 0.00 | 0.775 | 0.310 | 0.921 | 0.222 |
| 0.74 | 0.801 | 0.340 | 0.914 | 0.301 |
| 1.48 | 0.849 | 0.366 | 0.871 | 0.570 |
| 2.21 | 0.883 | 0.346 | 0.807 | 0.736 |
| 2.94 | 0.897 | 0.315 | 0.758 | 0.659 |
| 3.67 | 0.899 | 0.304 | 0.741 | 0.582 |
| 4.40 | 0.867 | 0.371 | 0.704 | 0.425 |
| 5.12 | 0.837 | 0.421 | 0.685 | 0.106 |
| 5.84 | 0.803 | 0.457 | 0.679 | 0.001 |

Hop 33 takes the ion from the site of atom 14 in cell [0 0 0] to that of atom 8. At the highest image its neighbours are H at 2.01, H at 2.02, H at 2.11, Re at 2.20, Ho at 2.26, H at 2.33 Å.

| Path (Å) | x | y | z | Energy (eV) |
| --- | --- | --- | --- | --- |
| 0.00 | 0.226 | 0.133 | 0.262 | 0.223 |
| 0.82 | 0.221 | 0.144 | 0.263 | 0.268 |
| 1.65 | 0.217 | 0.172 | 0.271 | 0.320 |
| 2.48 | 0.207 | 0.245 | 0.294 | 0.580 |
| 3.32 | 0.226 | 0.348 | 0.294 | 1.412 |
| 4.17 | 0.227 | 0.449 | 0.295 | 0.767 |
| 5.01 | 0.202 | 0.519 | 0.310 | 0.448 |
| 5.84 | 0.190 | 0.542 | 0.317 | 0.170 |
| 6.67 | 0.187 | 0.547 | 0.326 | 0.003 |

Hop 35 takes the ion from the site of atom 32 in cell [0 0 −1] to that of atom 28. At the highest image its neighbours are H at 0.86, H at 1.87, H at 2.17, H at 2.32, H at 2.42, Re at 2.54 Å.

| Path (Å) | x | y | z | Energy (eV) |
| --- | --- | --- | --- | --- |
| 0.00 | 0.619 | 0.648 | -0.172 | 0.003 |
| 0.55 | 0.644 | 0.643 | -0.165 | 0.061 |
| 1.09 | 0.666 | 0.629 | -0.142 | 0.320 |
| 1.64 | 0.690 | 0.648 | -0.102 | 1.227 |
| 2.19 | 0.714 | 0.695 | -0.065 | 1.776 |
| 2.73 | 0.722 | 0.758 | -0.031 | 1.326 |
| 3.28 | 0.706 | 0.826 | 0.000 | 0.619 |
| 3.82 | 0.680 | 0.884 | 0.030 | 0.283 |
| 4.36 | 0.666 | 0.913 | 0.054 | 0.225 |

A hop's forward barrier is its saddle less its start, and its backward one the saddle less its end. The last column is the furthest that any other atom ends from where it began, which is large when the hop rearranges its surroundings.

| Hop | Length (Å) | Start (eV) | Saddle (eV) | End (eV) | Forward (eV) | Back (eV) | Steps | Others move (Å) |
| --- | --- | --- | --- | --- | --- | --- | --- | --- |
| 1 | 1.73 | 0.001 | ends merged | 0.002 |  |  |  | 0.02 |
| 2 | 1.79 | 0.001 | ends merged | 0.003 |  |  |  | 0.05 |
| 3 | 1.81 | 0.224 | ends merged | 0.225 |  |  |  | 0.10 |
| 4 | 1.90 | 0.224 | ends merged | 0.223 |  |  |  | 0.09 |
| 5 | 1.96 | 0.285 | 0.583 | 0.285 | 0.297 | 0.297 | 114 | 0.87 |
| 6 | 1.99 | 0.001 | ends merged | 0.001 |  |  |  | 0.03 |
| 7 | 2.00 | 0.285 | 0.293 | 0.001 | 0.008 | 0.292 | 44 | 0.59 |
| 8 | 2.00 | 0.226 | 0.305 | 0.224 | 0.079 | 0.081 | 73 | 1.60 |
| 9 | 2.03 | 0.285 | 0.588 | 0.002 | 0.303 | 0.586 | 88 | 1.83 |
| 10 | 2.05 | 0.001 | 1.050 | 0.001 | 1.049 | 1.049 | 66 | 1.22 |
| 11 | 2.06 | 0.001 | 0.472 | 0.224 | 0.471 | 0.248 | 156 | 1.84 |
| 12 | 2.06 | 0.001 | ends merged | 0.001 |  |  |  | 0.03 |
| 13 | 2.09 | 0.001 | 0.325 | 0.223 | 0.324 | 0.102 | 121 | 1.83 |
| 14 | 2.09 | 0.224 | 1.528 | 0.225 | 1.304 | 1.303 | 74 | 0.90 |
| 15 | 2.13 | 0.003 | 0.786 | 0.002 | 0.784 | 0.785 | 83 | 1.91 |
| 16 | 2.13 | 0.002 | 0.778 | 0.285 | 0.776 | 0.492 | 66 | 1.30 |
| 17 | 2.14 | 0.224 | 0.435 | 0.001 | 0.211 | 0.434 | 70 | 1.83 |
| 18 | 2.19 | 0.003 | 1.566 | 0.224 | 1.563 | 1.342 | 93 | 1.90 |
| 19 | 2.20 | 0.285 | 0.575 | 0.002 | 0.289 | 0.573 | 62 | 1.48 |
| 20 | 2.21 | 0.226 | 0.619 | 0.224 | 0.394 | 0.395 | 66 | 1.18 |
| 21 | 2.24 | 0.003 | 1.531 | 0.223 | 1.528 | 1.308 | 70 | 1.47 |
| 22 | 2.25 | 0.002 | 1.463 | 0.223 | 1.462 | 1.240 | 82 | 1.50 |
| 23 | 2.27 | 0.003 | 1.884 | 0.003 | 1.881 | 1.881 | 70 | 0.50 |
| 24 | 2.27 | 0.223 | 0.401 | 0.003 | 0.178 | 0.398 | 91 | 1.88 |
| 25 | 2.29 | 0.001 | 1.459 | 0.226 | 1.458 | 1.233 | 84 | 1.24 |
| 26 | 2.32 | 0.286 | 0.711 | 0.001 | 0.425 | 0.710 | 67 | 1.87 |
| 27 | 2.33 | 0.001 | 0.359 | 0.002 | 0.358 | 0.357 | 76 | 1.45 |
| 28 | 2.34 | 0.001 | 1.621 | 0.001 | 1.620 | 1.620 | 98 | 1.90 |
| 29 | 2.34 | 0.225 | 1.407 | 0.001 | 1.182 | 1.407 | 96 | 1.47 |
| 30 | 2.39 | 0.286 | 1.220 | 0.223 | 0.935 | 0.997 | 100 | 1.48 |
| 31 | 2.42 | 0.002 | 0.569 | 0.285 | 0.567 | 0.284 | 100 | 1.45 |
| 32 | 2.43 | 0.222 | 0.736 | 0.001 | 0.513 | 0.734 | 107 | 1.81 |
| 33 | 2.43 | 0.223 | 1.412 | 0.003 | 1.190 | 1.410 | 104 | 1.92 |
| 34 | 2.54 | did not converge |  |  |  |  |  |  |
| 35 | 2.57 | 0.003 | 1.776 | 0.225 | 1.773 | 1.551 | 93 | 1.00 |

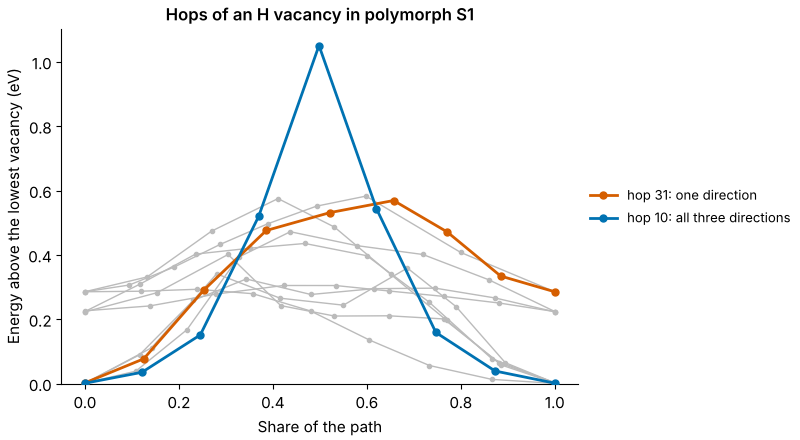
The energy along the ten lowest hops of an H vacancy in polymorph S1, and 1 more that opens a way across, with a point for each image of the band. Those whose ends merged are left out. The coloured ones are those that first open a way across the crystal.

The ends also give a vacancy's energy on each kind of site. Where the lowest and highest differ, the vacancy can relax in more than one way.

| Atoms | Lowest end (eV) | Highest end (eV) |
| --- | --- | --- |
| 2, 15, 16 and 17 | 0.001 | 0.002 |
| 4, 18, 28 and 35 | 0.001 | 0.003 |
| 12, 19, 22 and 24 | 0.001 | 0.002 |
| 7, 31, 33 and 36 | 0.001 | 0.001 |
| 3, 9, 14 and 25 | 0.001 | 0.003 |
| 8, 23, 27 and 34 | 0.222 | 0.224 |
| 11, 20, 21 and 26 | 0.223 | 0.225 |
| 6, 13, 29 and 32 | 0.224 | 0.226 |
| 1, 5, 10 and 30 | 0.285 | 0.286 |

An easy hop may only rattle a vacancy between two sites. So the hops and their copies under the symmetry were added in order of their saddles, until they joined a site to its own image in another cell. That saddle, measured from the lowest vacancy, is the barrier to crossing the crystal.

| Crosses | Barrier (eV) | Set by hop |
| --- | --- | --- |
| along [0 0 1] | 0.569 | 31 |
| in all three directions | 1.050 | 10 |

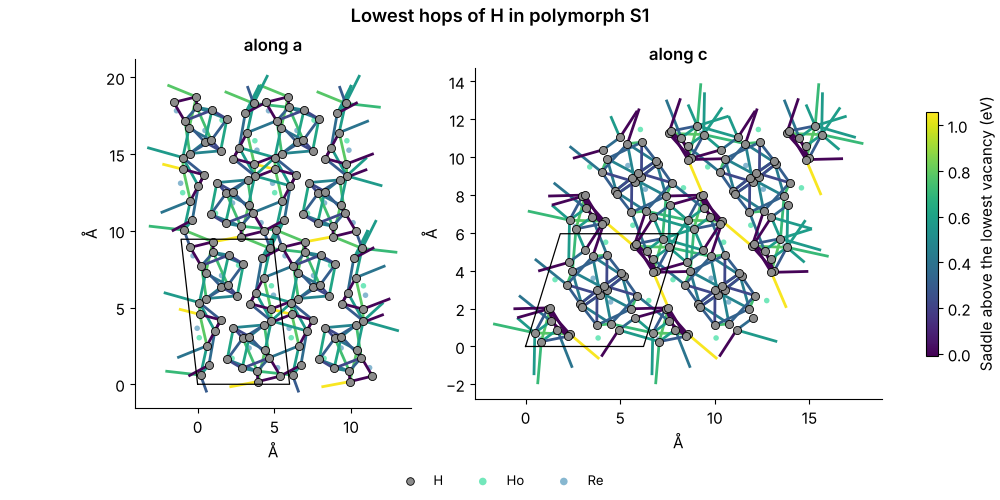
The H sites of polymorph S1 (outlined) and the hops between them whose saddles lie at most 1.05 eV above the lowest vacancy, drawn as straight lines and coloured by that height. They cross the crystal in all three directions. The black outline is the smallest cell (a, b, c = 6.31, 6.31, 9.63 Å; α, β, γ = 99°, 99°, 72°), whose axes needn't be the conventional cell's. Hops that overlap in projection may lie at different depths. Some lines join two sites that share one split vacancy.

A vacancy's strain and charge reach its images, so the limiting hops were found again in 3×3×2 cells (828 sites, 17.9 Å wide). The largest of the changes in a hop's forward barrier, its backward barrier and its saddle's height above the band's lowest point is taken as the error, or 0.01 eV if it's less.

| Hop | The band's energies in the larger box (eV) | Forward and back there (eV) | In the first box (eV) |
| --- | --- | --- | --- |
| 10 | 0.000, 0.063, 0.344, 1.050, 0.649, 0.237, 0.094, 0.022, 0.000 | 1.050, 1.050 | 1.049, 1.049 |
| 31 | 0.000, 0.048, 0.204, 0.395, 0.505, 0.542, 0.576, 0.408, 0.287 | 0.576, 0.289 | 0.567, 0.284 |

An H vacancy crosses the crystal along [0 0 1] over 0.57 ± 0.01 eV and in all three directions over 1.05 ± 0.01 eV. The error is the change in the limiting hop's own barrier in a larger box,
  though a way in more directions may need an earlier row's hop too, and share its error. It leaves out any change in that hop's height above the lowest vacancy, and the potential's own error. Of the 35 bands, 1 did not converge and is left out, so an easier way may exist.

With no vacancies put in, the molecular dynamics of the perfect crystal resolved a D for H at 575, 850 and 1125 K (only as an upper limit at 575 K). At 1125 K it was 2.2 × 10⁻⁵ cm²/s, with 251 of 288 atoms beyond 2 Å and 45 beyond 6 Å. Of the other atoms 1% went beyond 2 Å.

### Diffusion of H with vacancies

A perfect crystal this small has no vacancies, so 6 of its 288 H ions were taken out, the first at random and the rest far from it, and the cell was given a charge of +6. That stands for a doped sample whose dopants don't trap the vacancies. Each run had the lattice of the perfect crystal at its temperature, settled for 5 ps and was followed for 60 ps. D is a sixth of the slope of the mean squared displacement, between a tenth and four tenths of the run, with an error from resampling the ions. A hop is a move of over 1.8 Å in 2 ps. A run counts if under a tenth of the other atoms ended over 2 Å from where they began, and either D is over three times its error with ten ions beyond 2 Å, or over twice its error with five beyond 6 Å.

| Time (ps) | 780 K (Å²) | 930 K (Å²) | 1090 K (Å²) | 1240 K (Å²) | 1400 K (Å²) |
| --- | --- | --- | --- | --- | --- |
| 0.1 | 0.557 | 0.791 | 1.038 | 1.335 | 1.615 |
| 0.2 | 0.857 | 1.266 | 1.720 | 2.202 | 2.680 |
| 0.3 | 1.062 | 1.630 | 2.262 | 2.912 | 3.558 |
| 0.5 | 1.396 | 2.235 | 3.150 | 4.068 | 5.019 |
| 0.8 | 1.831 | 3.015 | 4.251 | 5.476 | 6.793 |
| 1.3 | 2.460 | 4.109 | 5.731 | 7.424 | 9.233 |
| 2.2 | 3.436 | 5.696 | 7.797 | 10.146 | 12.742 |
| 3.6 | 4.644 | 7.564 | 10.248 | 13.342 | 17.099 |
| 6.0 | 6.229 | 9.893 | 13.395 | 17.510 | 22.978 |
| 9.0 | 7.727 | 12.139 | 16.393 | 21.551 | 29.285 |
| 12.0 | 8.975 | 13.888 | 19.026 | 24.849 | 35.216 |
| 15.0 | 10.119 | 15.401 | 21.185 | 27.692 | 40.808 |
| 18.0 | 11.149 | 17.018 | 23.534 | 30.520 | 46.743 |
| 21.0 | 12.047 | 18.166 | 25.820 | 33.704 | 52.604 |
| 24.0 | 12.840 | 19.659 | 27.685 | 36.163 | 58.085 |

The Nernst–Einstein conductivity is σ = n q² D / kT, which takes the ions to move independently. The second conductivity uses the displacement of all the ions together over 5 ps, which includes their correlations but is noisier, and counts hops that are later undone. Where under two ions went beyond 6 Å, the motion may be only local, and both are upper limits.

| T (K) | Hops | Ions beyond 2 Å | Beyond 6 Å | Other atoms moved (%) | D (cm²/s) | Principal values of D (cm²/s) | σ, independent (S/cm) | σ, together (S/cm) |
| --- | --- | --- | --- | --- | --- | --- | --- | --- |
| 780 | 2142 | 242 | 34 | 4 | 6.08e-6 ± 3.28e-7 | 7.54e-6, 6.55e-6, 4.16e-6 | 1.37e0 | 1.26e0 ± 3.74e-1 |
| 930 | 3611 | 267 | 82 | 2 | 8.83e-6 ± 4.49e-7 | 1.46e-5, 8.79e-6, 3.08e-6 | 1.65e0 | 3.32e0 ± 9.28e-1 |
| 1090 | 4403 | 254 | 100 | 8 | 1.31e-5 ± 9.81e-7 | 2.90e-5, 8.84e-6, 1.58e-6 | 2.07e0 | 3.16e0 ± 6.49e-1 |
| 1240 | 5019 | 273 | 156 | 16 | not given |  |  |  |
| 1400 | 5488 | 277 | 204 | 71 | not given |  |  |  |

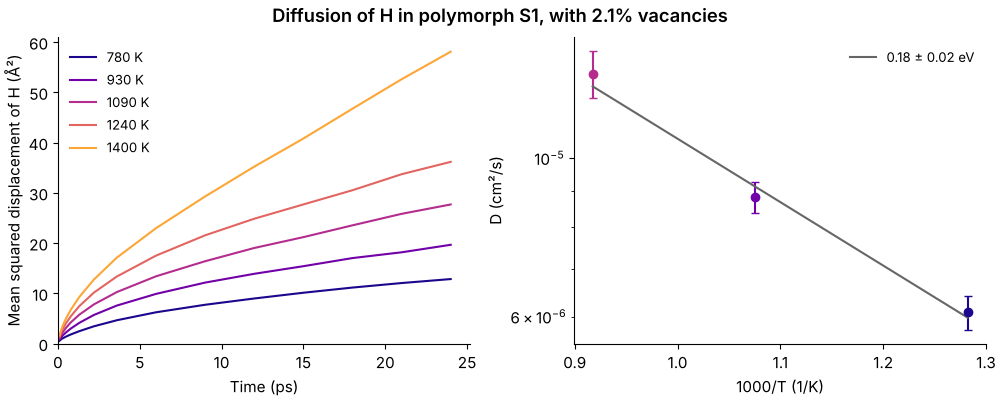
The mean squared displacement of H in polymorph S1 with 2.1% of its sites empty, and its diffusion coefficient against inverse temperature in the runs with a resolved D and an intact framework, with the fitted line.

At 1090 K the slope is 0.7885 Å²/ps, so D = 0.7885/6 Å²/ps = 1.31 × 10⁻⁵ cm²/s. There n = 282/3053 Å³ = 9.24 × 10²² cm⁻³, q = e and kT = 0.0939 eV. So σ = 9.24 × 10²² × 1.602 × 10⁻¹⁹ × 1.31 × 10⁻⁵ / 0.0939 = 2.07 S/cm.

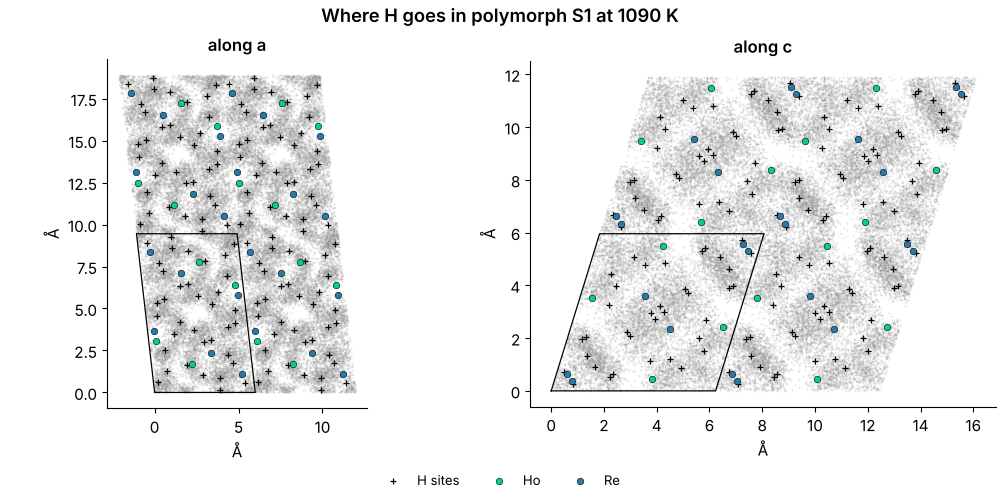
The positions that H took in polymorph S1 at 1090 K (small dots), from 40 frames folded into one cell and repeated. Crosses are its sites at rest, and circles the other atoms.

A line through ln D against 1/kT, for the 3 runs that count and have two ions beyond 6 Å, gives D = 8.2 × 10⁻⁵ cm²/s × exp(−0.176 eV / kT), with χ² = 0.8 for each degree of freedom. The line's errors come from those of its points, enlarged if they scatter by more.

With 6 vacancies on 288 H sites (2.1%), H has a D of 1.3 × 10⁻⁵ cm²/s at 1090 K, which by Nernst and Einstein is a conductivity of 2.1 S/cm. From the runs at 780, 930 and 1090 K the activation energy is 0.18 ± 0.02 eV. That error takes the ions as independent, and so is too small where few vacancies make all the hops. The runs span too little to carry that line further. The number of vacancies was chosen and not calculated. The perfect crystal has a D of 1.3 × 10⁻⁵ cm²/s at 850 K, against 8.8 × 10⁻⁶ with vacancies at 930 K. So much of this motion, or all of it, needs no vacancy put in, and these values aren't the vacancies' own.

That activation energy is well below the least barrier to crossing, 0.57 eV, so at these temperatures the motion is not simply a vacancy's over the bands found at 0 K.

## Surface energies, cleavage and equilibrium shape of Ho₂Re₃H₁₈, polymorph S1

### Set-up

The slabs are cut from polymorph S1, as DFT relaxed it. Miller indices refer to the conventional C2/c cell with a = 10.301, b = 7.412 and c = 9.580 Å, α = 90.0°, β = 100.6° and γ = 90.0°.

A face's energy γ is what it costs to make a unit of its area, found from a slab with two faces: γ = (E_slab − N e_crystal)/2A, where the slab has N atoms and A is the area of one side. It sets which faces a crystal shows, where it cleaves, and how much small particles or thin films pay for their surface.

The many faces and cuts are ranked first in PET-OMat, an open machine-learned potential trained on PBE and PBE+U, with the D3 dispersion correction added. The faces tried are the lattice's densest planes and those whose planes of atoms lie furthest apart. Each is cut between every two planes of atoms, through a plane whose atoms can be shared between the two sides, and along the path that breaks the weakest bonds, which needn't be flat. Every slab has the crystal's own composition. The lowest cuts are relaxed with their middle held, first in their own symmetry and then after a random shake of 0.1 Å.

### The ranking in PET-OMat

| Face | Spacing of lattice planes (Å) | Widest empty space between planes of atoms (Å) | Faces of its kind, with their opposites |
| --- | --- | --- | --- |
| (001) | 9.42 | 0.45 | 2 |
| (110) | 5.98 | 0.46 | 4 |
| (1 1 −1) | 5.32 | 0.44 | 4 |
| (100) | 5.06 | 0.56 | 2 |
| (2 0 −1) | 4.85 | 0.29 | 2 |
| (111) | 4.82 | 0.28 | 4 |
| (201) | 4.15 | 0.25 | 2 |
| (1 1 −2) | 3.91 | 0.37 | 4 |
| (1 0 −1) | 3.81 | 0.54 | 2 |
| (010) | 3.71 | 0.48 | 2 |
| (112) | 3.52 | 0.59 | 4 |
| (203) | 2.47 | 0.54 | 2 |
| (1 0 −2) | 2.30 | 0.53 | 2 |

For the cuts that were relaxed the program returned the following, with energies in J/m². Each relaxation has at most 90 steps, and a shake is kept only if it gains over 0.02 J/m² and 4%. A result is rejected if an atom moves over 3 Å, atoms come too close, the slab swells by 2.4 Å or its surface energy falls below −0.03 J/m², which may also drop a real reconstruction. Broken bonds are counted for one surface cell, whose area is given. A bond's cutoff is put in the widest gap among that pair's distances in the crystal, between 1.15 and 1.4 times the shortest, which gives 2.12 Å for Re–H, 2.95 Å for Ho–H and 3.64 Å for Re–Re.

| Face | Atoms | Area (Å²) | Like sides | Broken bonds | Largest move (Å) | As cut | Relaxed | Shaken |
| --- | --- | --- | --- | --- | --- | --- | --- | --- |
| (100) | 92 | 71.0 | yes | 16 Ho–H | 0.22 | 0.876 | 0.739 | 0.738 |
| (112) | 138 | 102.2 | yes | 18 Ho–H, 2 Re–H, 4 Re–Re | 1.85 | 1.237 | 0.768 | 0.767 |
| (001) | 46 | 38.2 | no | 2 Re–H, 5 Ho–H, 1 Re–Re | 1.58 | 0.957 | 0.778 | 0.778 |
| (1 1 −1) | 92 | 67.6 | no | 14 Ho–H, 3 Re–H, 1 Re–Re | 2.43 | 1.518 | 0.822 | 0.822 |
| (112) | 138 | 102.2 | no | 3 Re–H, 16 Ho–H, 4 Re–Re | 2.19 | 1.316 | 0.823 | 0.819 |
| (112) | 138 | 102.2 | yes | 2 Re–H, 20 Ho–H, 4 Re–Re | 1.72 | 1.304 | 0.824 | 0.815 |
| (010) | 138 | 97.0 | yes | 20 Ho–H, 4 Re–H, 4 Re–Re | 1.69 | 1.466 | 0.829 | 0.828 |
| (001) | 46 | 38.2 | yes | 4 Ho–H, 2 Re–H, 1 Re–Re | 0.54 | 0.969 | 0.831 | 0.830 |
| (001) | 46 | 38.2 | yes | 2 Re–H, 6 Ho–H, 1 Re–Re | 0.77 | 0.968 | 0.834 | 0.833 |
| (1 1 −1) | 92 | 67.6 | yes | 12 Ho–H, 2 Re–H, 1 Re–Re | 1.02 | 1.016 | 0.840 | 0.834 |
| (100) | 92 | 71.0 | no | 16 Ho–H, 1 Re–H | 2.14 | 1.111 | 0.877 | 0.877 |
| (201) | 138 | 86.6 | yes | 22 Ho–H, 2 Re–H, 1 Re–Re | 1.29 | 1.182 | 0.901 | 0.900 |
| (201) | 138 | 86.6 | yes | 4 Re–H, 16 Ho–H, 1 Re–Re | 2.44 | 1.350 | 0.908 | 0.905 |
| (1 1 −1) | 92 | 67.6 | yes | 6 Re–H, 14 Ho–H, 5 Re–Re | 1.54 | 1.686 | 0.927 | 0.926 |
| (201) | 138 | 86.6 | no | 21 Ho–H, 1 Re–H, 2 Re–Re | 1.98 | 1.345 | 0.927 | 0.927 |
| (1 1 −2) | 138 | 91.9 | yes | 16 Ho–H, 4 Re–H, 2 Re–Re | 1.71 | 1.157 | 0.933 | 0.933 |
| (111) | 92 | 74.6 | no | 5 Re–H, 8 Ho–H, 4 Re–Re | 2.37 | 1.603 | 0.953 | 0.953 |
| (203) | 184 | 145.4 | no | 33 Ho–H, 3 Re–H, 6 Re–Re | 2.10 | 1.454 | 0.967 | 0.967 |
| (1 1 −1) | 92 | 67.6 | no | 13 Ho–H, 4 Re–H, 1 Re–Re | 2.65 | 1.653 | 0.978 | 0.978 |
| (1 1 −1) | 92 | 67.6 | no | 13 Ho–H, 3 Re–H, 1 Re–Re | 2.61 | 1.419 | 0.993 | 0.990 |
| (100) | 92 | 71.0 | no | 3 Re–H, 17 Ho–H | 2.12 | 1.672 | 1.010 | 1.010 |
| (100) | 92 | 71.0 | no | 2 Re–H, 16 Ho–H | 2.19 | 1.364 | 1.032 | 1.031 |
| (201) | 138 | 86.6 | yes | 16 Ho–H, 8 Re–H, 5 Re–Re | 2.71 | 2.633 | 1.100 | 1.050 |
| (203) | 184 | 145.4 | yes | 34 Ho–H, 6 Re–H, 3 Re–Re | 1.32 | 1.234 | 1.063 | 1.062 |
| (110) | 92 | 60.1 | no | 12 Ho–H, 3 Re–H, 2 Re–Re | 2.17 | 1.822 | 1.072 | 1.039 |
| (001) | 46 | 38.2 | no | 4 Ho–H, 3 Re–H, 1 Re–Re | 1.77 | 1.517 | 1.079 | 1.079 |
| (001) | 46 | 38.2 | no | 3 Re–H, 5 Ho–H, 1 Re–Re | 1.26 | 1.497 | 1.088 | 1.088 |
| (1 0 −1) | 138 | 94.3 | yes | 28 Ho–H, 4 Re–H, 2 Re–Re | 0.95 | 1.456 | 1.107 | 1.106 |
| (1 1 −2) | 138 | 91.9 | yes | 22 Ho–H, 2 Re–H, 4 Re–Re | 2.02 | 1.583 | 1.109 | 1.109 |
| (2 0 −1) | 92 | 74.2 | yes | 20 Ho–H, 2 Re–H, 1 Re–Re | 0.60 | 1.362 | 1.113 | 1.113 |
| (1 1 −2) | 138 | 91.9 | yes | 8 Re–H, 20 Ho–H, 6 Re–Re | 1.53 | 1.654 | 1.120 | 1.117 |
| (203) | 184 | 145.4 | yes | 10 Re–H, 20 Ho–H, 3 Re–Re | 1.43 | 1.444 | 1.122 | 1.122 |
| (2 0 −1) | 92 | 74.2 | yes | 22 Ho–H, 2 Re–H, 1 Re–Re | 0.40 | 1.335 | 1.123 | 1.123 |
| (2 0 −1) | 92 | 74.2 | no | 2 Re–H, 20 Ho–H, 1 Re–Re | 1.89 | 1.506 | 1.141 | 1.141 |
| (111) | 92 | 74.6 | no | 18 Ho–H, 1 Re–H, 2 Re–Re | 1.25 | 1.555 | 1.157 | 1.157 |
| (111) | 92 | 74.6 | no | 5 Re–H, 11 Ho–H, 2 Re–Re | 1.57 | 1.999 | 1.159 (cut to 40 steps, as more were rejected) | rejected |
| (1 1 −2) | 138 | 91.9 | yes | 8 Re–H, 18 Ho–H, 4 Re–Re | 2.78 | 2.582 | 1.160 | 1.159 |
| (110) | 92 | 60.1 | yes | 16 Ho–H | 0.52 | 1.436 | 1.172 | 1.172 |
| (1 0 −1) | 138 | 94.3 | yes | 4 Re–H, 24 Ho–H, 2 Re–Re | 0.72 | 1.490 | 1.173 | 1.173 |
| (110) | 92 | 60.1 | yes | 4 Re–H, 12 Ho–H, 4 Re–Re | 0.53 | 1.414 | 1.181 | 1.180 |
| (111) | 92 | 74.6 | yes | 5 Re–Re, 8 Re–H, 8 Ho–H | 2.22 | 2.226 | 1.183 | 1.182 |
| (010) | 138 | 97.0 | yes | 16 Ho–H, 4 Re–H, 4 Re–Re | 1.26 | 1.616 | 1.183 | 1.161 |
| (112) | 138 | 102.2 | yes | 8 Re–H, 20 Ho–H, 6 Re–Re | 1.26 | 1.534 | 1.184 | 1.184 |
| (1 0 −2) | 184 | 156.2 | yes | 8 Re–H, 32 Ho–H, 4 Re–Re | 0.61 | 1.370 | 1.198 | 1.198 |
| (2 0 −1) | 92 | 74.2 | yes | 6 Re–H, 14 Ho–H, 1 Re–Re | 2.59 | 1.914 | 1.199 | 1.198 |
| (1 0 −2) | 184 | 156.2 | no | 6 Re–H, 40 Ho–H, 6 Re–Re | 2.11 | 1.689 | 1.200 (cut to 40 steps, as more were rejected) | rejected |
| (1 0 −2) | 184 | 156.2 | no | 6 Re–H, 42 Ho–H, 6 Re–Re | 2.07 | 1.697 | 1.202 (cut to 40 steps, as more were rejected) | rejected |
| (110) | 92 | 60.1 | no | 4 Re–H, 9 Ho–H, 2 Re–Re | 1.87 | 1.783 | 1.202 (cut to 40 steps, as more were rejected) | rejected |
| (001) | 46 | 38.2 | no | 1 Re–H, 11 Ho–H, 2 Re–Re | 2.14 | 1.953 | 1.246 | 1.243 |
| (1 0 −1) | 138 | 94.3 | no | 4 Re–H, 24 Ho–H, 2 Re–Re | 1.96 | 1.776 | 1.254 | 1.204 |
| (111) | 92 | 74.6 | yes | 8 Ho–H, 6 Re–H, 5 Re–Re | 1.36 | 1.919 | 1.258 (cut to 15 steps, as more were rejected) | rejected |
| (1 0 −2) | 184 | 156.2 | yes | 40 Ho–H, 8 Re–H, 4 Re–Re | 0.68 | 1.345 | 1.261 | 1.260 |
| (111) | 92 | 74.6 | yes | 14 Ho–H, 6 Re–H, 5 Re–Re | 1.18 | 1.619 | 1.319 | 1.319 |
| (110) | 92 | 60.1 | yes | 4 Re–H, 8 Ho–H, 4 Re–Re | 1.00 | 1.554 | 1.337 | 1.336 |
| (2 0 −1) | 92 | 74.2 | no | 13 Ho–H, 7 Re–H, 1 Re–Re | 2.60 | 2.208 | 1.355 | 1.355 |
| (110) | 92 | 60.1 | yes | 4 Re–H, 10 Ho–H | 1.70 | 2.306 | 1.368 | 1.367 |
| (010) | 138 | 97.0 | yes | 32 Ho–H | 1.48 | 1.764 | 1.388 | 1.387 |
| (1 0 −2) | 184 | 156.2 | yes | 6 Re–Re, 16 Re–H, 28 Ho–H | 1.27 | 2.512 | 1.526 (cut to 15 steps, as more were rejected) | rejected |
| (1 0 −1) | 138 | 94.3 | yes | 4 Re–Re, 16 Re–H, 8 Ho–H | 2.49 | 4.046 | 1.598 | rejected |
| (100) | 92 | 71.0 | yes | 6 Re–Re, 12 Re–H, 4 Ho–H | 2.22 | 3.326 | 1.776 (cut to 40 steps, as more were rejected) | rejected |
| (010) | 138 | 97.0 | yes | 12 Ho–H, 20 Re–H, 2 Re–Re | 1.62 | 4.396 | 1.840 | 1.780 |

A face's best cut is its lowest, though a tie within 5% goes to one with like sides, and then to the one with fewest atoms. The whole ranking took 12.5 core-hours.

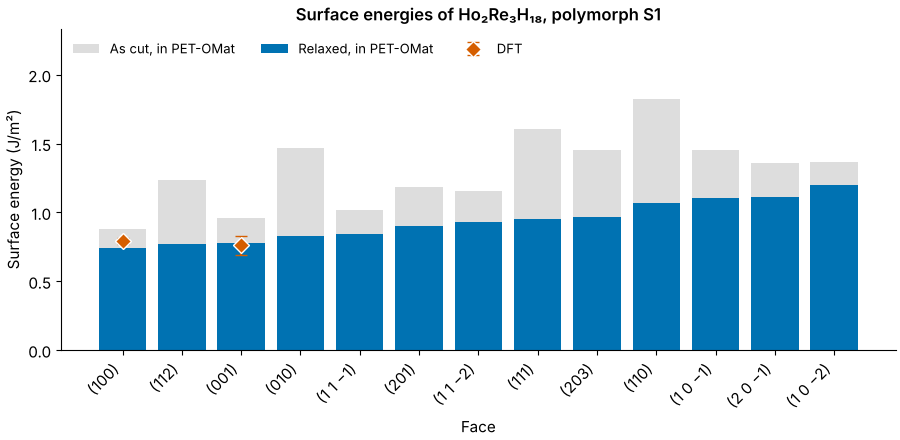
The energy of each face's best cut, before and after relaxing in PET-OMat, and in DFT for the faces that were run there, with their numerical errors where those are larger than the markers.

### The equilibrium shape

By Wulff's construction, the shape of least surface energy for its volume has each face at a distance from the centre in proportion to its γ. A face whose plane lies outside the others' doesn't appear. Where a slab's sides differ, both get their mean energy.

| Face | γ (J/m²) | Share of the area |
| --- | --- | --- |
| (100) | 0.739 | 22% |
| (112) | 0.768 | 27% |
| (001) | 0.778 | 11% |
| (010) | 0.829 | 12% |
| (1 1 −1) | 0.840 | 26% |
| (201) | 0.901 | under 1% |
| (1 1 −2) | 0.933 | 1% |
| (111) | 0.953 | under 1% |
| (203) | 0.967 | none |
| (110) | 1.072 | none |
| (1 0 −1) | 1.107 | under 1% |
| (2 0 −1) | 1.113 | none |
| (1 0 −2) | 1.198 | none |

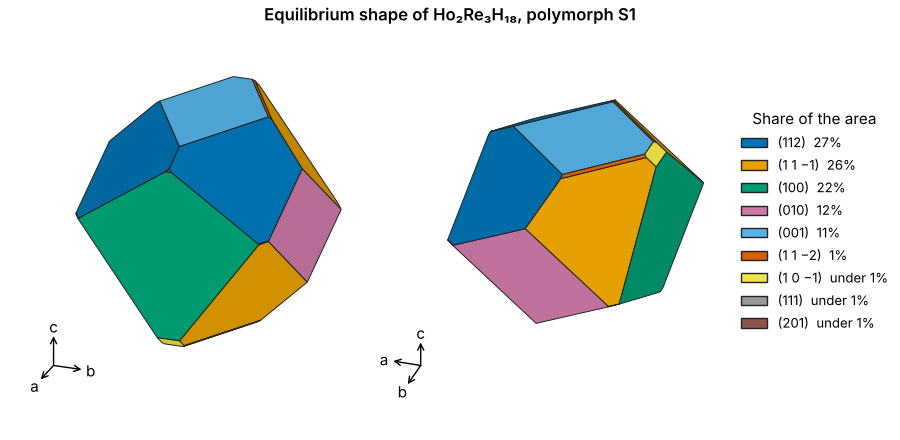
The equilibrium shape by Wulff's construction from PET-OMat's surface energies, seen from two directions. Faces that symmetry makes equal share a colour with their opposites, and the arrows are the cell's edges.

The mean over the area is Σ share × γ = 0.792 J/m², and the faces' spread about it is 6% of that. With the distances in units of γ, the shape has an area of 10.5 and a volume of 2.771, so its shape factor A/V^(2/3) is 5.32, against (36π)^(1/3) = 4.84 for a sphere. The crystal has 7.82 Å³ an atom, so a particle whose volume is that of a cube of side L has a surface energy per atom of 49.41 meV/Å² × 5.32 × 7.82 Å³/L, which is 41 meV for 5 nm, 10 meV for 20 nm and 2 meV for 100 nm.

### Slabs in DFT

The faces (001) and (100) are calculated in r²SCAN+rVV10, in VASP with a 600 eV cutoff. As it is calculated here, without spin or U, the crystal is a metal, so its levels are smeared by a Gaussian of 0.1 eV, and the energies used are energy(sigma->0). Each run starts from PET-OMat's slab. After each DFT point, the next geometry is the least of PET-OMat's energy with its slope corrected to DFT's forces, within 0.2 Å.

#### The (001) face

The slab has 46 atoms in 1 repeat of the crystal, and as cut is 9.8 Å thick between its outermost atoms, with 15.3 Å of vacuum. Its surface cell is 6.345 by 6.345 Å at 71.5°, with an area of 38.18 Å², and its k-mesh is 6×6×1. The cut breaks 2 Re–H bonds, 5 Ho–H bonds and 1 Re–Re bond in each surface cell. For speed the projectors are applied in real space, here and in the crystal's run. Its two sides differ, so a dipole correction is applied, and the energy is the mean of the two. The 20 atoms nearest the middle are held.

The crystal itself is calculated first, in a cell with the same surface vectors and a 6×6×4 mesh, so that errors of the mesh cancel. VASP printed:

```
  FREE ENERGIE OF THE ION-ELECTRON SYSTEM (eV)
  ---------------------------------------------------
  free  energy   TOTEN  =      -586.57563788 eV

  energy  without entropy=     -586.54794335  energy(sigma->0) =     -586.56179061

 POSITION                                       TOTAL-FORCE (eV/Angst)
 -----------------------------------------------------------------------------------
      6.16924      4.82319      6.11673         0.007083      0.001612     -0.005922
      2.08805      4.23546      5.43270        -0.001033      0.001340     -0.003116
      0.33413      0.56652      4.48453        -0.001939     -0.000293     -0.004621
      0.58843      1.53253      1.44923         0.004917      0.004341     -0.008888
      7.24635      4.82998      1.40787         0.003779      0.006203     -0.005922
      2.06814      1.59612      3.57900        -0.000414     -0.000173     -0.000071
      3.11792      4.37523      1.12868         0.000022     -0.003011     -0.003140
      1.83295      2.97837      0.22434         0.000777      0.004952     -0.001805
      5.17591      3.39823      8.89673         0.001939      0.000293      0.004621
      6.03488      0.16068      2.55566        -0.003779     -0.006203      0.005922
      3.46517      2.37409      0.95530         0.000665     -0.005017     -0.000924
      1.68993      0.12591      1.80933         0.001795     -0.005387      0.003201
      4.86768      3.39454      0.38453         0.000414      0.000173      0.000071
     -0.06957     -0.37615      9.19339        -0.000894     -0.001746     -0.004621
      1.54350      3.84363      3.23969        -0.000942      0.001405      0.003116
      3.42199     -0.27071      7.94856         0.001033     -0.001340      0.003116
      5.39231      1.14703      0.72384         0.000942     -0.001405     -0.003116
      6.34739      3.45813      2.51430        -0.004917     -0.004341      0.008888
      5.56659      2.91535      6.86306         0.004538     -0.003414     -0.003201
      2.87085      1.94645      7.71710         0.004546     -0.002225      0.000924
      2.63919      2.01830      5.66416        -0.004546      0.002225     -0.000924
      5.24588      4.86476      2.15419        -0.001795      0.005387     -0.003201
      2.81650      3.68609      8.44805        -0.004942      0.000836      0.001805
     -0.05655      1.04939      6.51820        -0.004538      0.003414      0.003201
      5.57960      4.34090      4.18787         0.000894      0.001746      0.004621
      3.47065      2.61657      3.00823        -0.000665      0.005017      0.000924
      5.10287      2.01229      3.73919        -0.000777     -0.004952      0.001805
      4.58285      4.40671      7.22316        -0.005678     -0.003283      0.008888
      1.45765      0.94085      8.28787        -0.000296     -0.000337     -0.000071
      1.35698      5.15813      7.26453        -0.007083     -0.001612      0.005922
      3.81789      0.61543      2.83485        -0.000022      0.003011      0.003140
      4.05239      3.02389      5.09339         0.000296      0.000337      0.000071
      1.08374      2.91154      7.54372         0.002848     -0.000977      0.003140
      2.69354      0.27865      4.93321         0.004942     -0.000836     -0.001805
      0.92719     -0.44197      6.15809         0.005678      0.003283     -0.008888
      4.42630      1.05321      5.83754        -0.002848      0.000977     -0.003140
      3.46303      0.13736      0.29466        -0.001101      0.000077      0.001158
      4.99235      1.23778      8.37773         0.000276      0.001068     -0.001158
      0.51769      2.72697      5.00353        -0.000276     -0.001068      0.001158
      3.47279      4.85330      3.66887         0.001101     -0.000077     -0.001158
      1.93761      2.36652      9.04506        -0.006428      0.008933     -0.000000
      0.27216      0.00110      0.89369         0.005785     -0.007767      0.043452
      6.66366      4.98956      3.06984        -0.005785      0.007767     -0.043452
     -0.62537     -0.25526      5.60255        -0.005526      0.007953      0.043452
      6.13541      4.22000      7.77871         0.005526     -0.007953     -0.043452
      3.57243      1.59822      4.33620         0.006428     -0.008933      0.000000
 -----------------------------------------------------------------------------------
    total drift:                               -0.001232     -0.001229      0.000107
```

Its 46 atoms have −586.5618 eV, or −12.75134 eV each, and its largest force is 0.045 eV/Å. Those leftover forces are taken off the slab's, and the work that they do is added back to its energy, so that only the face moves the atoms.

The slab's point 1:

```
       N       E                     dE             d eps       ncg     rms          rms(c)
DAV:   1    -0.581905360014E+03   -0.58191E+03   -0.16300E-05  5420   0.235E-02    0.587E-01
DAV:   2    -0.581905477641E+03   -0.11763E-03   -0.13472E-03  6850   0.813E-02    0.468E-01
DAV:   3    -0.581906578175E+03   -0.11005E-02   -0.61308E-03  8130   0.157E-01    0.456E-01
DAV:   4    -0.581905298865E+03    0.12793E-02   -0.32114E-03  7560   0.124E-01    0.526E-02
DAV:   5    -0.581905551604E+03   -0.25274E-03   -0.24404E-04  7380   0.385E-02    0.161E-01
DAV:   6    -0.581905521590E+03    0.30014E-04   -0.10708E-05  4840   0.115E-02    0.184E-01
DAV:   7    -0.581905563552E+03   -0.41962E-04   -0.68038E-06  4410   0.152E-02    0.140E-01
DAV:   8    -0.581905655007E+03   -0.91455E-04   -0.30853E-05  6130   0.159E-02    0.757E-02
DAV:   9    -0.581905669605E+03   -0.14599E-04   -0.30075E-06  5550   0.128E-02    0.628E-02
DAV:  10    -0.581905707586E+03   -0.37980E-04   -0.31519E-06  5260   0.867E-03    0.530E-02
DAV:  11    -0.581905787546E+03   -0.79960E-04   -0.97826E-06  5270   0.130E-02    0.189E-02
DAV:  12    -0.581905829475E+03   -0.41929E-04   -0.62807E-06  5940   0.126E-02    0.978E-03
DAV:  13    -0.581905863593E+03   -0.34117E-04   -0.70139E-06  5790   0.127E-02    0.454E-03
DAV:  14    -0.581905932245E+03   -0.68652E-04   -0.26850E-05  5860   0.141E-02    0.215E-02
DAV:  15    -0.581905947125E+03   -0.14880E-04   -0.43940E-06  5950   0.112E-02    0.172E-02
DAV:  16    -0.581905956003E+03   -0.88773E-05   -0.27318E-06  5410   0.807E-03
   1 F= -.58190596E+03 E0= -.58188129E+03  d E =-.493274E-01

  FREE ENERGIE OF THE ION-ELECTRON SYSTEM (eV)
  ---------------------------------------------------
  free  energy   TOTEN  =      -581.90595600 eV

  energy  without entropy=     -581.85662861  energy(sigma->0) =     -581.88129231

 dipolmoment           0.000000      0.000000     -0.122129 electrons x Angstroem

 POSITION                                       TOTAL-FORCE (eV/Angst)
 -----------------------------------------------------------------------------------
      6.05294      4.78016      7.74022        -0.078196      0.015874      0.040817
      5.72748      2.89921      8.38302        -0.040959      0.024030     -0.102321
      4.62394      4.32426      8.71531        -0.005601     -0.006374      0.050693
      7.41564      5.34530      8.72448         0.118035     -0.123045      0.067794
      1.09958      2.93000      9.08719         0.071249      0.125628      0.009946
      2.87407      1.97384      9.25866         0.015161     -0.022177     -0.060550
      5.39613      5.76472      9.43925         0.087666      0.028226     -0.073559
      1.42535      0.96043      9.80859        -0.001417     -0.014773      0.002953
      2.82211      3.67724     10.01132        -0.081264      0.058468      0.040563
      5.15659      3.40280     10.40162         0.072472     -0.197452      0.051782
      1.94662      5.64043     10.74666        -0.075665     -0.052869      0.054067
      6.75258      1.95246     11.19534        -0.019474      0.133526      0.018538
      3.44190      2.36862     11.35553         0.023820      0.006442      0.018750
      3.96654      0.12112     11.69484         0.029904      0.021110     -0.005686
      2.03939      1.34817     11.92630        -0.024358     -0.112636      0.019087
      1.69215      3.34932     12.09968        -0.003542     -0.021144     -0.066248
      5.82057      3.80407     12.37887        -0.018631      0.041680     -0.277877
      5.50806      0.50661     12.42023         0.053031      0.024765     -0.071114
      2.28034      5.11657     12.78033        -0.021828     -0.041020     -0.003842
      3.82011      3.83884     13.12519        -0.113339     -0.026016      0.102474
      4.92161      2.43222     13.48530        -0.215742     -0.030595      0.148060
      6.62528      5.15134     13.52666         0.236299      0.153984     -0.331067
      4.40830      5.60609     13.80585         0.005942      0.075196      0.154593
      2.04487      1.59065     13.97923         0.006143      0.110334      0.003980
      6.46313      2.81771     14.21069        -0.049232     -0.119777     -0.179635
      0.64236      0.57021     14.55000         0.039304      0.082381     -0.019238
      3.67508      1.03864     14.67853        -0.094535     -0.134079      0.000787
      4.61614      3.61502     15.71769        -0.099679      0.015790     -0.108506
      7.26133      5.43343     15.55806         0.101582     -0.003742      0.049510
      3.22306      5.33344     15.93211         0.108672      0.043030      0.009500
      2.71246      1.99493     16.09168        -0.036177     -0.018881      0.000638
      5.93236      3.22099     17.56624        -0.000955      0.147382     -0.134396
      1.26495      1.04641     16.67438        -0.020029      0.030766      0.058118
      3.14457      0.05478     16.74410        -0.081018      0.156884     -0.046294
      7.61979      3.81798     16.79147        -0.111385      0.180515     -0.140551
      6.95847      5.63557     17.50815        -0.037870      0.077319      0.035200
      4.99543      1.24918      9.98330        -0.024677     -0.069692     -0.178903
      4.05344      5.12802     11.26566         0.092030     -0.124838     -0.376161
      2.05530      3.79811     14.65634         0.015924     -0.197555     -0.199577
      5.47334      1.56621     15.91740         0.229451      0.056075      0.041487
      6.16527      4.26054      9.30352        -0.322363     -0.162334      0.113083
      1.93761      2.36652     10.59833        -0.081105      0.101458     -0.307330
      7.20797      4.99176     11.86469         0.059397      0.258731      1.268816
      5.23788      3.96364     14.04084         0.222557     -0.473248      0.064283
      2.15379      0.59642     15.31658        -0.019660     -0.172538      0.024269
      6.12674      4.54829     16.44559         0.090067      0.155192      0.233067
 -----------------------------------------------------------------------------------
    total drift:                               -0.001395     -0.005335     -0.000982
```

The slab's point 2:

```
       N       E                     dE             d eps       ncg     rms          rms(c)
DAV:   1    -0.574937595130E+03   -0.57494E+03   -0.42842E+02  6140   0.807E+01    0.153E+01
DAV:   2    -0.582182241955E+03   -0.72446E+01   -0.61068E+01  7585   0.219E+01    0.683E+00
DAV:   3    -0.582183779066E+03   -0.15371E-02   -0.42896E+00  8770   0.586E+00    0.490E+00
DAV:   4    -0.582118009351E+03    0.65770E-01   -0.26139E-01  8440   0.187E+00    0.369E+00
DAV:   5    -0.582105080149E+03    0.12929E-01   -0.99018E-02  8640   0.122E+00    0.251E+00
DAV:   6    -0.582093401071E+03    0.11679E-01   -0.10222E-01  8480   0.745E-01    0.172E+00
DAV:   7    -0.582099197469E+03   -0.57964E-02   -0.53686E-02  8120   0.575E-01    0.964E-01
DAV:   8    -0.582095963745E+03    0.32337E-02   -0.45736E-02  8820   0.433E-01    0.741E-01
DAV:   9    -0.582097361607E+03   -0.13979E-02   -0.11184E-02  7850   0.222E-01    0.388E-01
DAV:  10    -0.582097163960E+03    0.19765E-03   -0.37775E-03  8210   0.135E-01    0.218E-01
DAV:  11    -0.582097381545E+03   -0.21758E-03   -0.40792E-04  8190   0.542E-02    0.817E-02
DAV:  12    -0.582097435899E+03   -0.54354E-04   -0.32372E-05  7010   0.195E-02    0.669E-02
DAV:  13    -0.582097547181E+03   -0.11128E-03   -0.23570E-05  5070   0.196E-02    0.326E-02
DAV:  14    -0.582097648576E+03   -0.10139E-03   -0.23015E-05  6130   0.202E-02    0.162E-02
DAV:  15    -0.582097698290E+03   -0.49714E-04   -0.78486E-06  5600   0.181E-02    0.118E-02
DAV:  16    -0.582097778026E+03   -0.79736E-04   -0.12822E-05  5070   0.169E-02    0.965E-03
DAV:  17    -0.582097844242E+03   -0.66216E-04   -0.69341E-06  5920   0.167E-02    0.752E-03
DAV:  18    -0.582098019166E+03   -0.17492E-03   -0.28803E-05  5960   0.179E-02    0.621E-03
DAV:  19    -0.582098078542E+03   -0.59377E-04   -0.51550E-06  6070   0.130E-02    0.463E-03
DAV:  20    -0.582098127889E+03   -0.49347E-04   -0.26138E-06  5520   0.102E-02    0.455E-03
DAV:  21    -0.582098200036E+03   -0.72146E-04   -0.90130E-06  5400   0.125E-02    0.346E-03
DAV:  22    -0.582098234508E+03   -0.34473E-04   -0.50074E-06  5950   0.121E-02    0.222E-03
DAV:  23    -0.582098238762E+03   -0.42542E-05   -0.22291E-06  5080   0.975E-03
   1 F= -.58209824E+03 E0= -.58208777E+03  d E =-.209392E-01

  FREE ENERGIE OF THE ION-ELECTRON SYSTEM (eV)
  ---------------------------------------------------
  free  energy   TOTEN  =      -582.09823876 eV

  energy  without entropy=     -582.07729954  energy(sigma->0) =     -582.08776915

 dipolmoment           0.000000      0.000000     -0.159970 electrons x Angstroem
```

The slab's point 3:

```
       N       E                     dE             d eps       ncg     rms          rms(c)
DAV:   1    -0.577175577456E+03   -0.57718E+03   -0.34475E+02  5975   0.663E+01    0.129E+01
DAV:   2    -0.582285830718E+03   -0.51103E+01   -0.43516E+01  8375   0.181E+01    0.551E+00
DAV:   3    -0.582254598004E+03    0.31233E-01   -0.12765E+00  9020   0.436E+00    0.433E+00
DAV:   4    -0.582254480557E+03    0.11745E-03   -0.11944E-01  9100   0.987E-01    0.335E+00
DAV:   5    -0.582235962327E+03    0.18518E-01   -0.85318E-02  8910   0.103E+00    0.148E+00
DAV:   6    -0.582240540917E+03   -0.45786E-02   -0.34803E-02  8210   0.557E-01    0.740E-01
DAV:   7    -0.582241106357E+03   -0.56544E-03   -0.38959E-03  9210   0.230E-01    0.578E-01
DAV:   8    -0.582242084597E+03   -0.97824E-03   -0.16527E-03  8170   0.137E-01    0.330E-01
DAV:   9    -0.582242599952E+03   -0.51536E-03   -0.11199E-03  8590   0.106E-01    0.190E-01
DAV:  10    -0.582242798518E+03   -0.19857E-03   -0.30531E-04  8830   0.533E-02    0.128E-01
DAV:  11    -0.582242876717E+03   -0.78199E-04   -0.38703E-05  7040   0.235E-02    0.782E-02
DAV:  12    -0.582242948784E+03   -0.72067E-04   -0.24193E-05  5570   0.199E-02    0.366E-02
DAV:  13    -0.582242976413E+03   -0.27629E-04   -0.62010E-06  5890   0.169E-02    0.263E-02
DAV:  14    -0.582242997323E+03   -0.20911E-04   -0.46293E-06  5220   0.133E-02    0.199E-02
DAV:  15    -0.582243019858E+03   -0.22535E-04   -0.85316E-06  5210   0.138E-02    0.115E-02
DAV:  16    -0.582243035963E+03   -0.16105E-04   -0.38914E-06  5670   0.112E-02    0.717E-03
DAV:  17    -0.582243048280E+03   -0.12317E-04   -0.30566E-06  5060   0.104E-02
   1 F= -.58224305E+03 E0= -.58224058E+03  d E =-.493447E-02

  FREE ENERGIE OF THE ION-ELECTRON SYSTEM (eV)
  ---------------------------------------------------
  free  energy   TOTEN  =      -582.24304828 eV

  energy  without entropy=     -582.23811381  energy(sigma->0) =     -582.24058104

 dipolmoment           0.000000      0.000000     -0.211122 electrons x Angstroem
```

The slab's point 4:

```
       N       E                     dE             d eps       ncg     rms          rms(c)
DAV:   1    -0.578253970129E+03   -0.57825E+03   -0.34442E+02  6065   0.648E+01    0.837E+00
DAV:   2    -0.582492057787E+03   -0.42381E+01   -0.35173E+01  8620   0.169E+01    0.470E+00
DAV:   3    -0.582519582594E+03   -0.27525E-01   -0.65634E-01  9090   0.370E+00    0.385E+00
DAV:   4    -0.582510228685E+03    0.93539E-02   -0.48787E-02  9140   0.776E-01    0.328E+00
DAV:   5    -0.582495102891E+03    0.15126E-01   -0.28196E-02  8380   0.567E-01    0.178E+00
DAV:   6    -0.582496606014E+03   -0.15031E-02   -0.40035E-02  7500   0.639E-01    0.466E-01
DAV:   7    -0.582497651445E+03   -0.10454E-02   -0.46229E-03  8610   0.252E-01    0.340E-01
DAV:   8    -0.582498036350E+03   -0.38491E-03   -0.74451E-04  9140   0.100E-01    0.233E-01
DAV:   9    -0.582498192020E+03   -0.15567E-03   -0.24721E-04  8480   0.528E-02    0.138E-01
DAV:  10    -0.582498279963E+03   -0.87943E-04   -0.69812E-05  7310   0.284E-02    0.872E-02
DAV:  11    -0.582498305253E+03   -0.25291E-04   -0.12814E-05  5840   0.182E-02    0.554E-02
DAV:  12    -0.582498337133E+03   -0.31880E-04   -0.11666E-05  5110   0.176E-02    0.337E-02
DAV:  13    -0.582498356489E+03   -0.19355E-04   -0.60341E-06  5650   0.161E-02    0.227E-02
DAV:  14    -0.582498382836E+03   -0.26348E-04   -0.49949E-06  4780   0.138E-02    0.176E-02
DAV:  15    -0.582498428061E+03   -0.45225E-04   -0.78452E-06  5180   0.143E-02    0.415E-03
DAV:  16    -0.582498441765E+03   -0.13704E-04   -0.31263E-06  5690   0.122E-02
   1 F= -.58249844E+03 E0= -.58249824E+03  d E =-.394383E-03

  FREE ENERGIE OF THE ION-ELECTRON SYSTEM (eV)
  ---------------------------------------------------
  free  energy   TOTEN  =      -582.49844176 eV

  energy  without entropy=     -582.49804738  energy(sigma->0) =     -582.49824457

 dipolmoment           0.000000      0.000000     -0.146957 electrons x Angstroem
```

The slab's point 5:

```
       N       E                     dE             d eps       ncg     rms          rms(c)
DAV:   1    -0.581615751638E+03   -0.58162E+03   -0.15485E+02  5820   0.391E+01    0.620E+00
DAV:   2    -0.582730196924E+03   -0.11144E+01   -0.93983E+00  8740   0.892E+00    0.339E+00
DAV:   3    -0.582748139750E+03   -0.17943E-01   -0.21741E-01  9130   0.211E+00    0.275E+00
DAV:   4    -0.582731749597E+03    0.16390E-01   -0.42079E-02  8220   0.755E-01    0.103E+00
DAV:   5    -0.582734566516E+03   -0.28169E-02   -0.17236E-02  8640   0.394E-01    0.428E-01
DAV:   6    -0.582734372940E+03    0.19358E-03   -0.20558E-03  8450   0.165E-01    0.281E-01
DAV:   7    -0.582734470972E+03   -0.98032E-04   -0.41460E-04  8860   0.653E-02    0.194E-01
DAV:   8    -0.582734516401E+03   -0.45429E-04   -0.33500E-04  8060   0.701E-02    0.887E-02
DAV:   9    -0.582734560976E+03   -0.44574E-04   -0.11656E-04  8230   0.311E-02    0.509E-02
DAV:  10    -0.582734588569E+03   -0.27594E-04   -0.14810E-05  5120   0.180E-02    0.249E-02
DAV:  11    -0.582734619014E+03   -0.30445E-04   -0.63467E-06  4710   0.155E-02    0.126E-02
DAV:  12    -0.582734646639E+03   -0.27625E-04   -0.44762E-06  5230   0.121E-02    0.822E-03
DAV:  13    -0.582734681512E+03   -0.34873E-04   -0.42294E-06  4860   0.123E-02    0.552E-03
DAV:  14    -0.582734745771E+03   -0.64258E-04   -0.54475E-06  5240   0.118E-02    0.383E-03
DAV:  15    -0.582734811151E+03   -0.65380E-04   -0.65713E-06  5870   0.125E-02    0.254E-03
DAV:  16    -0.582734887699E+03   -0.76548E-04   -0.10802E-05  5690   0.117E-02    0.347E-03
DAV:  17    -0.582734907000E+03   -0.19300E-04   -0.21631E-06  5920   0.105E-02    0.210E-03
DAV:  18    -0.582734964391E+03   -0.57391E-04   -0.69510E-06  5300   0.885E-03    0.259E-03
DAV:  19    -0.582734996678E+03   -0.32287E-04   -0.28191E-06  5730   0.106E-02    0.142E-03
DAV:  20    -0.582735007582E+03   -0.10905E-04   -0.19741E-06  5530   0.713E-03
   1 F= -.58273501E+03 E0= -.58273489E+03  d E =-.235826E-03

  FREE ENERGIE OF THE ION-ELECTRON SYSTEM (eV)
  ---------------------------------------------------
  free  energy   TOTEN  =      -582.73500758 eV

  energy  without entropy=     -582.73477176  energy(sigma->0) =     -582.73488967

 dipolmoment           0.000000      0.000000     -0.146995 electrons x Angstroem
```

The slab's point 6:

```
       N       E                     dE             d eps       ncg     rms          rms(c)
DAV:   1    -0.581690392378E+03   -0.58169E+03   -0.11537E+02  6130   0.376E+01    0.498E+00
DAV:   2    -0.582854142335E+03   -0.11637E+01   -0.99303E+00  8500   0.808E+00    0.315E+00
DAV:   3    -0.582891984738E+03   -0.37842E-01   -0.36452E-01  8970   0.193E+00    0.261E+00
DAV:   4    -0.582886252350E+03    0.57324E-02   -0.19314E-02  8580   0.539E-01    0.146E+00
DAV:   5    -0.582889241135E+03   -0.29888E-02   -0.20858E-02  7500   0.494E-01    0.318E-01
DAV:   6    -0.582889511892E+03   -0.27076E-03   -0.29100E-03  8720   0.185E-01    0.225E-01
DAV:   7    -0.582889629561E+03   -0.11767E-03   -0.35513E-04  9130   0.633E-02    0.153E-01
DAV:   8    -0.582889810570E+03   -0.18101E-03   -0.17220E-04  7420   0.469E-02    0.828E-02
DAV:   9    -0.582889860862E+03   -0.50292E-04   -0.48591E-05  7470   0.215E-02    0.437E-02
DAV:  10    -0.582889886259E+03   -0.25397E-04   -0.80569E-06  5450   0.138E-02    0.229E-02
DAV:  11    -0.582889899431E+03   -0.13172E-04   -0.49265E-06  5380   0.123E-02
   1 F= -.58288990E+03 E0= -.58288982E+03  d E =-.156378E-03

  FREE ENERGIE OF THE ION-ELECTRON SYSTEM (eV)
  ---------------------------------------------------
  free  energy   TOTEN  =      -582.88989943 eV

  energy  without entropy=     -582.88974305  energy(sigma->0) =     -582.88982124

 dipolmoment           0.000000      0.000000     -0.141032 electrons x Angstroem
```

The slab's point 7, which is its lowest:

```
       N       E                     dE             d eps       ncg     rms          rms(c)
DAV:   1    -0.582215104955E+03   -0.58222E+03   -0.72275E+01  6115   0.292E+01    0.380E+00
DAV:   2    -0.582918618923E+03   -0.70351E+00   -0.59258E+00  8440   0.655E+00    0.236E+00
DAV:   3    -0.582933169993E+03   -0.14551E-01   -0.15687E-01  8640   0.150E+00    0.193E+00
DAV:   4    -0.582929659596E+03    0.35104E-02   -0.19617E-02  8390   0.574E-01    0.645E-01
DAV:   5    -0.582931658069E+03   -0.19985E-02   -0.79684E-03  8720   0.257E-01    0.272E-01
DAV:   6    -0.582931627927E+03    0.30143E-04   -0.67366E-04  8930   0.967E-02    0.185E-01
DAV:   7    -0.582931728503E+03   -0.10058E-03   -0.31675E-04  8400   0.579E-02    0.111E-01
DAV:   8    -0.582931828337E+03   -0.99834E-04   -0.18969E-04  8330   0.499E-02    0.496E-02
DAV:   9    -0.582931872408E+03   -0.44070E-04   -0.39176E-05  7240   0.190E-02    0.284E-02
DAV:  10    -0.582931899427E+03   -0.27020E-04   -0.61486E-06  5440   0.119E-02    0.162E-02
DAV:  11    -0.582931915666E+03   -0.16239E-04   -0.43556E-06  5290   0.113E-02    0.921E-03
DAV:  12    -0.582931924376E+03   -0.87099E-05   -0.32540E-06  5420   0.107E-02
   1 F= -.58293192E+03 E0= -.58293183E+03  d E =-.193298E-03

  FREE ENERGIE OF THE ION-ELECTRON SYSTEM (eV)
  ---------------------------------------------------
  free  energy   TOTEN  =      -582.93192438 eV

  energy  without entropy=     -582.93173108  energy(sigma->0) =     -582.93182773

 dipolmoment           0.000000      0.000000     -0.134302 electrons x Angstroem

 POSITION                                       TOTAL-FORCE (eV/Angst)
 -----------------------------------------------------------------------------------
      5.87166      4.76304      7.81527        -0.004983      0.004512      0.003076
      5.69539      2.89120      8.35976         0.001215     -0.000756      0.001401
      4.51225      4.26884      8.90027        -0.005618      0.000078      0.008260
      7.38861      5.21007      8.69613        -0.001812     -0.007260      0.004401
      1.09439      2.97867      9.09957         0.004626     -0.002655      0.005438
      2.85340      2.00420      9.22664         0.005365     -0.002094     -0.000990
      5.40267      5.75528      9.44551         0.003875     -0.001162      0.004380
      1.42198      0.95784      9.80583        -0.001735     -0.003261      0.000452
      2.77896      3.71112     10.04252        -0.001804      0.003403      0.002003
      5.20452      3.28232     10.48340         0.005888     -0.003731      0.005799
      1.94662      5.64043     10.74666        -0.078807      0.030892      0.016504
      6.75258      1.95246     11.19534         0.027351      0.087111     -0.038525
      3.44190      2.36862     11.35553         0.057885     -0.011401     -0.047951
      3.96654      0.12112     11.69484         0.053102      0.014137     -0.065911
      2.03939      1.34817     11.92630        -0.016606     -0.117599      0.008205
      1.69215      3.34932     12.09968         0.001222     -0.048126     -0.055922
      5.82057      3.80407     12.37887         0.107688      0.090612     -0.238140
      5.50806      0.50661     12.42023         0.057156      0.027076     -0.139561
      2.28034      5.11657     12.78033         0.037855     -0.037277     -0.030022
      3.82011      3.83884     13.12519        -0.071020      0.053886      0.044211
      4.92161      2.43222     13.48530        -0.118355     -0.198443      0.197560
      6.62528      5.15134     13.52666         0.232343      0.102870     -0.070132
      4.40830      5.60609     13.80585        -0.018944     -0.000284      0.199417
      2.04487      1.59065     13.97923         0.436564     -0.101076      0.236044
      6.46313      2.81771     14.21069         0.168663      0.021228     -0.077945
      0.64236      0.57021     14.55000        -0.144586     -0.099227     -0.067129
      3.92141      0.43543     15.14856        -0.028427      0.035635     -0.035170
      4.20764      3.31488     15.23869        -0.009206      0.000923      0.006943
      7.89463      4.95281     16.57928        -0.030124      0.049586     -0.080637
      3.23703      5.33010     15.97181         0.025103      0.024692     -0.003029
      2.71680      1.97872     16.09709        -0.038702     -0.000869     -0.001450
      6.48160      4.41266     17.89970        -0.146096     -0.024861     -0.067544
      1.21564      1.03769     16.69174         0.000602      0.008831      0.011232
      4.81290      5.98194     16.90892        -0.015309      0.011963     -0.028469
      6.88517      3.40005     16.46143         0.025247     -0.006199      0.004449
      4.70782      0.25988     17.36397        -0.021571      0.025893      0.011010
      4.97459      1.20410      9.91143        -0.005489      0.004420     -0.004615
      4.05344      5.12802     11.26566         0.014696     -0.030755     -0.433389
      2.04739      3.81266     14.61723         0.003016      0.044579     -0.009754
      5.58073      1.70839     15.90398        -0.019522     -0.089327     -0.005360
      6.10402      4.22144      9.35527         0.033641     -0.008605     -0.053726
      1.93761      2.36652     10.59833        -0.131014     -0.065749     -0.188390
      7.20797      4.99176     11.86469        -0.376954     -0.027754      0.968605
      5.23788      3.96364     14.04084        -0.299485      0.329846     -0.238719
      2.12286      0.57199     15.36248         0.116199     -0.082738      0.035776
      6.24810      4.96188     16.34816         0.166866     -0.000961      0.207310
 -----------------------------------------------------------------------------------
    total drift:                                0.007784     -0.002558      0.000085
```

The slab's point 8:

```
       N       E                     dE             d eps       ncg     rms          rms(c)
DAV:   1    -0.582809554254E+03   -0.58281E+03   -0.26308E+01  5640   0.144E+01    0.226E+00
DAV:   2    -0.582930065228E+03   -0.12051E+00   -0.10568E+00  8585   0.342E+00    0.147E+00
DAV:   3    -0.582930911690E+03   -0.84646E-03   -0.26356E-02  8800   0.629E-01    0.112E+00
DAV:   4    -0.582929958669E+03    0.95302E-03   -0.58333E-03  8430   0.250E-01    0.440E-01
DAV:   5    -0.582930446923E+03   -0.48825E-03   -0.19705E-03  7590   0.127E-01    0.229E-01
DAV:   6    -0.582930472755E+03   -0.25832E-04   -0.24096E-04  8720   0.577E-02    0.182E-01
DAV:   7    -0.582930533623E+03   -0.60868E-04   -0.13207E-04  7440   0.364E-02    0.106E-01
DAV:   8    -0.582930554766E+03   -0.21143E-04   -0.17156E-05  6170   0.143E-02    0.669E-02
DAV:   9    -0.582930567926E+03   -0.13160E-04   -0.70237E-06  5100   0.155E-02
   1 F= -.58293057E+03 E0= -.58293048E+03  d E =-.176501E-03

  FREE ENERGIE OF THE ION-ELECTRON SYSTEM (eV)
  ---------------------------------------------------
  free  energy   TOTEN  =      -582.93056793 eV

  energy  without entropy=     -582.93039142  energy(sigma->0) =     -582.93047968

 dipolmoment           0.000000      0.000000     -0.124158 electrons x Angstroem
```

The whole job in r²SCAN+rVV10, with the crystal's run, took 98 minutes on a machine with 60 CPU cores. For each point the relaxation's driver returned the following. Its force is the largest on a free atom, after the crystal's are taken off.

| Point | Energy (eV) | Work added back (eV) | Largest force (eV/Å) | Surface energy (J/m²) | Expected further fall (J/m²) | Electronic cycles |
| --- | --- | --- | --- | --- | --- | --- |
| 1 | −581.8813 | −0.0065 | 0.394 | 0.9807 | 0.0356 | 16 |
| 2 | −582.0878 | −0.0062 | 0.331 | 0.9375 | 0.0286 | 23 |
| 3 | −582.2406 | −0.0049 | 0.667 | 0.9057 | 0.0593 | 17 |
| 4 | −582.4982 | −0.0067 | 0.500 | 0.8512 | 0.0426 | 16 |
| 5 | −582.7349 | −0.0069 | 0.510 | 0.8016 | 0.0284 | 20 |
| 6 | −582.8898 | −0.0050 | 0.215 | 0.7694 | 0.0135 | 11 |
| 7 | −582.9318 | −0.0042 | 0.248 | 0.7608 | 0.0044 | 12 |
| 8 | −582.9305 | −0.0042 | 0.281 | 0.7611 | 0.0052 | 9 |

At the lowest point, γ = (E_slab + W − N e_crystal)/2A = (−582.9318 + (−0.0042) − 46 × (−12.75134))/(2 × 38.18) = 0.04748 eV/Å², or 0.761 J/m². The later steps didn't lower it. PET-OMat gave 0.778. The largest force on a held atom is 1.04 eV/Å. The relaxation was stopped before it finished, and a further step is expected to gain 0.004 J/m², so this is an upper bound.

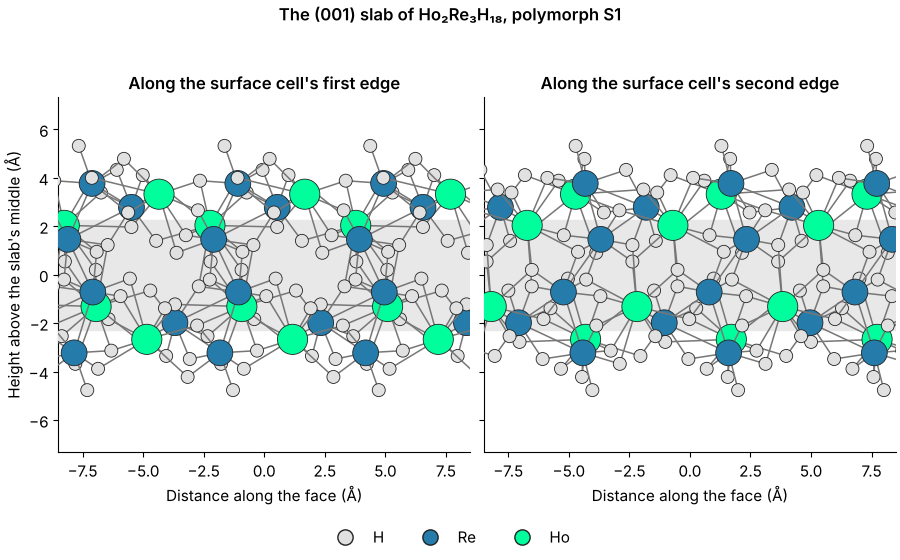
The (001) slab at its lowest point in DFT, seen edge on from two directions, with vacuum above and below. The grey band spans the atoms that were held where the crystal has them.

To test the thickness, the same cut is relaxed in PET-OMat with more repeats and a deeper skin of free atoms, in the cut's own symmetry. It returned:

| Atoms | Thickness (Å) | Energy (eV) | Crystal's energy per atom (eV) | γ (J/m²) |
| --- | --- | --- | --- | --- |
| 46 | 9.82 | −223.9163 | −4.948349 | 0.7780 |
| 92 | 19.24 | −451.8068 | −4.948349 | 0.7221 |
| 138 | 28.65 | −679.4831 | −4.948349 | 0.7111 |

To test the mesh, the first point is run again on 8×8×1, with the crystal on 8×8×5. The crystal's energy and then the slab's:

```
  FREE ENERGIE OF THE ION-ELECTRON SYSTEM (eV)
  ---------------------------------------------------
  free  energy   TOTEN  =      -586.59926519 eV

  energy  without entropy=     -586.59743042  energy(sigma->0) =     -586.59834781

  FREE ENERGIE OF THE ION-ELECTRON SYSTEM (eV)
  ---------------------------------------------------
  free  energy   TOTEN  =      -581.90625942 eV

  energy  without entropy=     -581.85676484  energy(sigma->0) =     -581.88151213
```

With 0.0001 eV of work added back, they give 0.9898 J/m² against 0.9807, a change of +0.0091.

Once relaxed it has H outermost. The atom that moved most is H 32, by 1.99 Å. The atoms are numbered in the order of VASP's output. In the table x and y lie in the face and z is the height above the slab's middle, all in Å. The move is from the atom's place in the crystal, and a positive outward move is away from the middle. Neighbours are counted out to the bonds' cutoffs.

| Atom | x | y | z | Move | Outward | Neighbours in the crystal, as cut and relaxed |
| --- | --- | --- | --- | --- | --- | --- |
| H 1 | 5.872 | 4.763 | −4.764 | 0.337 | −0.145 | 3, 1, 1 |
| H 2 | 5.695 | 2.891 | −4.220 | 0.143 | +0.057 | 3, 2, 2 |
| H 3 | 4.512 | 4.269 | −3.679 | 0.198 | −0.124 | 2, 2, 2 |
| H 4 | 7.389 | 5.210 | −3.883 | 0.341 | +0.122 | 3, 2, 2 |
| H 5 | 1.094 | 2.979 | −3.480 | 0.068 | −0.003 | 3, 2, 2 |
| H 6 | 2.853 | 2.004 | −3.353 | 0.075 | +0.044 | 2, 2, 2 |
| H 7 | 5.403 | 5.755 | −3.134 | 0.067 | +0.056 | 3, 3, 3 |
| H 8 | 1.422 | 0.958 | −2.774 | 0.053 | +0.035 | 3, 3, 3 |
| H 9 | 2.779 | 3.711 | −2.537 | 0.061 | −0.041 | 2, 2, 2 |
| H 10 | 5.205 | 3.282 | −2.096 | 0.124 | −0.033 | 3, 3, 3 |
| H 11 | 1.947 | 5.640 | −1.833 | held |  | 3, 3, 3 |
| H 12 | 6.753 | 1.952 | −1.384 | held |  | 2, 2, 2 |
| H 13 | 3.442 | 2.369 | −1.224 | held |  | 3, 3, 3 |
| H 14 | 3.967 | 0.121 | −0.885 | held |  | 3, 3, 3 |
| H 15 | 2.039 | 1.348 | −0.653 | held |  | 2, 2, 2 |
| H 16 | 1.692 | 3.349 | −0.480 | held |  | 3, 3, 3 |
| H 17 | 5.821 | 3.804 | −0.201 | held |  | 3, 3, 3 |
| H 18 | 5.508 | 0.507 | −0.159 | held |  | 2, 2, 2 |
| H 19 | 2.280 | 5.117 | 0.201 | held |  | 3, 3, 3 |
| H 20 | 3.820 | 3.839 | 0.546 | held |  | 3, 3, 3 |
| H 21 | 4.922 | 2.432 | 0.906 | held |  | 2, 2, 2 |
| H 22 | 6.625 | 5.151 | 0.947 | held |  | 3, 3, 3 |
| H 23 | 4.408 | 5.606 | 1.226 | held |  | 3, 3, 3 |
| H 24 | 2.045 | 1.591 | 1.400 | held |  | 2, 2, 2 |
| H 25 | 6.463 | 2.818 | 1.631 | held |  | 3, 3, 3 |
| H 26 | 0.642 | 0.570 | 1.970 | held |  | 3, 3, 3 |
| H 27 | 3.921 | 0.435 | 2.569 | 0.745 | +0.438 | 2, 2, 3 |
| H 28 | 4.208 | 3.315 | 2.659 | 0.096 | +0.080 | 3, 3, 3 |
| H 29 | 7.895 | 4.953 | 4.000 | 1.421 | +1.124 | 3, 3, 3 |
| H 30 | 3.237 | 5.330 | 3.392 | 0.102 | +0.068 | 2, 2, 2 |
| H 31 | 2.717 | 1.979 | 3.517 | 0.098 | +0.033 | 3, 3, 3 |
| H 32 | 6.482 | 4.413 | 5.320 | 1.991 | +1.496 | 3, 3, 1 |
| H 33 | 1.216 | 1.038 | 4.112 | 0.073 | +0.057 | 2, 2, 2 |
| H 34 | 2.797 | −0.035 | 4.329 | 0.235 | +0.100 | 3, 2, 2 |
| H 35 | 6.885 | 3.400 | 3.882 | 1.650 | −0.668 | 2, 2, 3 |
| H 36 | 4.708 | 0.260 | 4.784 | 0.309 | −0.125 | 3, 2, 2 |
| Ho 37 | 4.975 | 1.204 | −2.668 | 0.043 | +0.020 | 13, 11, 11 |
| Ho 38 | 4.053 | 5.128 | −1.314 | held |  | 13, 13, 13 |
| Ho 39 | 2.047 | 3.813 | 2.038 | 0.027 | −0.023 | 13, 13, 12 |
| Ho 40 | 5.581 | 1.708 | 3.324 | 0.160 | −0.071 | 13, 10, 10 |
| Re 41 | 6.104 | 4.221 | −3.224 | 0.039 | −0.023 | 10, 9, 9 |
| Re 42 | 1.938 | 2.367 | −1.981 | held |  | 10, 10, 10 |
| Re 43 | 7.208 | 4.992 | −0.715 | held |  | 10, 10, 10 |
| Re 44 | 5.238 | 3.964 | 1.461 | held |  | 10, 10, 10 |
| Re 45 | 2.123 | 0.572 | 2.783 | 0.060 | +0.055 | 10, 10, 10 |
| Re 46 | 6.248 | 4.962 | 3.769 | 0.326 | −0.225 | 10, 7, 8 |

These are the cut slab's bonds that have an atom within 2 Å of the outermost ones, with the same pairs of atoms after relaxing.

| Bond | Count | Mean and range as cut (Å) | Relaxed (Å) |
| --- | --- | --- | --- |
| Re–H | 19 | 1.730 (1.66 to 1.90) | 1.718 (1.65 to 1.85) |
| Ho–H | 23 | 2.400 (2.22 to 2.83) | 2.527 (2.21 to 3.85) |
| Re–Re | 4 | 2.982 (2.86 to 3.11) | 2.879 (2.71 to 3.12) |

No surface stress is taken from this slab, since a held atom is under more than 0.5 eV/Å or has lost a neighbour.

#### The (100) face

The slab has 92 atoms in 2 repeats of the crystal, and as cut is 9.6 Å thick between its outermost atoms, with 15.3 Å of vacuum. Its surface cell is 7.412 by 9.580 Å at 90.0°, with an area of 71.01 Å², and its k-mesh is 5×4×1. The cut breaks 16 Ho–H bonds in each surface cell. For speed the projectors are applied in real space, here and in the crystal's run. A symmetry turns one side into the other, so the slab has no dipole. The 40 atoms nearest the middle are held.

The crystal itself is calculated first, in a cell with the same surface vectors and a 5×4×7 mesh, so that errors of the mesh cancel. VASP printed:

```
  FREE ENERGIE OF THE ION-ELECTRON SYSTEM (eV)
  ---------------------------------------------------
  free  energy   TOTEN  =      -586.57568096 eV

  energy  without entropy=     -586.54798669  energy(sigma->0) =     -586.56183382

 POSITION                                       TOTAL-FORCE (eV/Angst)
 -----------------------------------------------------------------------------------
      4.01792      8.20362      1.71859        -0.002833     -0.007011      0.005491
      9.63065      7.25715      3.06244         0.001791     -0.003075     -0.000649
      3.97082      6.03462      4.44579         0.000906     -0.004173     -0.002593
      4.60641      2.90948      4.64684         0.000661     -0.009872      0.004789
      3.39433      3.41356      1.71859         0.002833     -0.007011      0.005491
      7.49991      5.72048      1.19127         0.000145     -0.000009     -0.000467
      9.14259      2.85785      3.17534        -0.002321     -0.002747     -0.002316
      1.34701      2.30967      1.18216         0.003629     -0.002365      0.003072
      3.44143      1.65679      0.61752        -0.000906      0.004173      0.002593
      4.01792      4.27785      3.34471        -0.002833      0.007011     -0.005491
      7.31543      2.85003      2.27165        -0.004564     -0.000511     -0.002467
     10.23354      3.25018      4.78417        -0.005510      0.003411     -0.001068
      7.32459      1.97093      3.87203        -0.000145      0.000009      0.000467
      3.44143      1.24455      4.44579        -0.000906     -0.004173     -0.002593
      2.21840      5.22432      2.00086         0.001791      0.003075      0.000649
      5.19385      0.43425      2.00086        -0.001791      0.003075      0.000649
      5.19385      2.46709      3.06244        -0.001791     -0.003075     -0.000649
      2.80584      4.78193      0.41647        -0.000661      0.009872     -0.004789
      2.82129      9.23130      0.27913        -0.005510     -0.003411      0.001068
      7.31543      0.05131      2.79165        -0.004564      0.000511      0.002467
      7.50906      7.64010      2.27165         0.004564     -0.000511     -0.002467
      4.59095      4.44123      0.27913         0.005510     -0.003411      0.001068
      8.75926      0.59167      3.88114         0.003629      0.002365     -0.003072
      4.59095      8.04025      4.78417         0.005510      0.003411     -0.001068
      3.97082      6.44686      0.61752         0.000906      0.004173      0.002593
      7.50906      4.84138      2.79165         0.004564      0.000511      0.002467
      6.06523      5.38174      3.88114        -0.003629      0.002365     -0.003072
      4.60641     -0.00814      0.41647         0.000661      0.009872     -0.004789
      7.32459      0.93041      1.19127        -0.000145     -0.000009     -0.000467
      3.39433     -0.51221      3.34471         0.002833      0.007011     -0.005491
      5.68190      4.83356      1.88796         0.002321      0.002747      0.002316
      7.49991      6.76099      3.87203         0.000145      0.000009      0.000467
      1.73034      0.04349      1.88796        -0.002321      0.002747      0.002316
      6.06523      7.09974      1.18216        -0.003629     -0.002365      0.003072
     10.21808      7.69955      4.64684        -0.000661     -0.009872      0.004789
      5.68190      7.64792      3.17534         0.002321     -0.002747     -0.002316
      5.50111      2.44044      0.86457        -0.000728      0.002171     -0.000613
      5.50111      0.46090      4.19873        -0.000728     -0.002171      0.000613
      1.91114      7.23051      0.86457         0.000728      0.002171     -0.000613
      9.32338      5.25097      4.19873         0.000728     -0.002171      0.000613
      8.20148      1.45067      2.53165         0.010875     -0.000000      0.000000
      3.54806      2.57442      3.41332        -0.009475      0.042419      0.007697
      3.86419      5.11699      1.64998         0.009475     -0.042419     -0.007697
      3.86419      7.36449      3.41332         0.009475      0.042419      0.007697
      3.54806      0.32692      1.64998        -0.009475     -0.042419     -0.007697
      6.62301      6.24074      2.53165        -0.010875     -0.000000      0.000000
 -----------------------------------------------------------------------------------
    total drift:                                0.000012     -0.001384     -0.000909
```

Its 46 atoms have −586.5618 eV, or −12.75134 eV each, and its largest force is 0.044 eV/Å. Those leftover forces are taken off the slab's, and the work that they do is added back to its energy, so that only the face moves the atoms.

The slab's point 1:

```
       N       E                     dE             d eps       ncg     rms          rms(c)
DAV:   1    -0.116605741752E+04   -0.11661E+04   -0.10692E+01  6765   0.111E+01    0.477E+01
DAV:   2    -0.116598044693E+04    0.76971E-01   -0.35017E-01  7980   0.187E+00    0.476E+01
DAV:   3    -0.116595580951E+04    0.24637E-01   -0.39031E-02  8325   0.561E-01    0.462E+01
DAV:   4    -0.116613617678E+04   -0.18037E+00   -0.48450E-01  6945   0.163E+00    0.118E+01
DAV:   5    -0.116596120196E+04    0.17497E+00   -0.13926E-01  8400   0.106E+00    0.454E+00
DAV:   6    -0.116592831082E+04    0.32891E-01   -0.31745E-01  7395   0.103E+00    0.247E+00
DAV:   7    -0.116592485870E+04    0.34521E-02   -0.32665E-02  7545   0.485E-01    0.684E-01
DAV:   8    -0.116592542013E+04   -0.56142E-03   -0.28836E-03  7200   0.141E-01    0.505E-01
DAV:   9    -0.116592574256E+04   -0.32243E-03   -0.32993E-04  5940   0.583E-02    0.144E-01
DAV:  10    -0.116592589761E+04   -0.15505E-03   -0.82280E-05  6240   0.302E-02    0.612E-02
DAV:  11    -0.116592616390E+04   -0.26630E-03   -0.53351E-05  4950   0.218E-02    0.144E-01
DAV:  12    -0.116592636897E+04   -0.20507E-03   -0.31331E-05  5055   0.189E-02    0.117E-01
DAV:  13    -0.116592641218E+04   -0.43214E-04   -0.93682E-06  5040   0.150E-02    0.130E-02
DAV:  14    -0.116592655507E+04   -0.14288E-03   -0.28750E-05  4350   0.161E-02    0.197E-02
DAV:  15    -0.116592665467E+04   -0.99598E-04   -0.19240E-05  5190   0.156E-02    0.227E-02
DAV:  16    -0.116592668135E+04   -0.26683E-04   -0.85456E-06  4965   0.128E-02
   1 F= -.11659267E+04 E0= -.11658990E+04  d E =-.553247E-01

  FREE ENERGIE OF THE ION-ELECTRON SYSTEM (eV)
  ---------------------------------------------------
  free  energy   TOTEN  =     -1165.92668135 eV

  energy  without entropy=    -1165.87135668  energy(sigma->0) =    -1165.89901901

 POSITION                                       TOTAL-FORCE (eV/Angst)
 -----------------------------------------------------------------------------------
      2.78279      9.26851      7.64157        -0.045733     -0.200645     -0.147099
      4.62946      4.47844      7.64157         0.045733     -0.200645     -0.147099
      4.60969      0.00709      7.74609         0.170335      0.013719     -0.021081
      2.80256      4.79715      7.74609        -0.170335      0.013719     -0.021081
      3.95954      6.37546      7.84256         0.052211      0.142650     -0.073246
      3.45271      1.58539      7.84256        -0.052211      0.142650     -0.073246
      1.35620      2.19596      8.53914         0.069413      0.144122     -0.011268
      6.05604      6.98603      8.53914        -0.069413      0.144122     -0.011268
      0.06712      5.82150      8.52684         0.135828     -0.063095     -0.066167
      7.34512      1.03143      8.52684        -0.135828     -0.063095     -0.066167
      4.04935      8.23179      9.08806        -0.005445     -0.031788      0.007209
      3.36290      3.44172      9.08806         0.005445     -0.031788      0.007209
      5.69730      4.92083      9.13709        -0.003231     -0.050037      0.134593
      1.71495      0.13076      9.13709         0.003231     -0.050037      0.134593
      2.19603      5.21168      9.36558         0.003645     -0.053215      0.080490
      5.21622      0.42161      9.36558        -0.003645     -0.053215      0.080490
      0.01064      2.90224      9.61140        -0.068081      0.021525      0.019756
      7.40160      7.69231      9.61140         0.068081      0.021525      0.019756
      7.29269      0.05000     10.14235        -0.029820      0.034668      0.029229
      0.11956      4.84007     10.14235         0.029820      0.034668      0.029229
      2.21840      7.25715     10.45331        -0.031965     -0.045241      0.423655
      5.19385      2.46709     10.45331         0.031965     -0.045241      0.423655
      1.73034      2.85785     10.56621         0.019271     -0.108951      0.018257
      5.68190      7.64792     10.56621        -0.019271     -0.108951      0.018257
      4.01792      4.27785     10.73558        -0.047508     -0.002760     -0.089998
      3.39433      9.06792     10.73558         0.047508     -0.002760     -0.089998
      7.32459      1.97093     11.26290        -0.119234      0.101570      0.104067
      0.08766      6.76099     11.26290         0.119234      0.101570      0.104067
      1.34701      0.59167     11.27201         0.093605     -0.085169      0.025559
      6.06523      5.38174     11.27201        -0.093605     -0.085169      0.025559
      3.97082      6.03462     11.83666        -0.012349      0.023553     -0.016723
      3.44143      1.24455     11.83666         0.012349      0.023553     -0.016723
      4.60641      2.90948     12.03771        -0.042553     -0.021525      0.037663
      2.80584      7.69955     12.03771         0.042553     -0.021525      0.037663
      2.82129      3.25018     12.17504        -0.078649      0.055935      0.045687
      4.59095      8.04025     12.17504         0.078649      0.055935      0.045687
      6.52742      8.28693     12.73330        -0.078649     -0.055935     -0.045687
      0.88483      3.49686     12.73330         0.078649     -0.055935     -0.045687
      0.90028      8.62763     12.87064        -0.042553      0.021525     -0.037663
      6.51196      3.83757     12.87064         0.042553      0.021525     -0.037663
      7.14755      0.71243     13.07169         0.012349     -0.023553      0.016723
      0.26469      5.50250     13.07169        -0.012349     -0.023553      0.016723
      5.05314      1.36531     13.63633         0.093605      0.085169     -0.025559
      2.35911      6.15537     13.63633        -0.093605      0.085169     -0.025559
      3.79378      4.77612     13.64544         0.119234     -0.101570     -0.104067
      3.61846      9.56619     13.64544        -0.119234     -0.101570     -0.104067
      0.31179      7.25926     14.17276        -0.047508      0.002760      0.089998
      7.10045      2.46919     14.17276         0.047508      0.002760      0.089998
      1.97578      3.88919     14.34214        -0.019271      0.108951     -0.018257
      5.43647      8.67926     14.34214         0.019271      0.108951     -0.018257
      5.92452      4.27996     14.45503        -0.031965      0.045241     -0.423655
      1.48772      9.07003     14.45503         0.031965      0.045241     -0.423655
      3.58656      1.90697     14.76600        -0.029820     -0.034668     -0.029229
      3.82568      6.69704     14.76600         0.029820     -0.034668     -0.029229
      3.71677      8.63487     15.29694        -0.068081     -0.021525     -0.019756
      3.69548      3.84481     15.29694         0.068081     -0.021525     -0.019756
      5.90215      6.32543     15.54277         0.003645      0.053215     -0.080490
      1.51010      1.53537     15.54277        -0.003645      0.053215     -0.080490
      5.42107      1.82621     15.77126         0.003231      0.050037     -0.134593
      1.99117      6.61628     15.77126        -0.003231      0.050037     -0.134593
      0.34322      3.30532     15.82029        -0.005445      0.031788     -0.007209
      7.06902      8.09539     15.82029         0.005445      0.031788     -0.007209
      3.63900      0.92555     16.38151        -0.135828      0.063095      0.066167
      3.77325      5.71561     16.38151         0.135828      0.063095      0.066167
      5.06233      9.34115     16.36921         0.069413     -0.144122      0.011268
      2.34992      4.55109     16.36921        -0.069413     -0.144122      0.011268
      0.25342      5.16166     17.06579         0.052211     -0.142650      0.073246
      7.15883      0.37159     17.06579        -0.052211     -0.142650      0.073246
      0.90356      1.94989     17.16226         0.170335     -0.013719      0.021081
      6.50868      6.73996     17.16226        -0.170335     -0.013719      0.021081
      6.48891      2.26860     17.26677        -0.045733      0.200645      0.147099
      0.92334      7.05867     17.26677         0.045733      0.200645      0.147099
      5.44920      2.49382      8.46134         0.022055     -0.132256      0.380774
      1.96304      7.28389      8.46134        -0.022055     -0.132256      0.380774
      5.50111      0.46090     11.58960         0.000521     -0.110561      0.061269
      1.91114      5.25097     11.58960        -0.000521     -0.110561      0.061269
      1.79499      1.49608     13.31874         0.000521      0.110561     -0.061269
      5.61726      6.28614     13.31874        -0.000521      0.110561     -0.061269
      1.74308      9.04329     16.44700         0.022055      0.132256     -0.380774
      5.66917      4.25322     16.44700        -0.022055      0.132256     -0.380774
      3.83768      5.14522      8.99539         0.033710     -0.048962     -0.199626
      3.57457      0.35515      8.99539        -0.033710     -0.048962     -0.199626
      0.78135      1.45011      9.91753        -0.204696      0.092923     -0.242717
      6.63089      6.24017      9.91753         0.204696      0.092923     -0.242717
      3.54806      2.57442     10.80419         0.016428      0.339085     -0.454353
      3.86419      7.36449     10.80419        -0.016428      0.339085     -0.454353
      0.15806      4.17262     14.10416        -0.016428     -0.339085      0.454353
      7.25418      8.96269     14.10416         0.016428     -0.339085      0.454353
      2.92477      5.29694     14.99082         0.204696     -0.092923      0.242717
      4.48747      0.50687     14.99082        -0.204696     -0.092923      0.242717
      7.28069      1.60183     15.91295        -0.033710      0.048962      0.199626
      0.13155      6.39189     15.91295         0.033710      0.048962      0.199626
 -----------------------------------------------------------------------------------
    total drift:                               -0.000000      0.000084      0.000221
```

The slab's point 2:

```
       N       E                     dE             d eps       ncg     rms          rms(c)
DAV:   1    -0.116407414657E+04   -0.11641E+04   -0.16506E+02  6060   0.383E+01    0.653E+00
DAV:   2    -0.116609139211E+04   -0.20172E+01   -0.16375E+01  7470   0.843E+00    0.383E+00
DAV:   3    -0.116613171880E+04   -0.40327E-01   -0.44170E-01  8325   0.199E+00    0.299E+00
DAV:   4    -0.116611778881E+04    0.13930E-01   -0.21548E-02  7860   0.474E-01    0.207E+00
DAV:   5    -0.116611023689E+04    0.75519E-02   -0.40440E-02  6945   0.566E-01    0.575E-01
DAV:   6    -0.116611150874E+04   -0.12719E-02   -0.66339E-03  8115   0.240E-01    0.495E-01
DAV:   7    -0.116611198078E+04   -0.47203E-03   -0.94850E-04  7305   0.840E-02    0.318E-01
DAV:   8    -0.116611250326E+04   -0.52249E-03   -0.57360E-04  6600   0.663E-02    0.143E-01
DAV:   9    -0.116611292660E+04   -0.42333E-03   -0.23726E-04  6060   0.360E-02    0.740E-02
DAV:  10    -0.116611309206E+04   -0.16546E-03   -0.43754E-05  4815   0.291E-02    0.735E-02
DAV:  11    -0.116611370985E+04   -0.61779E-03   -0.29687E-04  5100   0.399E-02    0.206E-02
DAV:  12    -0.116611393922E+04   -0.22937E-03   -0.73518E-05  6240   0.246E-02    0.165E-02
DAV:  13    -0.116611420330E+04   -0.26408E-03   -0.61455E-05  4920   0.223E-02    0.141E-02
DAV:  14    -0.116611465552E+04   -0.45222E-03   -0.33833E-04  4860   0.367E-02    0.235E-02
DAV:  15    -0.116611470940E+04   -0.53883E-04   -0.40552E-05  5820   0.188E-02    0.244E-02
DAV:  16    -0.116611474009E+04   -0.30690E-04   -0.11755E-05  5250   0.179E-02    0.234E-02
DAV:  17    -0.116611486782E+04   -0.12773E-03   -0.13071E-04  5055   0.237E-02    0.177E-02
DAV:  18    -0.116611491607E+04   -0.48256E-04   -0.17548E-05  5595   0.149E-02    0.107E-02
DAV:  19    -0.116611492258E+04   -0.65047E-05   -0.54200E-06  5295   0.131E-02
   1 F= -.11661149E+04 E0= -.11660873E+04  d E =-.552833E-01

  FREE ENERGIE OF THE ION-ELECTRON SYSTEM (eV)
  ---------------------------------------------------
  free  energy   TOTEN  =     -1166.11492258 eV

  energy  without entropy=    -1166.05963931  energy(sigma->0) =    -1166.08728094
```

The slab's point 3, which is its lowest:

```
       N       E                     dE             d eps       ncg     rms          rms(c)
DAV:   1    -0.116584445169E+04   -0.11658E+04   -0.25084E+01  5925   0.147E+01    0.242E+00
DAV:   2    -0.116611927990E+04   -0.27483E+00   -0.22332E+00  7395   0.320E+00    0.134E+00
DAV:   3    -0.116612573876E+04   -0.64589E-02   -0.58160E-02  7830   0.707E-01    0.100E+00
DAV:   4    -0.116612382216E+04    0.19166E-02   -0.41481E-03  7830   0.203E-01    0.565E-01
DAV:   5    -0.116612327817E+04    0.54399E-03   -0.28466E-03  7785   0.149E-01    0.263E-01
DAV:   6    -0.116612335180E+04   -0.73638E-04   -0.67798E-04  8325   0.769E-02    0.193E-01
DAV:   7    -0.116612336021E+04   -0.84085E-05   -0.88394E-05  6600   0.234E-02
   1 F= -.11661234E+04 E0= -.11660956E+04  d E =-.554891E-01

  FREE ENERGIE OF THE ION-ELECTRON SYSTEM (eV)
  ---------------------------------------------------
  free  energy   TOTEN  =     -1166.12336021 eV

  energy  without entropy=    -1166.06787112  energy(sigma->0) =    -1166.09561567

 POSITION                                       TOTAL-FORCE (eV/Angst)
 -----------------------------------------------------------------------------------
      2.81175      9.17000      7.61373        -0.009199     -0.018988     -0.001503
      4.60049      4.37993      7.61373         0.009199     -0.018988     -0.001503
      4.66739      0.05293      7.75779         0.012856      0.025034      0.006863
      2.74486      4.84300      7.75779        -0.012856      0.025034      0.006863
      4.02719      6.35977      7.83228        -0.000606      0.004890      0.005086
      3.38505      1.56970      7.83228         0.000606      0.004890      0.005086
      1.30740      2.26346      8.54512        -0.000912     -0.000651      0.012222
      6.10485      7.05353      8.54512         0.000912     -0.000651      0.012222
      0.11037      5.79142      8.53418        -0.011807      0.000305      0.001809
      7.30188      1.00136      8.53418         0.011807      0.000305      0.001809
      4.04290      8.20729      9.07972        -0.002933     -0.014783      0.008021
      3.36934      3.41723      9.07972         0.002933     -0.014783      0.008021
      5.69665      4.90331      9.16789         0.000340     -0.009479      0.023088
      1.71560      0.11324      9.16789        -0.000340     -0.009479      0.023088
      2.22664      5.15589      9.40557         0.005776      0.000668      0.015945
      5.18560      0.36582      9.40557        -0.005776      0.000668      0.015945
      7.35929      2.89564      9.65420        -0.009671     -0.006575     -0.002464
      0.05296      7.68570      9.65420         0.009671     -0.006575     -0.002464
      7.28891      0.04840     10.15692        -0.031132      0.029903     -0.010519
      0.12334      4.83847     10.15692         0.031132      0.029903     -0.010519
      2.21840      7.25715     10.45331         0.000170     -0.047229      0.481410
      5.19385      2.46709     10.45331        -0.000170     -0.047229      0.481410
      1.73034      2.85785     10.56621        -0.009153     -0.140236     -0.014167
      5.68190      7.64792     10.56621         0.009153     -0.140236     -0.014167
      4.01792      4.27785     10.73558        -0.048985     -0.019207     -0.122413
      3.39433      9.06792     10.73558         0.048985     -0.019207     -0.122413
      7.32459      1.97093     11.26290        -0.115281      0.098554      0.146743
      0.08766      6.76099     11.26290         0.115281      0.098554      0.146743
      1.34701      0.59167     11.27201        -0.009045      0.038940     -0.159205
      6.06523      5.38174     11.27201         0.009045      0.038940     -0.159205
      3.97082      6.03462     11.83666         0.000090      0.010227     -0.010654
      3.44143      1.24455     11.83666        -0.000090      0.010227     -0.010654
      4.60641      2.90948     12.03771        -0.037100     -0.021564      0.026148
      2.80584      7.69955     12.03771         0.037100     -0.021564      0.026148
      2.82129      3.25018     12.17504        -0.063900      0.054934      0.040131
      4.59095      8.04025     12.17504         0.063900      0.054934      0.040131
      6.52742      8.28693     12.73330        -0.063900     -0.054934     -0.040131
      0.88483      3.49686     12.73330         0.063900     -0.054934     -0.040131
      0.90028      8.62763     12.87064        -0.037100      0.021564     -0.026148
      6.51196      3.83757     12.87064         0.037100      0.021564     -0.026148
      7.14755      0.71243     13.07169        -0.000090     -0.010227      0.010654
      0.26469      5.50250     13.07169         0.000090     -0.010227      0.010654
      5.05314      1.36531     13.63633        -0.009045     -0.038940      0.159205
      2.35911      6.15537     13.63633         0.009045     -0.038940      0.159205
      3.79378      4.77612     13.64544         0.115281     -0.098554     -0.146743
      3.61846      9.56619     13.64544        -0.115281     -0.098554     -0.146743
      0.31179      7.25926     14.17276        -0.048985      0.019207      0.122413
      7.10045      2.46919     14.17276         0.048985      0.019207      0.122413
      1.97578      3.88919     14.34214         0.009153      0.140236      0.014167
      5.43647      8.67926     14.34214        -0.009153      0.140236      0.014167
      5.92452      4.27996     14.45503         0.000170      0.047229     -0.481410
      1.48772      9.07003     14.45503        -0.000170      0.047229     -0.481410
      3.58279      1.90858     14.75142        -0.031132     -0.029903      0.010519
      3.82946      6.69864     14.75142         0.031132     -0.029903      0.010519
      3.65316      8.64148     15.25415        -0.009671      0.006575      0.002464
      3.75908      3.85141     15.25415         0.009671      0.006575      0.002464
      5.93277      6.38123     15.50277         0.005776     -0.000668     -0.015945
      1.47948      1.59116     15.50277        -0.005776     -0.000668     -0.015945
      5.42172      1.84374     15.74045        -0.000340      0.009479     -0.023088
      1.99052      6.63381     15.74045         0.000340      0.009479     -0.023088
      0.33678      3.32982     15.82862        -0.002933      0.014783     -0.008021
      7.07547      8.11989     15.82862         0.002933      0.014783     -0.008021
      3.59575      0.95562     16.37416         0.011807     -0.000305     -0.001809
      3.81649      5.74569     16.37416        -0.011807     -0.000305     -0.001809
      5.01352      9.27365     16.36323        -0.000912      0.000651     -0.012222
      2.39872      4.48359     16.36323         0.000912      0.000651     -0.012222
      0.32107      5.17734     17.07607        -0.000606     -0.004890     -0.005086
      7.09118      0.38727     17.07607         0.000606     -0.004890     -0.005086
      0.96127      1.90405     17.15056         0.012856     -0.025034     -0.006863
      6.45098      6.69412     17.15056        -0.012856     -0.025034     -0.006863
      6.51787      2.36712     17.29461        -0.009199      0.018988      0.001503
      0.89437      7.15718     17.29461         0.009199      0.018988      0.001503
      5.44070      2.43193      8.47036         0.029218     -0.008713      0.033662
      1.97154      7.22200      8.47036        -0.029218     -0.008713      0.033662
      5.50111      0.46090     11.58960        -0.038830     -0.121610      0.137787
      1.91114      5.25097     11.58960         0.038830     -0.121610      0.137787
      1.79499      1.49608     13.31874        -0.038830      0.121610     -0.137787
      5.61726      6.28614     13.31874         0.038830      0.121610     -0.137787
      1.73458      9.10518     16.43798         0.029218      0.008713     -0.033662
      5.67767      4.31512     16.43798        -0.029218      0.008713     -0.033662
      3.85120      5.12066      8.97829        -0.005852     -0.020638     -0.077767
      3.56105      0.33059      8.97829         0.005852     -0.020638     -0.077767
      0.75849      1.45619      9.91169        -0.005372     -0.001141     -0.013073
      6.65376      6.24626      9.91169         0.005372     -0.001141     -0.013073
      3.54806      2.57442     10.80419        -0.082358      0.195950     -0.493505
      3.86419      7.36449     10.80419         0.082358      0.195950     -0.493505
      0.15806      4.17262     14.10416         0.082358     -0.195950      0.493505
      7.25418      8.96269     14.10416        -0.082358     -0.195950      0.493505
      2.94764      5.29085     14.99665         0.005372      0.001141      0.013073
      4.46461      0.50079     14.99665        -0.005372      0.001141      0.013073
      7.26717      1.62639     15.93005         0.005852      0.020638      0.077767
      0.14508      6.41645     15.93005        -0.005852      0.020638      0.077767
 -----------------------------------------------------------------------------------
    total drift:                               -0.000000     -0.001982      0.000228
```

The whole job in r²SCAN+rVV10, with the crystal's run, took 28 minutes on a machine with 60 CPU cores. For each point the relaxation's driver returned the following. Its force is the largest on a free atom, after the crystal's are taken off.

| Point | Energy (eV) | Work added back (eV) | Largest force (eV/Å) | Surface energy (J/m²) | Expected further fall (J/m²) | Electronic cycles |
| --- | --- | --- | --- | --- | --- | --- |
| 1 | −1165.8990 | −0.0082 | 0.405 | 0.8141 | 0.0254 | 16 |
| 2 | −1166.0873 | −0.0006 | 0.134 | 0.7937 | 0.0027 | 19 |
| 3 | −1166.0956 | −0.0023 | 0.075 | 0.7926 | 0.0012 | 7 |

At the lowest point, γ = (E_slab + W − N e_crystal)/2A = (−1166.0956 + (−0.0023) − 92 × (−12.75134))/(2 × 71.01) = 0.04947 eV/Å², or 0.793 J/m². PET-OMat gave 0.739. The largest force on a held atom is 0.54 eV/Å. The relaxation ends here, since a further step is expected to gain under 0.004 J/m².

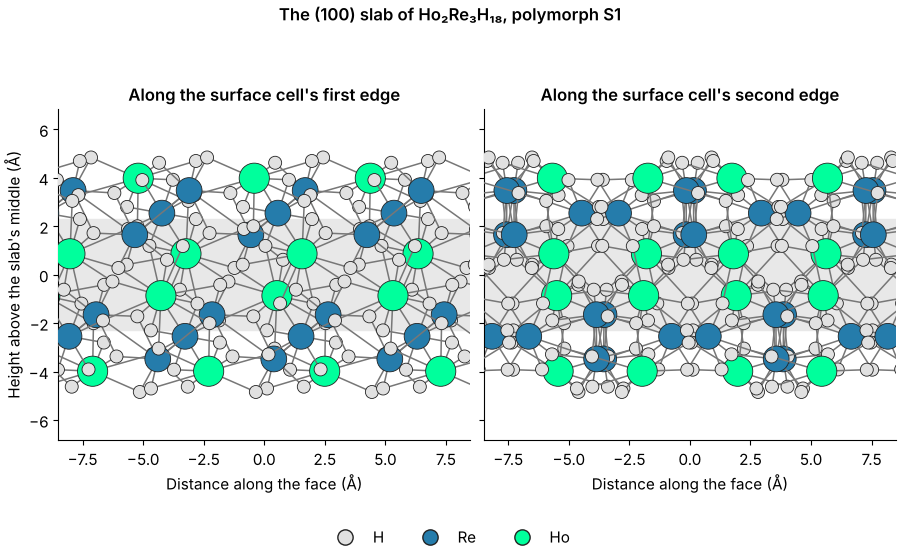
The (100) slab at its lowest point in DFT, seen edge on from two directions, with vacuum above and below. The grey band spans the atoms that were held where the crystal has them.

To test the thickness, the same cut is relaxed in PET-OMat with more repeats and a deeper skin of free atoms, in the cut's own symmetry. It returned:

| Atoms | Thickness (Å) | Energy (eV) | Crystal's energy per atom (eV) | γ (J/m²) |
| --- | --- | --- | --- | --- |
| 92 | 9.57 | −448.7536 | −4.948927 | 0.7387 |
| 138 | 14.63 | −676.5846 | −4.948927 | 0.7183 |

Once relaxed it has H outermost. The atom that moved most is Ho 80, by 0.22 Å. The atoms are numbered in the order of VASP's output. In the table x and y lie in the face and z is the height above the slab's middle, all in Å. The move is from the atom's place in the crystal, and a positive outward move is away from the middle. Neighbours are counted out to the bonds' cutoffs.

| Atom | x | y | z | Move | Outward | Neighbours in the crystal, as cut and relaxed |
| --- | --- | --- | --- | --- | --- | --- |
| H 1 | 2.812 | 9.170 | −4.840 | 0.084 | +0.056 | 3, 2, 2 |
| H 2 | 4.600 | 4.380 | −4.840 | 0.084 | +0.056 | 3, 2, 2 |
| H 3 | 4.667 | 9.633 | −4.696 | 0.100 | +0.050 | 2, 2, 2 |
| H 4 | 2.745 | 4.843 | −4.696 | 0.100 | +0.050 | 2, 2, 2 |
| H 5 | 4.027 | 6.360 | −4.622 | 0.204 | +0.176 | 3, 2, 2 |
| H 6 | 3.385 | 1.570 | −4.622 | 0.204 | +0.176 | 3, 2, 2 |
| H 7 | 1.307 | 2.263 | −3.909 | 0.067 | +0.028 | 2, 1, 1 |
| H 8 | 6.105 | 7.054 | −3.909 | 0.067 | +0.028 | 2, 1, 1 |
| H 9 | 0.110 | 5.791 | −3.920 | 0.089 | +0.048 | 3, 2, 2 |
| H 10 | 7.302 | 1.001 | −3.920 | 0.089 | +0.048 | 3, 2, 2 |
| H 11 | 4.043 | 8.207 | −3.374 | 0.039 | +0.030 | 3, 3, 3 |
| H 12 | 3.369 | 3.417 | −3.374 | 0.039 | +0.030 | 3, 3, 3 |
| H 13 | 5.697 | 4.903 | −3.286 | 0.132 | +0.111 | 3, 3, 3 |
| H 14 | 1.716 | 0.113 | −3.286 | 0.132 | +0.111 | 3, 3, 3 |
| H 15 | 2.227 | 5.156 | −3.049 | 0.070 | −0.014 | 3, 3, 3 |
| H 16 | 5.186 | 0.366 | −3.049 | 0.070 | −0.014 | 3, 3, 3 |
| H 17 | 7.359 | 2.896 | −2.800 | 0.064 | +0.008 | 2, 2, 2 |
| H 18 | 0.053 | 7.686 | −2.800 | 0.064 | +0.008 | 2, 2, 2 |
| H 19 | 7.289 | 0.048 | −2.297 | 0.037 | +0.026 | 2, 2, 2 |
| H 20 | 0.123 | 4.838 | −2.297 | 0.037 | +0.026 | 2, 2, 2 |
| H 21 | 2.218 | 7.257 | −2.001 | held |  | 3, 3, 3 |
| H 22 | 5.194 | 2.467 | −2.001 | held |  | 3, 3, 3 |
| H 23 | 1.730 | 2.858 | −1.888 | held |  | 3, 3, 3 |
| H 24 | 5.682 | 7.648 | −1.888 | held |  | 3, 3, 3 |
| H 25 | 4.018 | 4.278 | −1.719 | held |  | 3, 3, 3 |
| H 26 | 3.394 | 9.068 | −1.719 | held |  | 3, 3, 3 |
| H 27 | 7.325 | 1.971 | −1.191 | held |  | 3, 3, 3 |
| H 28 | 0.088 | 6.761 | −1.191 | held |  | 3, 3, 3 |
| H 29 | 1.347 | 0.592 | −1.182 | held |  | 2, 2, 2 |
| H 30 | 6.065 | 5.382 | −1.182 | held |  | 2, 2, 2 |
| H 31 | 3.971 | 6.035 | −0.618 | held |  | 3, 3, 3 |
| H 32 | 3.441 | 1.245 | −0.618 | held |  | 3, 3, 3 |
| H 33 | 4.606 | 2.909 | −0.416 | held |  | 2, 2, 2 |
| H 34 | 2.806 | 7.700 | −0.416 | held |  | 2, 2, 2 |
| H 35 | 2.821 | 3.250 | −0.279 | held |  | 3, 3, 3 |
| H 36 | 4.591 | 8.040 | −0.279 | held |  | 3, 3, 3 |
| H 37 | 6.527 | 8.287 | 0.279 | held |  | 3, 3, 3 |
| H 38 | 0.885 | 3.497 | 0.279 | held |  | 3, 3, 3 |
| H 39 | 0.900 | 8.628 | 0.416 | held |  | 2, 2, 2 |
| H 40 | 6.512 | 3.838 | 0.416 | held |  | 2, 2, 2 |
| H 41 | 7.148 | 0.712 | 0.618 | held |  | 3, 3, 3 |
| H 42 | 0.265 | 5.503 | 0.618 | held |  | 3, 3, 3 |
| H 43 | 5.053 | 1.365 | 1.182 | held |  | 2, 2, 2 |
| H 44 | 2.359 | 6.155 | 1.182 | held |  | 2, 2, 2 |
| H 45 | 3.794 | 4.776 | 1.191 | held |  | 3, 3, 3 |
| H 46 | 3.618 | 9.566 | 1.191 | held |  | 3, 3, 3 |
| H 47 | 0.312 | 7.259 | 1.719 | held |  | 3, 3, 3 |
| H 48 | 7.100 | 2.469 | 1.719 | held |  | 3, 3, 3 |
| H 49 | 1.976 | 3.889 | 1.888 | held |  | 3, 3, 3 |
| H 50 | 5.436 | 8.679 | 1.888 | held |  | 3, 3, 3 |
| H 51 | 5.925 | 4.280 | 2.001 | held |  | 3, 3, 3 |
| H 52 | 1.488 | 9.070 | 2.001 | held |  | 3, 3, 3 |
| H 53 | 3.583 | 1.909 | 2.297 | 0.037 | +0.026 | 2, 2, 2 |
| H 54 | 3.829 | 6.699 | 2.297 | 0.037 | +0.026 | 2, 2, 2 |
| H 55 | 3.653 | 8.641 | 2.800 | 0.064 | +0.008 | 2, 2, 2 |
| H 56 | 3.759 | 3.851 | 2.800 | 0.064 | +0.008 | 2, 2, 2 |
| H 57 | 5.933 | 6.381 | 3.049 | 0.070 | −0.014 | 3, 3, 3 |
| H 58 | 1.479 | 1.591 | 3.049 | 0.070 | −0.014 | 3, 3, 3 |
| H 59 | 5.422 | 1.844 | 3.286 | 0.132 | +0.111 | 3, 3, 3 |
| H 60 | 1.991 | 6.634 | 3.286 | 0.132 | +0.111 | 3, 3, 3 |
| H 61 | 0.337 | 3.330 | 3.374 | 0.039 | +0.030 | 3, 3, 3 |
| H 62 | 7.075 | 8.120 | 3.374 | 0.039 | +0.030 | 3, 3, 3 |
| H 63 | 3.596 | 0.956 | 3.920 | 0.089 | +0.048 | 3, 2, 2 |
| H 64 | 3.816 | 5.746 | 3.920 | 0.089 | +0.048 | 3, 2, 2 |
| H 65 | 5.014 | 9.274 | 3.909 | 0.067 | +0.028 | 2, 1, 1 |
| H 66 | 2.399 | 4.484 | 3.909 | 0.067 | +0.028 | 2, 1, 1 |
| H 67 | 0.321 | 5.177 | 4.622 | 0.204 | +0.176 | 3, 2, 2 |
| H 68 | 7.091 | 0.387 | 4.622 | 0.204 | +0.176 | 3, 2, 2 |
| H 69 | 0.961 | 1.904 | 4.696 | 0.100 | +0.050 | 2, 2, 2 |
| H 70 | 6.451 | 6.694 | 4.696 | 0.100 | +0.050 | 2, 2, 2 |
| H 71 | 6.518 | 2.367 | 4.840 | 0.084 | +0.056 | 3, 2, 2 |
| H 72 | 0.894 | 7.157 | 4.840 | 0.084 | +0.056 | 3, 2, 2 |
| Ho 73 | 5.441 | 2.432 | −3.984 | 0.223 | −0.215 | 13, 9, 9 |
| Ho 74 | 1.972 | 7.222 | −3.984 | 0.223 | −0.215 | 13, 9, 9 |
| Ho 75 | 5.501 | 0.461 | −0.865 | held |  | 13, 13, 13 |
| Ho 76 | 1.911 | 5.251 | −0.865 | held |  | 13, 13, 13 |
| Ho 77 | 1.795 | 1.496 | 0.865 | held |  | 13, 13, 13 |
| Ho 78 | 5.617 | 6.286 | 0.865 | held |  | 13, 13, 13 |
| Ho 79 | 1.735 | 9.105 | 3.984 | 0.223 | −0.215 | 13, 9, 9 |
| Ho 80 | 5.678 | 4.315 | 3.984 | 0.223 | −0.215 | 13, 9, 9 |
| Re 81 | 3.851 | 5.121 | −3.476 | 0.064 | +0.063 | 10, 10, 10 |
| Re 82 | 3.561 | 0.331 | −3.476 | 0.064 | +0.063 | 10, 10, 10 |
| Re 83 | 0.758 | 1.456 | −2.542 | 0.033 | +0.011 | 10, 10, 10 |
| Re 84 | 6.654 | 6.246 | −2.542 | 0.033 | +0.011 | 10, 10, 10 |
| Re 85 | 3.548 | 2.574 | −1.650 | held |  | 10, 10, 10 |
| Re 86 | 3.864 | 7.364 | −1.650 | held |  | 10, 10, 10 |
| Re 87 | 0.158 | 4.173 | 1.650 | held |  | 10, 10, 10 |
| Re 88 | 7.254 | 8.963 | 1.650 | held |  | 10, 10, 10 |
| Re 89 | 2.948 | 5.291 | 2.542 | 0.033 | +0.011 | 10, 10, 10 |
| Re 90 | 4.465 | 0.501 | 2.542 | 0.033 | +0.011 | 10, 10, 10 |
| Re 91 | 7.267 | 1.626 | 3.476 | 0.064 | +0.063 | 10, 10, 10 |
| Re 92 | 0.145 | 6.416 | 3.476 | 0.064 | +0.063 | 10, 10, 10 |

These are the cut slab's bonds that have an atom within 2 Å of the outermost ones, with the same pairs of atoms after relaxing.

| Bond | Count | Mean and range as cut (Å) | Relaxed (Å) |
| --- | --- | --- | --- |
| Re–H | 44 | 1.757 (1.66 to 1.90) | 1.771 (1.67 to 1.96) |
| Ho–H | 40 | 2.371 (2.22 to 2.65) | 2.330 (2.00 to 2.60) |
| Re–Re | 12 | 3.025 (2.86 to 3.11) | 3.067 (2.89 to 3.16) |

No surface stress is taken from this slab, since a held atom is under more than 0.5 eV/Å or has lost a neighbour.

By Tersoff and Hamann's rule, an STM's current follows the density of the states between the Fermi level and the bias, at the tip. The tip is set to follow the density that those states have on average 2.5 Å above the outermost atom, or 8 times their largest near 5 Å if that is more. From VASP's partial densities the program returned:

| States | Window on the slab's zero (eV) | Levels in it | Density followed (e/Å³) | Lowest and highest tip (Å) | Corrugation (Å) |
| --- | --- | --- | --- | --- | --- |
| filled | −0.81 to −0.31 | 16 | 5.90e−06 | 1.03 and 3.01 | 1.98 |
| empty | −0.31 to 0.19 | 14 | 1.14e−05 | 0.51 and 3.09 | at least 2.58 |

The tip is kept between −2.0 and 5 Å. An image that rests on few levels depends on the k-mesh.

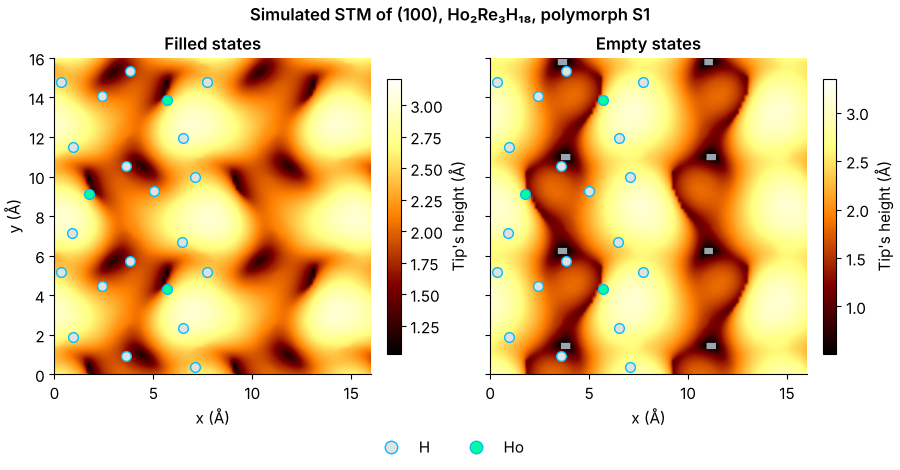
The (100) slab's upper side in a simulated constant-current STM, from its filled and empty states within 0.5 eV of the Fermi level. Heights are from the outermost atom, and the atoms within 1.2 Å of that are marked in the left half. In the grey areas the tip came within 1.5 Å of an atom, or within 0.15 Å of its lowest allowed height, before it reached that current, and gaps of under about 1 Å between such areas are grey too.

### What the slabs give

| Face | DFT (J/m²) | PET-OMat (J/m²) | Ratio | 2γ in DFT (meV/Å²) |
| --- | --- | --- | --- | --- |
| (001) | 0.761 | 0.778 | 0.98 | 95.0 |
| (100) | 0.793 | 0.739 | 1.07 | 98.9 |

The errors of (001) in J/m² are 0.004 for further relaxation, 0.067 for the thickness and 0.009 for the mesh, which combine as √(0.004² + 0.067² + 0.009²) = 0.068. The errors of (100) in J/m² are 0.001 for further relaxation, 0.020 for the thickness and 0.009 for the mesh, which combine as √(0.001² + 0.020² + 0.009²) = 0.022. The mesh's was found on (001), and is taken for every face. The error bars cover further relaxation, the thickness and the mesh. They don't cover the functional's own error.

The least work that parts the crystal along (001) is that of making two faces, 2γ = 1.522 J/m², or less once the slab is fully relaxed.

### Result

Of the 2 faces calculated in r²SCAN+rVV10, the lowest is (001) at 0.76 ± 0.07 J/m², with H outermost. Its cut breaks 2 Re–H bonds, 5 Ho–H bonds and 1 Re–Re bond in each surface cell. Making two such faces takes at most 2γ = 1.52 J/m², or 95 meV/Å². Next comes (100) at 0.79 ± 0.02 J/m². Within the error bars (001) ties with (100). PET-OMat gives 0.78 and 0.74 for these. The error bars cover further relaxation, the thickness and the mesh. They don't cover the functional's own error. In PET-OMat the 13 faces run from 0.74 to 1.20 J/m².

By PET-OMat's energies the equilibrium crystal has the most area on (112) (27% of its area), (1 1 −1) (26%) and (100) (22%), with a mean of 0.79 J/m².

### Limits

The faces are clean, in vacuum and at 0 K, and have the crystal's own composition. A rearrangement that one shake missed, a reconstruction in a larger cell, another termination or adsorbed molecules could lower them. The relaxation of (001) ended with forces of up to 0.25 eV/Å. Its next step was expected to gain 0.004 J/m², and later ones could gain more. The two sides of (001) differ, so its energy is their mean. The 4f shell of Ho is frozen in the core, without spin. In PET-OMat an atom moves over 2 Å on (111), (203) and (110), which may be a reaction. DFT didn't check that, and the ranking depends on it. On the crystal as DFT relaxed it, the largest force was 0.90 eV/Å in PET-MAD and 0.40 in PET-OMat. Spin–orbit coupling is left out, though it is strong in Re.

Further known sources of error: the slab's atoms that were held still.

## Native point defects in polymorph S1 of Ho₂Re₃H₁₈

### The set-up

The host is state S1. Its space group is C2/c, with 46 atoms in its smallest cell.

Each defect is put in a supercell of 92 atoms, whose edges are 7.41, 9.58 and 10.30 Å and whose angles are 100.5°, 90.0° and 90.0°. A defect lies 7.41 Å from its nearest image. The supercell's vectors are the rows (−1, 1, 0), (0, 0, −1) and (−1, −1, 0) in the small cell's. The cell is held at the perfect crystal's size and shape, as suits a dilute defect, and all the atoms move, with no symmetry imposed.

The energies are from VASP in r²SCAN+rVV10, with plane waves to 330 eV and lighter PAW datasets than the crystal's own relaxation had, as is usual for supercells. The supercell's k-mesh is 3×3×2, with a Gaussian smearing of 0.1 eV. The atoms are relaxed on it. A mesh with one more point along each axis then gives the energies that are used, and the difference measures their error. VASP's output for the small cell, with these settings, ended as follows.

```
       N       E                     dE             d eps       ncg     rms          rms(c)
DAV:   1    -0.576859959940E+03   -0.57686E+03   -0.30334E+00 18330   0.941E+00    0.391E+00
DAV:   2    -0.576846475571E+03    0.13484E-01   -0.19574E-01 18800   0.332E+00    0.264E+00
DAV:   3    -0.576842286227E+03    0.41893E-02   -0.38149E-02 18800   0.155E+00    0.111E+00
DAV:   4    -0.576843265393E+03   -0.97917E-03   -0.81309E-03 18330   0.520E-01    0.653E-01
DAV:   5    -0.576843534138E+03   -0.26875E-03   -0.10643E-03 18560   0.247E-01    0.162E-01
DAV:   6    -0.576843547967E+03   -0.13829E-04   -0.12377E-04 12740   0.113E-01
   1 F= -.57684355E+03 E0= -.57682973E+03  d E =-.276412E-01

  free  energy   TOTEN  =      -576.84354797 eV
  energy  without entropy=     -576.81590675  energy(sigma->0) =     -576.82972736
```

The perfect supercell's runs took 6 min of wall time on 60 CPU cores. VASP's last iterations for it, and its energy in eV, were these.

```
       N       E                     dE             d eps       ncg     rms          rms(c)
...
DAV:   4    -0.115378563534E+04   -0.62228E-01   -0.36928E-01  6096   0.330E+00    0.206E+00
DAV:   5    -0.115378549261E+04    0.14273E-03   -0.78426E-02  6132   0.168E+00    0.125E+00
DAV:   6    -0.115378608981E+04   -0.59720E-03   -0.45499E-02  6087   0.135E+00    0.796E-01
DAV:   7    -0.115378581420E+04    0.27561E-03   -0.16207E-02  5520   0.897E-01    0.563E-01
DAV:   8    -0.115378588497E+04   -0.70766E-04   -0.23391E-03  3729   0.402E-01    0.207E-01
DAV:   9    -0.115378591950E+04   -0.34531E-04   -0.63845E-04  3000   0.209E-01
   1 F= -.11537859E+04 E0= -.11537859E+04  d E =-.576331E-04

  free  energy   TOTEN  =     -1153.78591950 eV
  energy  without entropy=    -1153.78586187  energy(sigma->0) =    -1153.78589068
```

With the second sampling of k, which measures the error of the first, it gave this.

```
   1 F= -.11536939E+04 E0= -.11536663E+04  d E =-.552458E-01
```

With these settings the largest force in the small cell was 0.133 eV/Å, so its atoms were relaxed again, which left 0.041 eV/Å on a 6×6×4 mesh. All the work on the small cell took 6 min of wall time on 60 CPU cores. The perfect supercell's energy is −1153.7859 eV, or −12.5412 eV per atom, against −576.8297/46 = −12.5398 from the small cell on that mesh. On the denser mesh the supercell's is −1153.6663 eV, which is the one that the defects are compared with. The 4f electrons of Ho are held in the core. The runs have no spin.

A defect's formation energy is

E_f = E_defect − E_perfect − Σ n_i μ_i,

where n_i atoms of element i are added from a reservoir at the chemical potential μ_i. With no gap to speak of in these runs, the electrons screen any charge, so only neutral cells are needed.

### The chemical potentials

The potentials must add up to the crystal's energy, and mustn't be so high that another phase would grow instead. From the competing phases that the structure search had relaxed in its learned potential, those that bound this region were picked, with the pure elements, and calculated with the supercells' settings. Each takes the form that that potential puts lowest at 0 K, or a nearly equal one, so molecular elements are solids or lone molecules with no thermal energy. A phase whose cell had already been relaxed in DFT, for the crystal's stability, keeps that cell, and only its atoms move.

VASP's last line for each phase is this, with the cell that it's for.

```
H18Ho6          1 F= -.27496406E+03 E0= -.27496406E+03  d E =-.158762E-06
Ho2             1 F= -.65271560E+02 E0= -.65265196E+02  d E =-.127272E-01
H4              1 F= -.13595970E+02 E0= -.13595970E+02  d E =-.152886E-25
Re2             1 F= -.10467872E+03 E0= -.10467538E+03  d E =-.667275E-02
```

A phase's energy is its E0 over its atoms, and its formation energy is that less the pure elements' in the same proportions. For the crystal that is −12.5398 − (0.0870 × (−32.6326) + 0.1304 × (−52.3377) + 0.7826 × (−3.3990)) = −0.215 eV per atom.

| Phase | Space group | Energy (eV/atom) | Formation energy (eV/atom) | In the learned potential | Source |
|---|---|---|---|---|---|
| HoH₃ | P-3c1 | −11.4568 | −0.749 | −0.650 | DFT |
| Ho | P6_3/mmc | −32.6326 | 0.000 | 0.000 | DFT |
| H | P6_3/mmc | −3.3990 | 0.000 | 0.000 | DFT |
| Re | P6_3/mmc | −52.3377 | 0.000 | 0.000 | DFT |
| Ho₂Re₃H₁₈ | C2/c | −12.5398 | −0.215 |  | DFT |

With these settings the crystal lies 45 meV per atom above a mixture of HoH₃, H and Re, so no chemical potentials make it stable. A choice has to be made, and the one made here is to raise every other phase by those 45 meV per atom. The crystal then just touches that mixture, and the potentials can move only as far as the mixture's own can. This describes a metastable crystal that is kept from splitting, and a potential can exceed its pure element's by that much.

Writing Δμ for a potential less the pure element's, the crystal requires 0.0870 Δμ(Ho) + 0.1304 Δμ(Re) + 0.7826 Δμ(H) = −0.215 eV. The region's corners are these, in eV.

| Δμ(Ho) | Δμ(Re) | Phases that it touches |
|---|---|---|
| −2.95 | 0.05 | HoH₃, H, Re |

So the neighbouring phases leave the potentials no room, and there is only one condition, fixed by those rival phases.

### Choosing each defect's site

The small cell has 12 distinct sites, and the widest corners of the atoms' Voronoi cells give 8 distinct voids. Its vectors are (5.151, −3.706, 0.001), (5.151, 3.706, 0.001) and (−1.755, 0.000, 9.418) Å.

| Site | Fractional coordinates | In the small cell | Nearest atom (Å) |
|---|---|---|---|
| Ho1 | 0.593 0.077 0.321 | 4 |  |
| Re1 | 0.394 0.606 0.250 | 2 |  |
| Re2 | 0.109 0.065 0.384 | 4 |  |
| H1 | 0.877 0.962 0.939 | 4 |  |
| H2 | 0.253 0.852 0.866 | 4 |  |
| H3 | 0.153 0.225 0.766 | 4 |  |
| H4 | 0.088 0.330 0.443 | 4 |  |
| H5 | 0.356 0.379 0.670 | 4 |  |
| H6 | 0.330 0.797 0.409 | 4 |  |
| H7 | 0.185 0.549 0.313 | 4 |  |
| H8 | 0.488 0.461 0.391 | 4 |  |
| H9 | 0.342 0.103 0.482 | 4 |  |
| void 1 | 0.742 0.484 0.499 | 4 | 1.82 |
| void 2 | 0.885 0.178 0.730 | 4 | 1.75 |
| void 3 | 0.419 0.070 0.124 | 4 | 1.75 |
| void 4 | 0.366 0.634 0.750 | 2 | 1.68 |
| void 5 | 0.574 0.673 0.494 | 4 | 1.65 |
| void 6 | 0.672 0.695 0.608 | 4 | 1.63 |
| void 7 | 0.093 0.992 0.723 | 4 | 1.62 |
| void 8 | 0.365 0.876 0.027 | 4 | 1.6 |

Every vacancy, interstitial and antisite was first relaxed, shaken and neutral, in the potential PET-MAD, with the far atoms held, and the lowest site of each kind went on to DFT. Cations and anions were put on one another's sites only where their electronegativities are close. The table gives the energy that it returned for each, in eV, with a star where the relaxation hadn't ended. The perfect supercell's was −448.183.

| Defect | Sites | Chosen |
|---|---|---|
| Ho vacancy | Ho1 −441.123 | Ho1 |
| Ho interstitial | void 1 −453.365; void 2 −449.709*; void 3 −453.334*; void 4 −449.555*; void 5 −453.377; void 6 −453.366; void 7 −452.936*; void 8 −453.354 | void 5 |
| Ho-on-Re antisite | Re1 −435.852*; Re2 −438.159* | Re2 |
| Re vacancy | Re1 −434.589*; Re2 −435.437* | Re2 |
| Re interstitial | void 1 −457.316; void 2 −456.823*; void 3 −456.862*; void 4 −455.704; void 5 −457.474*; void 6 −456.918*; void 7 −455.567*; void 8 −456.621 | void 5 |
| Re-on-Ho antisite | Ho1 −451.183 | Ho1 |
| Re-on-H antisite | H1 −453.853; H2 −453.976; H3 −453.469*; H4 −453.411*; H5 −453.146; H6 −452.988*; H7 −453.220; H8 −453.308*; H9 −452.504 | H2 |
| H vacancy | H1 −443.663; H2 −444.205; H3 −444.165; H4 −444.196; H5 −443.901*; H6 −444.202*; H7 −444.024; H8 −444.012; H9 −444.198 | H2 |
| H interstitial | void 1 −451.380*; void 2 −451.664; void 3 −449.687*; void 4 −451.376; void 5 −451.356*; void 6 −451.445; void 7 −451.773; void 8 −451.463 | void 7 |
| H-on-Re antisite | Re1 −438.429*; Re2 −437.749* | Re1 |

Together these 50 relaxations took 3 min of wall time on 60 CPU cores.

As a check on that choice, the same relaxations were made in PET-OMat. The two potentials move the perfect crystal's atoms from DFT's places by 0.18 and 0.09 Å (root mean square). Where the second prefers another site, that one went to DFT too, and the lower energy counts.

| Defect | Sites |
|---|---|
| Ho vacancy | Ho1 −433.368 |
| Ho interstitial | void 1 −447.640; void 2 −443.455*; void 3 −447.612*; void 4 −446.430*; void 5 −447.661; void 6 −447.698; void 7 −445.284*; void 8 −447.623 |
| Ho-on-Re antisite | Re1 −432.942; Re2 −433.745 |
| Re vacancy | Re1 −426.854*; Re2 −428.815 |
| Re interstitial | void 1 −451.116; void 2 −449.656*; void 3 −450.377; void 4 −449.111*; void 5 −451.337; void 6 −451.183*; void 7 −449.793*; void 8 −451.094 |
| Re-on-Ho antisite | Ho1 −443.193 |
| Re-on-H antisite | H1 −447.416*; H2 −447.990; H3 −446.964*; H4 −447.654; H5 −447.558; H6 −447.371*; H7 −447.079; H8 −447.660; H9 −447.117* |
| H vacancy | H1 −437.739; H2 −438.080; H3 −438.079; H4 −438.074; H5 −437.705; H6 −438.077; H7 −437.802; H8 −437.695; H9 −438.073 |
| H interstitial | void 1 −443.895*; void 2 −444.711; void 3 −444.058; void 4 −444.573; void 5 −444.551; void 6 −444.726; void 7 −444.748; void 8 −444.718 |
| H-on-Re antisite | Re1 −429.254*; Re2 −431.501 |

Together these 50 relaxations took 3 min of wall time on 60 CPU cores.

### The defects, one by one

Each energy's error bar adds these in quadrature, in this order: its change with the second sampling of k, and the energy that the optimiser still expected to gain, or that of the last three steps where a large force was left. The sum goes up to the next 0.01 eV, unless it's within 0.003 eV of the one below, and is never under 0.01 eV. In VASP's lines F is the free energy and E0 the energy without smearing, which is the one used, and the count of steps starts again whenever the program did.

#### The Ho vacancy, on site Ho1

##### Charge 0

VASP printed this energy after each step of the relaxation, in eV, and then these last iterations.

```
   1 F= -.11150264E+04 E0= -.11149914E+04  d E =-.700599E-01
   1 F= -.11142595E+04 E0= -.11142272E+04  d E =-.111426E+04
   2 F= -.11154275E+04 E0= -.11153952E+04  d E =-.111543E+04
   3 F= -.11156452E+04 E0= -.11156155E+04  d E =-.111565E+04
   4 F= -.11157130E+04 E0= -.11156822E+04  d E =-.111571E+04
   5 F= -.11157995E+04 E0= -.11157683E+04  d E =-.111580E+04
   6 F= -.11158111E+04 E0= -.11157803E+04  d E =-.111581E+04
   7 F= -.11158758E+04 E0= -.11158444E+04  d E =-.111588E+04
   8 F= -.11158782E+04 E0= -.11158462E+04  d E =-.111588E+04
   9 F= -.11159275E+04 E0= -.11158955E+04  d E =-.111593E+04
  10 F= -.11159004E+04 E0= -.11158682E+04  d E =-.111590E+04
  11 F= -.11159507E+04 E0= -.11159186E+04  d E =-.111595E+04
  12 F= -.11159638E+04 E0= -.11159314E+04  d E =-.111596E+04
  13 F= -.11159685E+04 E0= -.11159359E+04  d E =-.111597E+04
  14 F= -.11159741E+04 E0= -.11159416E+04  d E =-.111597E+04
  15 F= -.11159752E+04 E0= -.11159427E+04  d E =-.111598E+04
  16 F= -.11159775E+04 E0= -.11159450E+04  d E =-.111598E+04
  17 F= -.11159787E+04 E0= -.11159462E+04  d E =-.111598E+04
  18 F= -.11159825E+04 E0= -.11159500E+04  d E =-.111598E+04
  19 F= -.11159844E+04 E0= -.11159519E+04  d E =-.111598E+04
  20 F= -.11159868E+04 E0= -.11159542E+04  d E =-.111599E+04
  21 F= -.11159873E+04 E0= -.11159548E+04  d E =-.111599E+04
  22 F= -.11159887E+04 E0= -.11159562E+04  d E =-.111599E+04
   1 F= -.11159892E+04 E0= -.11159567E+04  d E =-.649933E-01

       N       E                     dE             d eps       ncg     rms          rms(c)
DAV:   1    -0.111599741677E+04   -0.11160E+04   -0.70216E-01  5310   0.327E+00    0.793E-01
DAV:   2    -0.111599235410E+04    0.50627E-02   -0.84292E-02  6039   0.266E+00    0.124E+00
DAV:   3    -0.111599057489E+04    0.17792E-02   -0.12063E-02  6075   0.964E-01    0.561E-01
DAV:   4    -0.111598955767E+04    0.10172E-02   -0.36111E-03  5625   0.358E-01    0.343E-01
DAV:   5    -0.111598923198E+04    0.32568E-03   -0.14758E-03  3519   0.311E-01    0.276E-01
DAV:   6    -0.111598920597E+04    0.26010E-04   -0.66333E-04  2331   0.271E-01
   1 F= -.11159892E+04 E0= -.11159567E+04  d E =-.649933E-01

  free  energy   TOTEN  =     -1115.98920597 eV
  energy  without entropy=    -1115.92421263  energy(sigma->0) =    -1115.95670930
```

It started from PET-MAD's structure, slightly shaken. In 24 steps F fell by 0.96 eV, E0 ended at −1115.9567 eV, and the largest force ended at 0.117 eV/Å. The relaxation and the second sampling of k took 23 min of wall time on 60 CPU cores.

Its atoms are H 1 to 72, Ho 73 to 79 and Re 80 to 91. These are the relaxed atoms nearest to the defect, and any others that moved far.

| Atom | From the defect (Å) | Offset x, y, z (Å) | Moved (Å) |
|---|---|---|---|
| H47 | 1.76 | 1.09 1.37 −0.17 | 0.95 |
| H9 | 2.01 | 0.03 −1.84 −0.82 | 0.28 |
| H53 | 2.06 | 1.97 −0.30 0.54 | 0.22 |
| H22 | 2.09 | −0.74 −0.69 1.82 | 0.31 |
| H23 | 2.14 | −2.06 0.21 −0.55 | 1.02 |
| H52 | 2.15 | 1.36 −0.42 −1.61 | 0.24 |
| H50 | 2.20 | −1.29 1.77 −0.23 | 0.36 |
| H48 | 2.20 | −1.52 0.78 1.38 | 0.27 |
| H5 | 2.32 | 0.57 −1.96 1.11 | 0.19 |
| H28 | 2.60 | 0.03 −1.03 −2.38 | 0.18 |
| H67 | 2.61 | 0.57 0.21 2.54 | 0.04 |
| H13 | 2.73 | −2.07 −1.77 0.18 | 0.16 |
| H65 | 2.76 | 0.40 2.26 −1.53 | 0.49 |
| H44 | 3.06 | 0.40 3.02 0.31 | 0.46 |
| H40 | 3.30 | −1.62 2.56 1.33 | 0.33 |
| H49 | 3.32 | 2.73 1.87 0.35 | 0.42 |
| H20 | 3.38 | −2.33 −1.56 −1.88 | 0.62 |
| H7 | 3.45 | −3.31 −0.19 0.93 | 0.38 |
| H29 | 5.02 | −4.25 −2.12 −1.60 | 0.41 |
| H8 | 5.06 | −5.00 −0.74 −0.27 | 0.38 |

E_defect − E_perfect = −1115.9567 − (−1153.7859) = 37.829 eV.

With the second sampling of k the same atoms gave this.

```
   1 F= -.11159919E+04 E0= -.11159599E+04  d E =-.640595E-01
```

There the difference is −1115.9598 − (−1153.6663) = 37.706 eV, which is the one used, as that mesh is denser. The error bar is √(0.123² + 0.002²), which is rounded to 0.12 eV.

Against the pure elements, E_f = 37.706 + (−32.633) = 5.07 ± 0.12 eV. It becomes 5.07 + (−2.95) = 2.12 eV when fixed by the rival phases.

#### The Ho interstitial, from void 5

##### Charge 0

VASP printed this energy after each step of the relaxation, in eV, and then these last iterations.

```
   1 F= -.11872013E+04 E0= -.11871822E+04  d E =-.382769E-01
   1 F= -.11863522E+04 E0= -.11863296E+04  d E =-.118635E+04
   2 F= -.11877604E+04 E0= -.11877403E+04  d E =-.118776E+04
   3 F= -.11881548E+04 E0= -.11881336E+04  d E =-.118815E+04
   4 F= -.11880545E+04 E0= -.11880342E+04  d E =-.118805E+04
   5 F= -.11882766E+04 E0= -.11882559E+04  d E =-.118828E+04
   6 F= -.11882556E+04 E0= -.11882359E+04  d E =-.118826E+04
   7 F= -.11883262E+04 E0= -.11883059E+04  d E =-.118833E+04
   8 F= -.11883476E+04 E0= -.11883280E+04  d E =-.118835E+04
   9 F= -.11883546E+04 E0= -.11883352E+04  d E =-.118835E+04
  10 F= -.11883613E+04 E0= -.11883416E+04  d E =-.118836E+04
  11 F= -.11883623E+04 E0= -.11883428E+04  d E =-.118836E+04
  12 F= -.11883667E+04 E0= -.11883472E+04  d E =-.118837E+04
  13 F= -.11883678E+04 E0= -.11883483E+04  d E =-.118837E+04
  14 F= -.11883704E+04 E0= -.11883510E+04  d E =-.118837E+04
  15 F= -.11883705E+04 E0= -.11883510E+04  d E =-.118837E+04
  16 F= -.11883718E+04 E0= -.11883523E+04  d E =-.118837E+04
  17 F= -.11883718E+04 E0= -.11883523E+04  d E =-.118837E+04
  18 F= -.11883725E+04 E0= -.11883531E+04  d E =-.118837E+04
   1 F= -.11883728E+04 E0= -.11883532E+04  d E =-.391872E-01

       N       E                     dE             d eps       ncg     rms          rms(c)
DAV:   1    -0.118837621531E+04   -0.11884E+04   -0.19941E-01  5571   0.197E+00    0.511E-01
DAV:   2    -0.118837508753E+04    0.11278E-02   -0.54420E-02  6390   0.199E+00    0.885E-01
DAV:   3    -0.118837283899E+04    0.22485E-02   -0.12528E-02  6264   0.848E-01    0.428E-01
DAV:   4    -0.118837278949E+04    0.49497E-04   -0.48560E-04  2097   0.227E-01
   1 F= -.11883728E+04 E0= -.11883532E+04  d E =-.391872E-01

  free  energy   TOTEN  =     -1188.37278949 eV
  energy  without entropy=    -1188.33360233  energy(sigma->0) =    -1188.35319591
```

It started from PET-MAD's structure, slightly shaken. In 20 steps F fell by 1.17 eV, E0 ended at −1188.3532 eV, and the largest force ended at 0.103 eV/Å. The relaxation and the second sampling of k took 18 min of wall time on 60 CPU cores.

Its atoms are H 1 to 72, Ho 73 to 81 and Re 82 to 93. These are the relaxed atoms nearest to the defect, and any others that moved far.

| Atom | From the defect (Å) | Offset x, y, z (Å) | Moved (Å) |
|---|---|---|---|
| Ho81 (the defect's) | 0.00 | 0.00 0.00 0.00 |  |
| H63 | 2.17 | −0.23 −0.06 2.15 | 0.64 |
| H54 | 2.17 | 2.16 −0.08 −0.19 | 0.80 |
| H49 | 2.18 | 0.44 1.02 −1.87 | 0.09 |
| H53 | 2.20 | −0.55 −1.11 −1.82 | 0.35 |
| H47 | 2.20 | −1.57 1.00 −1.17 | 0.26 |
| H67 | 2.21 | −2.02 −0.46 0.78 | 0.19 |
| H4 | 2.25 | 1.22 −1.61 −0.98 | 0.31 |
| H10 | 2.32 | −0.54 −2.23 0.36 | 0.02 |
| H62 | 2.32 | −1.19 1.57 1.23 | 0.52 |
| H58 | 2.35 | 1.40 1.88 −0.13 | 0.25 |
| H61 | 2.77 | 1.40 1.28 2.02 | 0.21 |
| Re90 | 2.99 | 2.62 1.16 0.85 | 0.24 |
| Re83 | 2.99 | −0.03 −2.67 −1.35 | 0.13 |
| H68 | 3.67 | −0.80 1.31 3.33 | 0.56 |
| Ho75 | 3.69 | 1.89 −0.71 3.09 | 0.40 |
| H72 | 4.16 | −1.60 −0.61 3.79 | 0.33 |
| H57 | 4.57 | −2.48 1.40 3.58 | 0.32 |

E_defect − E_perfect = −1188.3532 − (−1153.7859) = −34.567 eV.

With the second sampling of k the same atoms gave this.

```
   1 F= -.11883685E+04 E0= -.11883436E+04  d E =-.499342E-01
```

There the difference is −1188.3436 − (−1153.6663) = −34.677 eV, which is the one used, as that mesh is denser. The error bar is √(0.110² + 0.002²), which is rounded to 0.11 eV.

Against the pure elements, E_f = −34.677 − (−32.633) = −2.04 ± 0.11 eV. It becomes −2.04 − (−2.95) = 0.91 eV when fixed by the rival phases.

Another start, from void 6, ended at nearly the same energy, in 18 min of wall time on 60 CPU cores.

```
1 F= -.11883724E+04 E0= -.11883530E+04  d E =-.388341E-01
```

#### The Ho-on-Re antisite, on site Re2

##### Charge 0

VASP printed this energy after each step of the relaxation, in eV, and then these last iterations.

```
   1 F= -.11329478E+04 E0= -.11329335E+04  d E =-.285985E-01
   1 F= -.11335913E+04 E0= -.11335839E+04  d E =-.113359E+04
   2 F= -.11334629E+04 E0= -.11334627E+04  d E =-.113346E+04
   3 F= -.11339370E+04 E0= -.11339346E+04  d E =-.113394E+04
   4 F= -.11341844E+04 E0= -.11341843E+04  d E =-.113418E+04
   5 F= -.11341620E+04 E0= -.11341620E+04  d E =-.113416E+04
   6 F= -.11342881E+04 E0= -.11342881E+04  d E =-.113429E+04
   7 F= -.11342932E+04 E0= -.11342931E+04  d E =-.113429E+04
   8 F= -.11343551E+04 E0= -.11343551E+04  d E =-.113436E+04
   9 F= -.11343566E+04 E0= -.11343566E+04  d E =-.113436E+04
  10 F= -.11343939E+04 E0= -.11343938E+04  d E =-.113439E+04
  11 F= -.11343956E+04 E0= -.11343956E+04  d E =-.113440E+04
  12 F= -.11344287E+04 E0= -.11344287E+04  d E =-.113443E+04
  13 F= -.11344601E+04 E0= -.11344601E+04  d E =-.113446E+04
  14 F= -.11345941E+04 E0= -.11345941E+04  d E =-.113459E+04
  15 F= -.11347252E+04 E0= -.11347252E+04  d E =-.113473E+04
  16 F= -.11348274E+04 E0= -.11348274E+04  d E =-.113483E+04
  17 F= -.11350074E+04 E0= -.11350074E+04  d E =-.113501E+04
  18 F= -.11349843E+04 E0= -.11349843E+04  d E =-.113498E+04
  19 F= -.11351866E+04 E0= -.11351866E+04  d E =-.113519E+04
  20 F= -.11354191E+04 E0= -.11354191E+04  d E =-.113542E+04
  21 F= -.11352840E+04 E0= -.11352840E+04  d E =-.113528E+04
  22 F= -.11355083E+04 E0= -.11355083E+04  d E =-.113551E+04
  23 F= -.11355037E+04 E0= -.11355037E+04  d E =-.113550E+04
  24 F= -.11355362E+04 E0= -.11355362E+04  d E =-.113554E+04
  25 F= -.11355237E+04 E0= -.11355237E+04  d E =-.113552E+04
  26 F= -.11355519E+04 E0= -.11355519E+04  d E =-.113555E+04
  27 F= -.11355400E+04 E0= -.11355400E+04  d E =-.113554E+04
  28 F= -.11355592E+04 E0= -.11355592E+04  d E =-.113556E+04
  29 F= -.11355527E+04 E0= -.11355527E+04  d E =-.113555E+04
  30 F= -.11355635E+04 E0= -.11355635E+04  d E =-.113556E+04
  31 F= -.11355604E+04 E0= -.11355604E+04  d E =-.113556E+04
  32 F= -.11355658E+04 E0= -.11355658E+04  d E =-.113557E+04
  33 F= -.11355648E+04 E0= -.11355648E+04  d E =-.113556E+04
  34 F= -.11355678E+04 E0= -.11355678E+04  d E =-.113557E+04
   1 F= -.11355678E+04 E0= -.11355678E+04  d E =-.389651E-05

       N       E                     dE             d eps       ncg     rms          rms(c)
DAV:   1    -0.113558048912E+04   -0.11356E+04   -0.13326E+00  5172   0.443E+00    0.103E+00
DAV:   2    -0.113557154864E+04    0.89405E-02   -0.12854E-01  6279   0.233E+00    0.977E-01
DAV:   3    -0.113556966242E+04    0.18862E-02   -0.16833E-02  6360   0.793E-01    0.738E-01
DAV:   4    -0.113556839652E+04    0.12659E-02   -0.36775E-03  4191   0.474E-01    0.551E-01
DAV:   5    -0.113556769477E+04    0.70175E-03   -0.83304E-03  6081   0.518E-01    0.219E-01
DAV:   6    -0.113556775487E+04   -0.60102E-04   -0.93277E-04  3489   0.235E-01
   1 F= -.11355678E+04 E0= -.11355678E+04  d E =-.389651E-05

  free  energy   TOTEN  =     -1135.56775487 eV
  energy  without entropy=    -1135.56775097  energy(sigma->0) =    -1135.56775292
```

It started from PET-MAD's structure, slightly shaken. In 36 steps F fell by 2.62 eV, E0 ended at −1135.5677 eV, and the largest force ended at 0.088 eV/Å. The relaxation and the second sampling of k took 23 min of wall time on 60 CPU cores.

Its atoms are H 1 to 72, Ho 73 to 81 and Re 82 to 92. These are the relaxed atoms nearest to the defect, and any others that moved far.

| Atom | From the defect (Å) | Offset x, y, z (Å) | Moved (Å) |
|---|---|---|---|
| Ho81 (the defect's) | 0.00 | 0.00 0.00 0.00 | 0.52 |
| H48 | 2.06 | 1.54 −0.51 1.26 | 0.23 |
| H50 | 2.09 | 1.78 0.14 −1.09 | 0.29 |
| H40 | 2.12 | 1.16 1.77 0.19 | 0.71 |
| H41 | 2.13 | −1.99 0.41 0.64 | 0.52 |
| H46 | 2.14 | −0.26 0.92 1.91 | 0.21 |
| H17 | 2.16 | −0.35 1.55 −1.47 | 1.59 |
| H7 | 2.25 | −0.03 −2.17 0.61 | 0.75 |
| H45 | 2.36 | −2.05 0.14 −1.16 | 0.26 |
| H23 | 2.45 | 1.10 −1.92 −1.03 | 0.66 |
| H8 | 2.51 | −1.77 −1.74 −0.38 | 0.14 |
| H33 | 2.70 | −0.53 −1.36 −2.28 | 0.38 |
| H15 | 2.81 | −1.43 −0.88 2.25 | 0.32 |
| Re82 | 2.85 | −0.44 −2.64 −0.97 | 0.30 |
| Re91 | 2.89 | −1.19 0.48 −2.59 | 0.31 |
| Ho73 | 3.44 | −2.42 2.35 −0.64 | 0.34 |
| H13 | 3.60 | 0.50 3.55 −0.31 | 0.71 |
| H11 | 3.71 | −1.22 −3.50 0.24 | 0.42 |
| H64 | 3.97 | −2.67 1.19 −2.69 | 0.60 |
| H16 | 3.98 | −1.28 2.01 −3.19 | 1.17 |
| H37 | 4.37 | −0.51 0.66 −4.29 | 0.36 |
| H59 | 5.00 | −4.14 2.06 −1.91 | 0.31 |

These pairs are much closer than any of their kind in the perfect crystal: Ho–Ho at 3.29 Å.

E_defect − E_perfect = −1135.5677 − (−1153.7859) = 18.218 eV.

With the second sampling of k the same atoms gave this.

```
   1 F= -.11355188E+04 E0= -.11355068E+04  d E =-.238863E-01
```

There the difference is −1135.5068 − (−1153.6663) = 18.159 eV, which is the one used, as that mesh is denser. The error bar is √(0.059² + 0.002²), which is rounded to 0.06 eV.

Against the pure elements, E_f = 18.159 − (−32.633) + (−52.338) = −1.55 ± 0.06 eV. It becomes −1.55 − (−2.95) + (0.05) = 1.45 eV when fixed by the rival phases.

#### The Re vacancy, on site Re2

##### Charge 0

VASP printed this energy after each step of the relaxation, in eV, and then these last iterations.

```
   1 F= -.10987349E+04 E0= -.10987049E+04  d E =-.598790E-01
   1 F= -.10978653E+04 E0= -.10978348E+04  d E =-.109787E+04
   2 F= -.10992087E+04 E0= -.10991779E+04  d E =-.109921E+04
   3 F= -.10996631E+04 E0= -.10996312E+04  d E =-.109966E+04
   4 F= -.10995735E+04 E0= -.10995406E+04  d E =-.109957E+04
   5 F= -.10998494E+04 E0= -.10998163E+04  d E =-.109985E+04
   6 F= -.10998643E+04 E0= -.10998297E+04  d E =-.109986E+04
   7 F= -.10999458E+04 E0= -.10999101E+04  d E =-.109995E+04
   8 F= -.10999057E+04 E0= -.10998696E+04  d E =-.109991E+04
   9 F= -.10999826E+04 E0= -.10999471E+04  d E =-.109998E+04
  10 F= -.11000138E+04 E0= -.10999781E+04  d E =-.110001E+04
  11 F= -.11000398E+04 E0= -.11000032E+04  d E =-.110004E+04
  12 F= -.11000357E+04 E0= -.10999985E+04  d E =-.110004E+04
  13 F= -.11000552E+04 E0= -.11000179E+04  d E =-.110006E+04
  14 F= -.11000564E+04 E0= -.11000192E+04  d E =-.110006E+04
  15 F= -.11000735E+04 E0= -.11000363E+04  d E =-.110007E+04
  16 F= -.11000683E+04 E0= -.11000308E+04  d E =-.110007E+04
  17 F= -.11000831E+04 E0= -.11000458E+04  d E =-.110008E+04
  18 F= -.11000797E+04 E0= -.11000424E+04  d E =-.110008E+04
  19 F= -.11000925E+04 E0= -.11000552E+04  d E =-.110009E+04
  20 F= -.11000901E+04 E0= -.11000528E+04  d E =-.110009E+04
  21 F= -.11000975E+04 E0= -.11000602E+04  d E =-.110010E+04
  22 F= -.11000958E+04 E0= -.11000587E+04  d E =-.110010E+04
  23 F= -.11001006E+04 E0= -.11000633E+04  d E =-.110010E+04
  24 F= -.11000984E+04 E0= -.11000611E+04  d E =-.110010E+04
  25 F= -.11001025E+04 E0= -.11000654E+04  d E =-.110010E+04
   1 F= -.11001013E+04 E0= -.11000646E+04  d E =-.733914E-01

       N       E                     dE             d eps       ncg     rms          rms(c)
...
DAV:   2    -0.110012469857E+04   -0.97719E-02   -0.31652E-01  6030   0.338E+00    0.192E+00
DAV:   3    -0.110010251292E+04    0.22186E-01   -0.22508E-01  5949   0.234E+00    0.806E-01
DAV:   4    -0.110010253530E+04   -0.22374E-04   -0.11730E-02  5607   0.846E-01    0.561E-01
DAV:   5    -0.110010163283E+04    0.90247E-03   -0.50468E-03  4437   0.500E-01    0.481E-01
DAV:   6    -0.110010134475E+04    0.28808E-03   -0.65353E-03  5490   0.488E-01    0.208E-01
DAV:   7    -0.110010128342E+04    0.61330E-04   -0.10425E-03  2907   0.270E-01
   1 F= -.11001013E+04 E0= -.11000646E+04  d E =-.733914E-01

  free  energy   TOTEN  =     -1100.10128342 eV
  energy  without entropy=    -1100.02789197  energy(sigma->0) =    -1100.06458769
```

It started from PET-MAD's structure, slightly shaken. In 27 steps F fell by 1.37 eV, E0 ended at −1100.0646 eV, and the largest force ended at 0.190 eV/Å. The relaxation and the second sampling of k took 35 min of wall time on 60 CPU cores.

Its atoms are H 1 to 72, Ho 73 to 80 and Re 81 to 91. These are the relaxed atoms nearest to the defect, and any others that moved far.

| Atom | From the defect (Å) | Offset x, y, z (Å) | Moved (Å) |
|---|---|---|---|
| H40 | 1.26 | 1.08 −0.05 0.64 | 1.12 |
| H50 | 1.33 | −0.38 0.41 −1.21 | 1.71 |
| H7 | 1.56 | −0.03 −1.56 0.03 | 0.42 |
| H46 | 1.67 | −0.69 0.32 1.49 | 0.39 |
| H17 | 1.89 | 0.21 1.87 −0.13 | 0.58 |
| H48 | 2.02 | 1.71 −0.06 1.07 | 0.84 |
| H41 | 2.26 | −2.16 −0.28 0.60 | 0.37 |
| H23 | 2.67 | 0.86 −1.75 −1.82 | 0.44 |
| Ho73 | 2.79 | −1.89 2.02 −0.33 | 0.66 |
| H8 | 2.82 | −1.94 −1.97 −0.57 | 0.32 |
| Re81 | 2.92 | −0.52 −2.58 −1.27 | 0.23 |
| H45 | 2.94 | −2.58 0.12 −1.40 | 0.22 |
| Re90 | 2.94 | −1.36 0.15 −2.60 | 0.16 |
| H66 | 3.09 | 0.49 −0.01 −3.05 | 0.14 |
| H11 | 3.52 | −0.94 −3.38 0.14 | 0.36 |
| H65 | 3.55 | 2.95 0.06 −1.96 | 0.31 |
| H13 | 3.59 | 0.79 −3.45 −0.65 | 0.32 |
| H20 | 4.29 | 0.03 −3.35 −2.68 | 0.35 |
| H49 | 4.89 | −4.87 −0.03 −0.45 | 0.30 |
| H59 | 5.02 | −4.53 1.31 −1.73 | 0.32 |

These pairs are much closer than any of their kind in the perfect crystal: H–H at 0.76 Å.

E_defect − E_perfect = −1100.0646 − (−1153.7859) = 53.721 eV.

With the second sampling of k the same atoms gave this.

```
   1 F= -.11000991E+04 E0= -.11000669E+04  d E =-.645048E-01
```

There the difference is −1100.0669 − (−1153.6663) = 53.599 eV, which is the one used, as that mesh is denser. The error bar is √(0.122² + 0.004²), which is rounded to 0.12 eV.

Against the pure elements, E_f = 53.599 + (−52.338) = 1.26 ± 0.12 eV. It becomes 1.26 + (0.05) = 1.31 eV when fixed by the rival phases.

#### The Re interstitial, from void 5

##### Charge 0

VASP printed this energy after each step of the relaxation, in eV, and then these last iterations.

```
   1 F= -.12014423E+04 E0= -.12014197E+04  d E =-.451939E-01
   1 F= -.12023222E+04 E0= -.12022971E+04  d E =-.120232E+04
   2 F= -.12021837E+04 E0= -.12021556E+04  d E =-.120218E+04
   3 F= -.12028548E+04 E0= -.12028289E+04  d E =-.120285E+04
   4 F= -.12026946E+04 E0= -.12026687E+04  d E =-.120269E+04
   5 F= -.12029848E+04 E0= -.12029593E+04  d E =-.120298E+04
   6 F= -.12030865E+04 E0= -.12030607E+04  d E =-.120309E+04
   7 F= -.12030997E+04 E0= -.12030746E+04  d E =-.120310E+04
   8 F= -.12031475E+04 E0= -.12031230E+04  d E =-.120315E+04
   9 F= -.12031563E+04 E0= -.12031306E+04  d E =-.120316E+04
  10 F= -.12031922E+04 E0= -.12031670E+04  d E =-.120319E+04
  11 F= -.12031726E+04 E0= -.12031468E+04  d E =-.120317E+04
  12 F= -.12032132E+04 E0= -.12031872E+04  d E =-.120321E+04
  13 F= -.12032067E+04 E0= -.12031806E+04  d E =-.120321E+04
  14 F= -.12032205E+04 E0= -.12031942E+04  d E =-.120322E+04
  15 F= -.12032131E+04 E0= -.12031868E+04  d E =-.120321E+04
  16 F= -.12032228E+04 E0= -.12031966E+04  d E =-.120322E+04
  17 F= -.12032208E+04 E0= -.12031945E+04  d E =-.120322E+04
  18 F= -.12032241E+04 E0= -.12031978E+04  d E =-.120322E+04
   1 F= -.12032232E+04 E0= -.12031970E+04  d E =-.523631E-01

       N       E                     dE             d eps       ncg     rms          rms(c)
...
DAV:   2    -0.120323096934E+04    0.28833E-02   -0.85019E-02  6390   0.288E+00    0.136E+00
DAV:   3    -0.120322379693E+04    0.71724E-02   -0.18215E-02  6300   0.161E+00    0.592E-01
DAV:   4    -0.120322355969E+04    0.23724E-03   -0.36756E-03  5364   0.476E-01    0.448E-01
DAV:   5    -0.120322301777E+04    0.54192E-03   -0.23934E-03  3951   0.337E-01    0.327E-01
DAV:   6    -0.120322314200E+04   -0.12423E-03   -0.32148E-03  5031   0.293E-01    0.180E-01
DAV:   7    -0.120322315710E+04   -0.15107E-04   -0.17948E-04  2151   0.143E-01
   1 F= -.12032232E+04 E0= -.12031970E+04  d E =-.523631E-01

  free  energy   TOTEN  =     -1203.22315710 eV
  energy  without entropy=    -1203.17079396  energy(sigma->0) =    -1203.19697553
```

It started from PET-MAD's structure, slightly shaken. In 20 steps F fell by 1.78 eV, E0 ended at −1203.1970 eV, and the largest force ended at 0.120 eV/Å. The relaxation and the second sampling of k took 18 min of wall time on 60 CPU cores.

Its atoms are H 1 to 72, Ho 73 to 80 and Re 81 to 93. These are the relaxed atoms nearest to the defect, and any others that moved far.

| Atom | From the defect (Å) | Offset x, y, z (Å) | Moved (Å) |
|---|---|---|---|
| Re93 (the defect's) | 0.00 | 0.00 0.00 0.00 |  |
| H54 | 1.66 | 1.37 −0.44 −0.81 | 1.62 |
| H49 | 1.79 | 0.25 0.94 −1.50 | 0.31 |
| H58 | 1.80 | 0.88 1.52 0.38 | 0.37 |
| H53 | 1.84 | −0.92 −1.22 −1.01 | 0.12 |
| H47 | 1.85 | −1.51 0.75 −0.76 | 0.24 |
| H63 | 1.89 | −0.46 −0.74 1.67 | 0.42 |
| H4 | 1.92 | 0.51 −1.85 0.05 | 0.39 |
| H62 | 1.94 | −1.27 1.00 1.08 | 0.36 |
| Re89 | 2.90 | 2.36 1.04 1.32 | 0.04 |
| H15 | 2.93 | 2.50 −0.68 1.37 | 0.24 |
| H67 | 2.93 | −2.60 −0.92 0.99 | 0.16 |
| H41 | 2.94 | 2.83 0.70 −0.42 | 0.16 |
| H43 | 2.99 | −1.03 2.73 −0.66 | 0.21 |
| H68 | 3.37 | −0.67 0.74 3.22 | 0.32 |
| H42 | 3.63 | −3.08 1.01 1.64 | 0.30 |
| H57 | 4.50 | −2.42 1.02 3.66 | 0.31 |

E_defect − E_perfect = −1203.1970 − (−1153.7859) = −49.411 eV.

With the second sampling of k the same atoms gave this.

```
   1 F= -.12032069E+04 E0= -.12031801E+04  d E =-.536847E-01
```

There the difference is −1203.1801 − (−1153.6663) = −49.514 eV, which is the one used, as that mesh is denser. The error bar is √(0.103² + 0.003²), which is rounded to 0.10 eV.

Against the pure elements, E_f = −49.514 − (−52.338) = 2.82 ± 0.10 eV. It becomes 2.82 − (0.05) = 2.78 eV when fixed by the rival phases.

#### The Re-on-Ho antisite, on site Ho1

##### Charge 0

VASP printed this energy after each step of the relaxation, in eV, and then these last iterations.

```
   1 F= -.11643446E+04 E0= -.11643255E+04  d E =-.381422E-01
   1 F= -.11636819E+04 E0= -.11636648E+04  d E =-.116368E+04
   2 F= -.11650769E+04 E0= -.11650593E+04  d E =-.116508E+04
   3 F= -.11655600E+04 E0= -.11655481E+04  d E =-.116556E+04
   4 F= -.11655239E+04 E0= -.11655112E+04  d E =-.116552E+04
   5 F= -.11657211E+04 E0= -.11657087E+04  d E =-.116572E+04
   6 F= -.11657952E+04 E0= -.11657823E+04  d E =-.116580E+04
   7 F= -.11658119E+04 E0= -.11658001E+04  d E =-.116581E+04
   8 F= -.11658535E+04 E0= -.11658426E+04  d E =-.116585E+04
   9 F= -.11658770E+04 E0= -.11658651E+04  d E =-.116588E+04
  10 F= -.11658953E+04 E0= -.11658834E+04  d E =-.116590E+04
  11 F= -.11659111E+04 E0= -.11659003E+04  d E =-.116591E+04
  12 F= -.11659261E+04 E0= -.11659160E+04  d E =-.116593E+04
  13 F= -.11659348E+04 E0= -.11659245E+04  d E =-.116593E+04
  14 F= -.11659443E+04 E0= -.11659347E+04  d E =-.116594E+04
  15 F= -.11659507E+04 E0= -.11659417E+04  d E =-.116595E+04
  16 F= -.11659538E+04 E0= -.11659452E+04  d E =-.116595E+04
  17 F= -.11659576E+04 E0= -.11659490E+04  d E =-.116596E+04
  18 F= -.11659597E+04 E0= -.11659513E+04  d E =-.116596E+04
  19 F= -.11659620E+04 E0= -.11659539E+04  d E =-.116596E+04
  20 F= -.11659628E+04 E0= -.11659548E+04  d E =-.116596E+04
  21 F= -.11659638E+04 E0= -.11659556E+04  d E =-.116596E+04
  22 F= -.11659645E+04 E0= -.11659563E+04  d E =-.116596E+04
   1 F= -.11659648E+04 E0= -.11659567E+04  d E =-.162435E-01

       N       E                     dE             d eps       ncg     rms          rms(c)
DAV:   1    -0.116597242143E+04   -0.11660E+04   -0.55241E-01  5232   0.281E+00    0.829E-01
DAV:   2    -0.116597151387E+04    0.90756E-03   -0.13713E-01  6177   0.299E+00    0.140E+00
DAV:   3    -0.116596512898E+04    0.63849E-02   -0.36717E-02  6150   0.144E+00    0.518E-01
DAV:   4    -0.116596507744E+04    0.51543E-04   -0.25644E-03  4197   0.388E-01    0.497E-01
DAV:   5    -0.116596482579E+04    0.25164E-03   -0.48907E-03  4701   0.335E-01    0.231E-01
DAV:   6    -0.116596484524E+04   -0.19449E-04   -0.16136E-03  3225   0.308E-01
   1 F= -.11659648E+04 E0= -.11659567E+04  d E =-.162435E-01

  free  energy   TOTEN  =     -1165.96484524 eV
  energy  without entropy=    -1165.94860178  energy(sigma->0) =    -1165.95672351
```

It started from PET-MAD's structure, slightly shaken. In 24 steps F fell by 1.62 eV, E0 ended at −1165.9567 eV, and the largest force ended at 0.100 eV/Å. The relaxation and the second sampling of k took 21 min of wall time on 60 CPU cores.

Its atoms are H 1 to 72, Ho 73 to 79 and Re 80 to 92. These are the relaxed atoms nearest to the defect, and any others that moved far.

| Atom | From the defect (Å) | Offset x, y, z (Å) | Moved (Å) |
|---|---|---|---|
| Re86 (the defect's) | 0.00 | 0.00 0.00 0.00 | 0.30 |
| H23 | 1.76 | −1.43 −0.21 −1.00 | 0.42 |
| H22 | 1.79 | −0.56 −0.55 1.61 | 0.70 |
| H9 | 1.84 | −0.09 −1.82 −0.26 | 0.30 |
| H50 | 1.86 | −1.16 1.45 −0.12 | 0.41 |
| H47 | 1.88 | 0.93 1.46 0.71 | 0.63 |
| H53 | 1.94 | 1.82 −0.20 0.65 | 0.34 |
| H52 | 2.02 | 1.26 −0.07 −1.58 | 0.28 |
| Re84 | 2.64 | 1.07 −1.79 −1.63 | 0.11 |
| H65 | 2.67 | 0.45 2.26 −1.33 | 0.40 |
| H28 | 2.68 | 0.03 −0.86 −2.53 | 0.34 |
| H48 | 2.69 | −1.43 1.14 1.97 | 0.17 |
| H5 | 2.88 | 0.76 −2.31 1.55 | 0.36 |
| H13 | 2.92 | −2.10 −1.96 0.53 | 0.25 |
| H18 | 3.40 | −0.90 −2.30 2.33 | 0.33 |
| H4 | 3.81 | 3.56 −0.60 1.20 | 0.30 |

E_defect − E_perfect = −1165.9567 − (−1153.7859) = −12.171 eV.

With the second sampling of k the same atoms gave this.

```
   1 F= -.11659478E+04 E0= -.11659362E+04  d E =-.231874E-01
```

There the difference is −1165.9362 − (−1153.6663) = −12.270 eV, which is the one used, as that mesh is denser. The error bar is √(0.099² + 0.002²), which is rounded to 0.10 eV.

Against the pure elements, E_f = −12.270 + (−32.633) − (−52.338) = 7.44 ± 0.10 eV. It becomes 7.44 + (−2.95) − (0.05) = 4.44 eV when fixed by the rival phases.

#### The Re-on-H antisite, on site H2

##### Charge 0

VASP printed this energy after each step of the relaxation, in eV, and then these last iterations.

```
   1 F= -.11988598E+04 E0= -.11988436E+04  d E =-.324064E-01
   1 F= -.11992904E+04 E0= -.11992786E+04  d E =-.119929E+04
   2 F= -.11993040E+04 E0= -.11992945E+04  d E =-.119930E+04
   3 F= -.11997160E+04 E0= -.11997075E+04  d E =-.119972E+04
   4 F= -.11995091E+04 E0= -.11995000E+04  d E =-.119951E+04
   5 F= -.11998093E+04 E0= -.11998005E+04  d E =-.119981E+04
   6 F= -.11998283E+04 E0= -.11998193E+04  d E =-.119983E+04
   7 F= -.11998680E+04 E0= -.11998587E+04  d E =-.119987E+04
   8 F= -.11998769E+04 E0= -.11998675E+04  d E =-.119988E+04
   9 F= -.11999037E+04 E0= -.11998940E+04  d E =-.119990E+04
  10 F= -.11999062E+04 E0= -.11998961E+04  d E =-.119991E+04
  11 F= -.11999287E+04 E0= -.11999186E+04  d E =-.119993E+04
  12 F= -.11999280E+04 E0= -.11999179E+04  d E =-.119993E+04
  13 F= -.11999450E+04 E0= -.11999348E+04  d E =-.119994E+04
  14 F= -.11999427E+04 E0= -.11999327E+04  d E =-.119994E+04
  15 F= -.11999535E+04 E0= -.11999435E+04  d E =-.119995E+04
  16 F= -.11999547E+04 E0= -.11999445E+04  d E =-.119995E+04
  17 F= -.11999612E+04 E0= -.11999511E+04  d E =-.119996E+04
  18 F= -.11999661E+04 E0= -.11999559E+04  d E =-.119997E+04
  19 F= -.11999761E+04 E0= -.11999655E+04  d E =-.119998E+04
  20 F= -.11999835E+04 E0= -.11999718E+04  d E =-.119998E+04
  21 F= -.11999945E+04 E0= -.11999825E+04  d E =-.119999E+04
  22 F= -.11999994E+04 E0= -.11999869E+04  d E =-.120000E+04
  23 F= -.12000067E+04 E0= -.11999936E+04  d E =-.120001E+04
  24 F= -.12000092E+04 E0= -.11999958E+04  d E =-.120001E+04
  25 F= -.12000114E+04 E0= -.11999980E+04  d E =-.120001E+04
  26 F= -.12000125E+04 E0= -.11999987E+04  d E =-.120001E+04
  27 F= -.12000136E+04 E0= -.11999997E+04  d E =-.120001E+04
   1 F= -.12000137E+04 E0= -.11999998E+04  d E =-.277049E-01

       N       E                     dE             d eps       ncg     rms          rms(c)
DAV:   1    -0.120001988889E+04   -0.12000E+04   -0.41686E-01  5325   0.248E+00    0.751E-01
DAV:   2    -0.120001727865E+04    0.26102E-02   -0.49956E-02  6243   0.264E+00    0.126E+00
DAV:   3    -0.120001407703E+04    0.32016E-02   -0.91621E-03  6126   0.113E+00    0.516E-01
DAV:   4    -0.120001388895E+04    0.18808E-03   -0.51802E-04  2931   0.317E-01    0.464E-01
DAV:   5    -0.120001361260E+04    0.27635E-03   -0.25342E-03  4011   0.296E-01    0.243E-01
DAV:   6    -0.120001365629E+04   -0.43681E-04   -0.12970E-03  2877   0.229E-01
   1 F= -.12000137E+04 E0= -.11999998E+04  d E =-.277049E-01

  free  energy   TOTEN  =     -1200.01365629 eV
  energy  without entropy=    -1199.98595134  energy(sigma->0) =    -1199.99980382
```

It started from PET-MAD's structure, slightly shaken. In 29 steps F fell by 1.15 eV, E0 ended at −1199.9998 eV, and the largest force ended at 0.108 eV/Å. The relaxation and the second sampling of k took 18 min of wall time on 60 CPU cores.

Its atoms are H 1 to 71, Ho 72 to 79 and Re 80 to 92. These are the relaxed atoms nearest to the defect, and any others that moved far.

| Atom | From the defect (Å) | Offset x, y, z (Å) | Moved (Å) |
|---|---|---|---|
| Re86 (the defect's) | 0.00 | 0.00 0.00 0.00 | 1.42 |
| H58 | 1.78 | 0.01 −0.08 1.78 | 0.07 |
| H35 | 1.81 | 1.29 0.98 −0.81 | 0.49 |
| H68 | 1.84 | −1.68 −0.11 0.74 | 0.43 |
| H63 | 1.86 | 1.76 −0.51 0.32 | 0.31 |
| H56 | 1.91 | −1.20 −1.30 −0.72 | 0.27 |
| H67 | 1.91 | 0.59 −1.21 −1.36 | 0.25 |
| H30 | 1.92 | −0.20 1.75 0.77 | 0.23 |
| Re83 | 2.53 | 0.13 2.31 −1.02 | 0.09 |
| Re84 | 3.04 | −2.07 1.91 1.16 | 0.17 |
| Ho78 | 3.05 | −2.48 0.42 −1.72 | 0.12 |
| Re87 | 3.05 | −1.58 −0.65 2.52 | 0.16 |
| H1 | 3.07 | −1.70 2.52 −0.44 | 0.09 |
| H55 | 3.08 | −1.31 −2.14 1.78 | 0.95 |
| H64 | 3.57 | −2.89 −1.29 1.65 | 0.34 |

E_defect − E_perfect = −1199.9998 − (−1153.7859) = −46.214 eV.

With the second sampling of k the same atoms gave this.

```
   1 F= -.12000064E+04 E0= -.11999852E+04  d E =-.423522E-01
```

There the difference is −1199.9852 − (−1153.6663) = −46.319 eV, which is the one used, as that mesh is denser. The error bar is √(0.105² + 0.002²), which is rounded to 0.11 eV.

Against the pure elements, E_f = −46.319 − (−52.338) + (−3.399) = 2.62 ± 0.11 eV. It becomes 2.62 − (0.05) + (0.05) = 2.62 eV when fixed by the rival phases.

#### The H vacancy, on site H2

##### Charge 0

VASP printed this energy after each step of the relaxation, in eV, and then these last iterations.

```
   1 F= -.11492964E+04 E0= -.11492651E+04  d E =-.624252E-01
   1 F= -.11489240E+04 E0= -.11488951E+04  d E =-.114892E+04
   2 F= -.11495461E+04 E0= -.11495185E+04  d E =-.114955E+04
   3 F= -.11496868E+04 E0= -.11496628E+04  d E =-.114969E+04
   4 F= -.11496791E+04 E0= -.11496552E+04  d E =-.114968E+04
   5 F= -.11497189E+04 E0= -.11496961E+04  d E =-.114972E+04
   6 F= -.11497137E+04 E0= -.11496910E+04  d E =-.114971E+04
   7 F= -.11497453E+04 E0= -.11497224E+04  d E =-.114975E+04
   8 F= -.11497363E+04 E0= -.11497142E+04  d E =-.114974E+04
   9 F= -.11497533E+04 E0= -.11497313E+04  d E =-.114975E+04
  10 F= -.11497443E+04 E0= -.11497227E+04  d E =-.114974E+04
  11 F= -.11497605E+04 E0= -.11497388E+04  d E =-.114976E+04
  12 F= -.11497563E+04 E0= -.11497347E+04  d E =-.114976E+04
  13 F= -.11497638E+04 E0= -.11497425E+04  d E =-.114976E+04
  14 F= -.11497615E+04 E0= -.11497404E+04  d E =-.114976E+04
  15 F= -.11497657E+04 E0= -.11497447E+04  d E =-.114977E+04
  16 F= -.11497636E+04 E0= -.11497427E+04  d E =-.114976E+04
  17 F= -.11497668E+04 E0= -.11497461E+04  d E =-.114977E+04
  18 F= -.11497660E+04 E0= -.11497451E+04  d E =-.114977E+04
   1 F= -.11497672E+04 E0= -.11497465E+04  d E =-.412969E-01

       N       E                     dE             d eps       ncg     rms          rms(c)
DAV:   1    -0.114976868515E+04   -0.11498E+04   -0.13129E-01  5079   0.132E+00    0.410E-01
DAV:   2    -0.114976831988E+04    0.36527E-03   -0.27445E-02  6060   0.128E+00    0.611E-01
DAV:   3    -0.114976724406E+04    0.10758E-02   -0.59774E-03  4206   0.622E-01    0.211E-01
DAV:   4    -0.114976716843E+04    0.75631E-04   -0.12847E-03  3000   0.180E-01
   1 F= -.11497672E+04 E0= -.11497465E+04  d E =-.412969E-01

  free  energy   TOTEN  =     -1149.76716843 eV
  energy  without entropy=    -1149.72587151  energy(sigma->0) =    -1149.74651997
```

It started from PET-MAD's structure, slightly shaken. In 20 steps F fell by 0.47 eV, E0 ended at −1149.7465 eV, and the largest force ended at 0.073 eV/Å. The relaxation and the second sampling of k took 25 min of wall time on 60 CPU cores.

Its atoms are H 1 to 71, Ho 72 to 79 and Re 80 to 91. These are the relaxed atoms nearest to the defect, and any others that moved far.

| Atom | From the defect (Å) | Offset x, y, z (Å) | Moved (Å) |
|---|---|---|---|
| H24 | 1.24 | 0.16 1.19 0.31 | 0.60 |
| H35 | 1.49 | −1.23 −0.53 −0.65 | 1.49 |
| Re83 | 1.86 | −1.29 1.21 −0.59 | 0.21 |
| H30 | 1.97 | −1.55 0.60 1.06 | 0.05 |
| H3 | 2.00 | 0.05 1.14 −1.64 | 0.09 |
| H34 | 2.20 | 1.82 −0.44 −1.15 | 0.09 |
| H63 | 2.27 | 0.64 −1.91 1.04 | 0.01 |
| H29 | 2.60 | 1.24 0.79 2.14 | 0.03 |
| Ho79 | 2.61 | 0.03 −0.88 −2.46 | 0.05 |
| H58 | 2.92 | −1.21 −1.44 2.24 | 0.04 |
| H67 | 2.95 | −0.57 −2.67 −1.11 | 0.07 |
| H21 | 3.02 | 2.81 1.02 −0.47 | 0.04 |
| H16 | 3.07 | 2.12 −1.32 1.78 | 0.01 |
| H14 | 3.17 | −0.76 0.60 3.01 | 0.03 |
| H1 | 3.42 | −3.07 1.49 0.03 | 0.31 |

A neighbouring H has moved into the emptied site, so the vacancy is now at that atom's old place, which needn't be an equivalent site. The distances here are measured from there.

E_defect − E_perfect = −1149.7465 − (−1153.7859) = 4.039 eV.

With the second sampling of k the same atoms gave this.

```
   1 F= -.11497488E+04 E0= -.11497223E+04  d E =-.531665E-01
```

There the difference is −1149.7223 − (−1153.6663) = 3.944 eV, which is the one used, as that mesh is denser. The error bar is √(0.095² + 0.001²), which is rounded to 0.10 eV.

Against the pure elements, E_f = 3.944 + (−3.399) = 0.55 ± 0.10 eV. It becomes 0.55 + (0.05) = 0.59 eV when fixed by the rival phases.

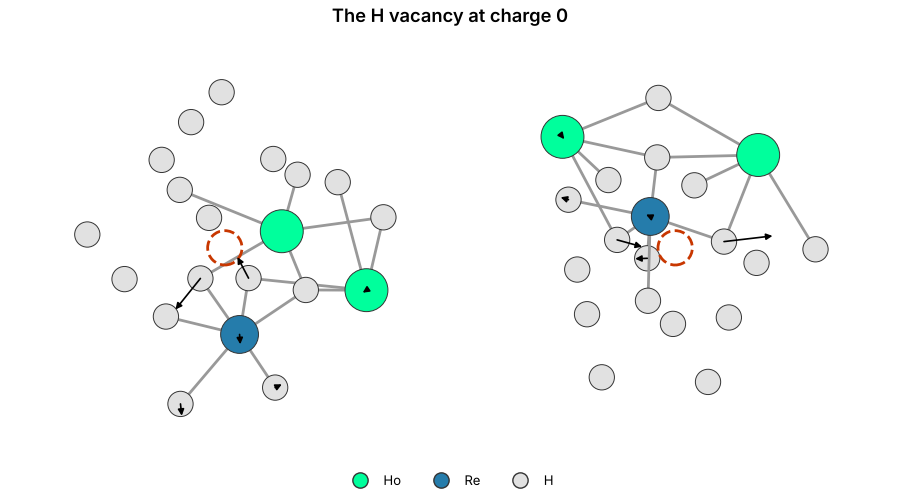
The relaxed atoms within 3.5 Å of the H vacancy at charge 0, in two views. The dashed ring is the empty site, to which the vacancy has hopped. An arrow starts at an atom's new place and shows the move that brought it there, at true scale, where that is over 0.1 Å.

#### The H interstitial, from void 7

##### Charge 0

VASP printed this energy after each step of the relaxation, in eV, and then these last iterations.

```
   1 F= -.11564660E+04 E0= -.11564494E+04  d E =-.331930E-01
   1 F= -.11557467E+04 E0= -.11557310E+04  d E =-.115575E+04
   2 F= -.11566249E+04 E0= -.11566089E+04  d E =-.115662E+04
   3 F= -.11565597E+04 E0= -.11565433E+04  d E =-.115656E+04
   4 F= -.11566644E+04 E0= -.11566482E+04  d E =-.115666E+04
   5 F= -.11566437E+04 E0= -.11566276E+04  d E =-.115664E+04
   6 F= -.11566751E+04 E0= -.11566590E+04  d E =-.115668E+04
   7 F= -.11566731E+04 E0= -.11566570E+04  d E =-.115667E+04
   8 F= -.11566789E+04 E0= -.11566628E+04  d E =-.115668E+04
   9 F= -.11566770E+04 E0= -.11566610E+04  d E =-.115668E+04
  10 F= -.11566803E+04 E0= -.11566642E+04  d E =-.115668E+04
  11 F= -.11566783E+04 E0= -.11566622E+04  d E =-.115668E+04
  12 F= -.11566810E+04 E0= -.11566650E+04  d E =-.115668E+04
  13 F= -.11566803E+04 E0= -.11566643E+04  d E =-.115668E+04
   1 F= -.11566815E+04 E0= -.11566654E+04  d E =-.320469E-01

       N       E                     dE             d eps       ncg     rms          rms(c)
DAV:   1    -0.115668258291E+04   -0.11567E+04   -0.12018E-01  5370   0.128E+00    0.355E-01
DAV:   2    -0.115668184008E+04    0.74283E-03   -0.13023E-02  6189   0.877E-01    0.504E-01
DAV:   3    -0.115668161492E+04    0.22516E-03   -0.71223E-04  2265   0.284E-01    0.278E-01
DAV:   4    -0.115668145922E+04    0.15570E-03   -0.28950E-04  1878   0.186E-01
   1 F= -.11566815E+04 E0= -.11566654E+04  d E =-.320469E-01

  free  energy   TOTEN  =     -1156.68145922 eV
  energy  without entropy=    -1156.64941228  energy(sigma->0) =    -1156.66543575
```

It started from PET-MAD's structure, slightly shaken. In 15 steps F fell by 0.22 eV, E0 ended at −1156.6654 eV, and the largest force ended at 0.084 eV/Å. The relaxation and the second sampling of k took 20 min of wall time on 60 CPU cores.

Its atoms are H 1 to 73, Ho 74 to 81 and Re 82 to 93. These are the relaxed atoms nearest to the defect, and any others that moved far.

| Atom | From the defect (Å) | Offset x, y, z (Å) | Moved (Å) |
|---|---|---|---|
| H73 (the defect's) | 0.00 | 0.00 0.00 0.00 |  |
| Re85 | 1.76 | 0.74 0.85 1.35 | 0.13 |
| Re84 | 1.76 | −0.75 0.86 −1.34 | 0.13 |
| H51 | 1.79 | −0.46 −0.79 −1.54 | 0.46 |
| H38 | 1.80 | 0.44 −0.78 1.56 | 0.47 |
| H3 | 2.24 | 2.00 0.98 0.23 | 0.13 |
| H25 | 2.26 | −2.02 0.98 −0.22 | 0.13 |
| Ho81 | 2.26 | 1.86 −1.04 −0.74 | 0.09 |
| Ho80 | 2.26 | −1.87 −1.04 0.74 | 0.08 |
| H10 | 2.35 | 1.12 1.05 −1.78 | 0.05 |
| H1 | 2.36 | −1.13 1.05 1.78 | 0.05 |
| H35 | 2.69 | 1.88 −0.20 1.92 | 0.13 |
| H18 | 2.71 | −1.89 −0.19 −1.93 | 0.14 |
| H5 | 3.10 | −0.27 0.55 −3.04 | 0.15 |

E_defect − E_perfect = −1156.6654 − (−1153.7859) = −2.880 eV.

With the second sampling of k the same atoms gave this.

```
   1 F= -.11566428E+04 E0= -.11566136E+04  d E =-.585609E-01
```

There the difference is −1156.6136 − (−1153.6663) = −2.947 eV, which is the one used, as that mesh is denser. The error bar is √(0.068² + 0.001²), which is rounded to 0.07 eV.

Against the pure elements, E_f = −2.947 − (−3.399) = 0.45 ± 0.07 eV. It becomes 0.45 − (0.05) = 0.41 eV when fixed by the rival phases.

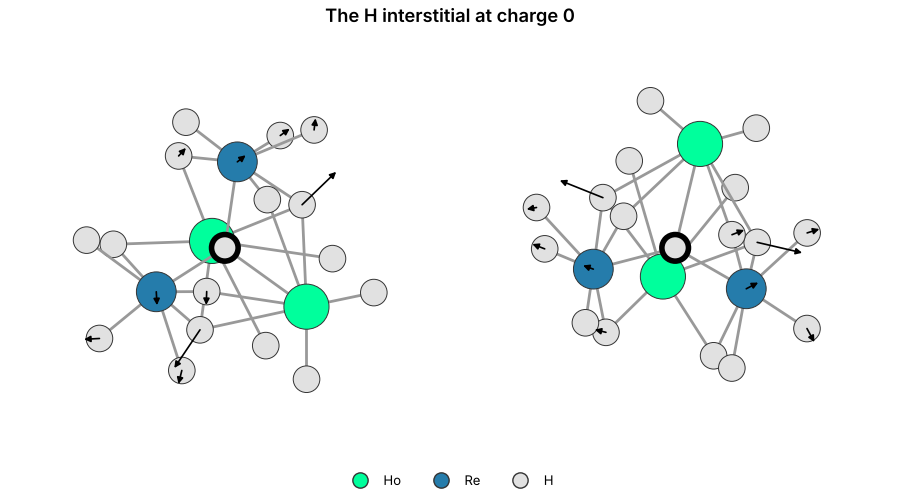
The relaxed atoms within 3.2 Å of the H interstitial at charge 0, in two views. The defect's own atom has a thick black ring. An arrow starts at an atom's new place and shows the move that brought it there, 2 times enlarged, where that is over 0.1 Å.

#### The H-on-Re antisite, on site Re1

##### Charge 0

VASP printed this energy after each step of the relaxation, in eV, and then these last iterations.

```
   1 F= -.11015202E+04 E0= -.11014949E+04  d E =-.506516E-01
   1 F= -.11019006E+04 E0= -.11018748E+04  d E =-.110190E+04
   2 F= -.11023111E+04 E0= -.11022858E+04  d E =-.110231E+04
   3 F= -.11023667E+04 E0= -.11023417E+04  d E =-.110237E+04
   4 F= -.11026324E+04 E0= -.11026069E+04  d E =-.110263E+04
   5 F= -.11026798E+04 E0= -.11026539E+04  d E =-.110268E+04
   6 F= -.11028782E+04 E0= -.11028522E+04  d E =-.110288E+04
   7 F= -.11028516E+04 E0= -.11028263E+04  d E =-.110285E+04
   8 F= -.11030006E+04 E0= -.11029750E+04  d E =-.110300E+04
   9 F= -.11031053E+04 E0= -.11030812E+04  d E =-.110311E+04
  10 F= -.11031501E+04 E0= -.11031313E+04  d E =-.110315E+04
  11 F= -.11031865E+04 E0= -.11031713E+04  d E =-.110319E+04
  12 F= -.11032063E+04 E0= -.11031907E+04  d E =-.110321E+04
  13 F= -.11032328E+04 E0= -.11032171E+04  d E =-.110323E+04
  14 F= -.11032458E+04 E0= -.11032338E+04  d E =-.110325E+04
  15 F= -.11032548E+04 E0= -.11032454E+04  d E =-.110325E+04
  16 F= -.11032684E+04 E0= -.11032583E+04  d E =-.110327E+04
  17 F= -.11032754E+04 E0= -.11032653E+04  d E =-.110328E+04
  18 F= -.11032894E+04 E0= -.11032810E+04  d E =-.110329E+04
  19 F= -.11032925E+04 E0= -.11032861E+04  d E =-.110329E+04
  20 F= -.11033062E+04 E0= -.11032998E+04  d E =-.110331E+04
  21 F= -.11033143E+04 E0= -.11033081E+04  d E =-.110331E+04
  22 F= -.11033293E+04 E0= -.11033244E+04  d E =-.110333E+04
  23 F= -.11033356E+04 E0= -.11033325E+04  d E =-.110334E+04
  24 F= -.11033506E+04 E0= -.11033476E+04  d E =-.110335E+04
  25 F= -.11033561E+04 E0= -.11033525E+04  d E =-.110336E+04
  26 F= -.11033640E+04 E0= -.11033611E+04  d E =-.110336E+04
  27 F= -.11033708E+04 E0= -.11033665E+04  d E =-.110337E+04
  28 F= -.11033771E+04 E0= -.11033740E+04  d E =-.110338E+04
  29 F= -.11033799E+04 E0= -.11033761E+04  d E =-.110338E+04
  30 F= -.11033833E+04 E0= -.11033788E+04  d E =-.110338E+04
  31 F= -.11033871E+04 E0= -.11033822E+04  d E =-.110339E+04
  32 F= -.11033889E+04 E0= -.11033838E+04  d E =-.110339E+04
  33 F= -.11033915E+04 E0= -.11033863E+04  d E =-.110339E+04
  34 F= -.11033919E+04 E0= -.11033850E+04  d E =-.110339E+04
  35 F= -.11033951E+04 E0= -.11033879E+04  d E =-.110340E+04
  36 F= -.11033944E+04 E0= -.11033882E+04  d E =-.110339E+04
  37 F= -.11033979E+04 E0= -.11033912E+04  d E =-.110340E+04
  38 F= -.11033965E+04 E0= -.11033890E+04  d E =-.110340E+04
  39 F= -.11033994E+04 E0= -.11033923E+04  d E =-.110340E+04
   1 F= -.11033983E+04 E0= -.11033915E+04  d E =-.136334E-01

       N       E                     dE             d eps       ncg     rms          rms(c)
DAV:   1    -0.110341142562E+04   -0.11034E+04   -0.91062E-01  4869   0.408E+00    0.939E-01
DAV:   2    -0.110340237739E+04    0.90482E-02   -0.13920E-01  6066   0.346E+00    0.135E+00
DAV:   3    -0.110340093025E+04    0.14471E-02   -0.18410E-02  6120   0.904E-01    0.815E-01
DAV:   4    -0.110339924290E+04    0.16874E-02   -0.24049E-03  4437   0.395E-01    0.605E-01
DAV:   5    -0.110339819529E+04    0.10476E-02   -0.73804E-03  5913   0.457E-01    0.238E-01
DAV:   6    -0.110339826915E+04   -0.73857E-04   -0.99525E-04  3555   0.234E-01
   1 F= -.11033983E+04 E0= -.11033915E+04  d E =-.136334E-01

  free  energy   TOTEN  =     -1103.39826915 eV
  energy  without entropy=    -1103.38463579  energy(sigma->0) =    -1103.39145247
```

It started from PET-MAD's structure, slightly shaken. In 41 steps F fell by 1.88 eV, E0 ended at −1103.3915 eV, and the largest force ended at 0.197 eV/Å. The relaxation and the second sampling of k took 32 min of wall time on 60 CPU cores.

Its atoms are H 1 to 73, Ho 74 to 81 and Re 82 to 92. These are the relaxed atoms nearest to the defect, and any others that moved far.

| Atom | From the defect (Å) | Offset x, y, z (Å) | Moved (Å) |
|---|---|---|---|
| H73 (the defect's) | 0.00 | 0.00 0.00 0.00 | 1.30 |
| H44 | 0.75 | −0.21 0.09 0.72 | 1.60 |
| H49 | 2.19 | 2.15 −0.13 0.37 | 0.26 |
| H65 | 2.24 | 1.23 −0.23 −1.86 | 1.82 |
| H47 | 2.27 | 1.99 −0.74 0.79 | 1.91 |
| H50 | 2.32 | −2.28 −0.01 −0.42 | 0.22 |
| Ho78 | 2.46 | −1.24 −2.11 0.24 | 0.39 |
| H56 | 2.53 | 1.85 0.18 −1.71 | 0.61 |
| H53 | 2.59 | 1.01 −2.32 0.58 | 0.26 |
| H43 | 2.60 | 1.50 1.79 1.15 | 0.40 |
| H52 | 2.63 | 0.40 −2.14 −1.48 | 0.14 |
| H69 | 2.80 | −0.10 1.88 −2.07 | 0.50 |
| H62 | 2.83 | 0.39 0.20 2.79 | 0.10 |
| H40 | 2.88 | −2.36 1.05 1.28 | 0.22 |
| H59 | 2.88 | 0.72 2.75 −0.48 | 2.08 |
| H9 | 3.52 | −1.21 3.25 −0.60 | 0.33 |
| Ho79 | 3.61 | 2.69 −2.10 −1.16 | 0.34 |
| Ho75 | 3.75 | −2.78 2.05 −1.46 | 0.38 |
| H14 | 4.17 | 2.68 3.17 −0.38 | 0.41 |
| H19 | 4.63 | −1.29 3.29 −2.99 | 0.49 |
| H12 | 4.68 | 2.83 3.16 1.98 | 0.39 |
| Ho74 | 4.83 | 4.34 2.07 0.48 | 0.41 |

These pairs are much closer than any of their kind in the perfect crystal: H–H at 0.75 Å, H–H at 0.75 Å and H–H at 0.76 Å.

E_defect − E_perfect = −1103.3915 − (−1153.7859) = 50.394 eV.

With the second sampling of k the same atoms gave this.

```
   1 F= -.11033957E+04 E0= -.11033860E+04  d E =-.193840E-01
```

There the difference is −1103.3860 − (−1153.6663) = 50.280 eV, which is the one used, as that mesh is denser. The error bar is √(0.114² + 0.004²), which is rounded to 0.12 eV.

Against the pure elements, E_f = 50.280 + (−52.338) − (−3.399) = 1.34 ± 0.12 eV. It becomes 1.34 + (0.05) − (0.05) = 1.34 eV when fixed by the rival phases.

##### Charge 0, another start, from Re2

VASP printed this energy after each step of the relaxation, in eV, and then these last iterations.

```
   1 F= -.11027855E+04 E0= -.11027436E+04  d E =-.838154E-01
   1 F= -.11018825E+04 E0= -.11018423E+04  d E =-.110188E+04
   2 F= -.11029906E+04 E0= -.11029490E+04  d E =-.110299E+04
   3 F= -.11029587E+04 E0= -.11029238E+04  d E =-.110296E+04
   4 F= -.11031084E+04 E0= -.11030744E+04  d E =-.110311E+04
   5 F= -.11029630E+04 E0= -.11029311E+04  d E =-.110296E+04
   6 F= -.11031559E+04 E0= -.11031187E+04  d E =-.110316E+04
   7 F= -.11031486E+04 E0= -.11031127E+04  d E =-.110315E+04
   8 F= -.11031734E+04 E0= -.11031380E+04  d E =-.110317E+04
   9 F= -.11031683E+04 E0= -.11031318E+04  d E =-.110317E+04
  10 F= -.11031847E+04 E0= -.11031486E+04  d E =-.110318E+04
  11 F= -.11031801E+04 E0= -.11031452E+04  d E =-.110318E+04
  12 F= -.11031919E+04 E0= -.11031576E+04  d E =-.110319E+04
  13 F= -.11031874E+04 E0= -.11031520E+04  d E =-.110319E+04
  14 F= -.11031958E+04 E0= -.11031619E+04  d E =-.110320E+04
  15 F= -.11031924E+04 E0= -.11031590E+04  d E =-.110319E+04
  16 F= -.11031985E+04 E0= -.11031648E+04  d E =-.110320E+04
  17 F= -.11031969E+04 E0= -.11031636E+04  d E =-.110320E+04
  18 F= -.11032004E+04 E0= -.11031674E+04  d E =-.110320E+04
   1 F= -.11031993E+04 E0= -.11031679E+04  d E =-.627287E-01

       N       E                     dE             d eps       ncg     rms          rms(c)
...
DAV:   2    -0.110325261185E+04   -0.23675E-01   -0.46292E-01  6030   0.467E+00    0.289E+00
DAV:   3    -0.110319933476E+04    0.53277E-01   -0.30958E-01  5904   0.361E+00    0.106E+00
DAV:   4    -0.110320023440E+04   -0.89964E-03   -0.20600E-02  5670   0.115E+00    0.746E-01
DAV:   5    -0.110319962473E+04    0.60966E-03   -0.10110E-02  5940   0.534E-01    0.469E-01
DAV:   6    -0.110319920805E+04    0.41668E-03   -0.42441E-03  4707   0.572E-01    0.342E-01
DAV:   7    -0.110319930874E+04   -0.10069E-03   -0.70276E-04  2709   0.248E-01
   1 F= -.11031993E+04 E0= -.11031679E+04  d E =-.627287E-01

  free  energy   TOTEN  =     -1103.19930874 eV
  energy  without entropy=    -1103.13658001  energy(sigma->0) =    -1103.16794438
```

It started from PET-OMat's structure, slightly shaken. In 20 steps F fell by 0.41 eV, E0 ended at −1103.1679 eV, and the largest force ended at 0.202 eV/Å. The relaxation and the second sampling of k took 16 min of wall time on 60 CPU cores.

Its atoms are H 1 to 73, Ho 74 to 81 and Re 82 to 92. These are the relaxed atoms nearest to the defect, and any others that moved far.

| Atom | From the defect (Å) | Offset x, y, z (Å) | Moved (Å) |
|---|---|---|---|
| H73 (the defect's) | 0.00 | 0.00 0.00 0.00 | 1.19 |
| Re91 | 1.69 | −0.75 −0.14 −1.51 | 0.09 |
| H16 | 1.99 | −0.38 1.50 −1.26 | 0.14 |
| H50 | 2.01 | 2.01 −0.09 −0.13 | 0.26 |
| H45 | 2.06 | −2.01 −0.26 −0.39 | 0.11 |
| H40 | 2.26 | 1.49 1.04 1.34 | 0.34 |
| H66 | 2.29 | 1.06 −0.31 −2.00 | 0.09 |
| H41 | 2.34 | −1.65 −0.32 1.63 | 0.35 |
| H7 | 2.35 | 0.28 −2.00 1.20 | 0.16 |
| H46 | 2.57 | −0.17 0.23 2.55 | 0.40 |
| H17 | 2.63 | 1.30 1.78 1.43 | 1.25 |
| H33 | 2.64 | −0.55 −2.02 −1.60 | 0.16 |
| Ho75 | 2.68 | 1.82 1.77 −0.86 | 0.18 |
| H23 | 2.68 | 1.27 −2.29 −0.58 | 0.23 |
| Ho77 | 3.97 | 0.79 −1.63 3.53 | 0.33 |

These pairs are much closer than any of their kind in the perfect crystal: H–H at 0.77 Å.

E_defect − E_perfect = −1103.1679 − (−1153.7859) = 50.618 eV.

With the second sampling of k the same atoms gave this.

```
   1 F= -.11032225E+04 E0= -.11031993E+04  d E =-.463906E-01
```

There the difference is −1103.1993 − (−1153.6663) = 50.467 eV, which is the one used, as that mesh is denser. The error bar is √(0.151² + 0.004²), which is rounded to 0.15 eV.

Against the pure elements, E_f = 50.467 + (−52.338) − (−3.399) = 1.53 ± 0.15 eV. It becomes 1.53 + (0.05) − (0.05) = 1.53 eV when fixed by the rival phases. The first start shown for this charge has a formation energy lower by 0.187 eV, and that one counts.

### All the formation energies

| Defect | fixed by the rival phases (eV) | Error bar (eV) |
|---|---|---|
| Ho vacancy | 2.12 | 0.12 |
| Ho interstitial | 0.91 | 0.11 |
| Ho-on-Re antisite | 1.45 | 0.06 |
| Re vacancy | 1.31 | 0.12 |
| Re interstitial | 2.78 | 0.10 |
| Re-on-Ho antisite | 4.44 | 0.10 |
| Re-on-H antisite | 2.62 | 0.11 |
| H vacancy | 0.59 | 0.10 |
| H interstitial | 0.41 | 0.07 |
| H-on-Re antisite | 1.34 | 0.12 |

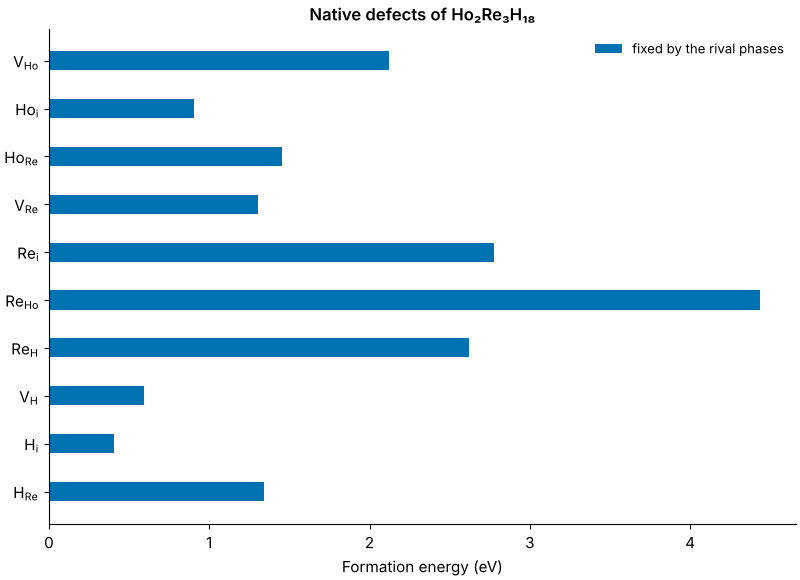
Each defect's formation energy at the chemical potentials that the neighbouring phases fix. V is a vacancy. A subscript i marks an interstitial. A pair of elements is an atom of the first on a site of the second.

### Disorder that keeps the composition

A set of defects that keeps the composition has an energy that depends on no chemical potential. Its members are far apart. In its error bar their changes with k add with their signs.

| Set | Defects | Their E_f against the pure elements (eV) | Sum (eV) | For each defect (eV) |
|---|---|---|---|---|
| H Frenkel pair | H vacancy, H interstitial | (0.55) + (0.45) | 1.00 ± 0.17 | 0.50 |
| Schottky set | 18 × H vacancy, 2 × Ho vacancy, 3 × Re vacancy | 18 × (0.55) + 2 × (5.07) + 3 × (1.26), with 23 atoms returned to the crystal at −0.215 each | 18.79 ± 2.33 | 0.82 |
| Ho Frenkel pair | Ho vacancy, Ho interstitial | (5.07) + (−2.04) | 3.03 ± 0.24 | 1.51 |
| Re–H exchange | Re-on-H antisite, H-on-Re antisite | (2.62) + (1.34) | 3.96 ± 0.22 | 1.98 |
| Re Frenkel pair | Re vacancy, Re interstitial | (1.26) + (2.82) | 4.09 ± 0.23 | 2.04 |
| Ho–Re exchange | Ho-on-Re antisite, Re-on-Ho antisite | (−1.55) + (7.44) | 5.89 ± 0.16 | 2.94 |

### Limits

The supercell has 92 atoms, and no larger one was tried. Each kind was calculated on one site, from one start, except for the few that were started again, where the lowest formation energy counts. Clusters and impurities are left out, so the cheapest defect is only that among defects of single atoms. In 6 of the states that count the energy had nearly stopped falling, but a force of over 0.1 eV/Å was left. The error bars cover the k-points, and the unfinished relaxation, and leave out the cell's size, the functional and any lower minimum that no start found. With 4f in the core, Ho can't change that shell's filling, so there are no 4f levels, and that shell's own moment is left out.
